# Simulated properties of Na8Li7Ga7Cu8Br30, polymorph S4 (part 3 of 4)

The nominal charges in Na8Li7Ga7Cu8Br30 are Na +1, Li +1, Ga +1, Cu +1 and Br -1. A structure search gave the polymorphs and their orderings their names. “The learned potential” is the interatomic potential of that search. PET-MAD and PET-OMat are open learned potentials, and are named wherever they're used. Our DFT code, like VASP, is a plane-wave DFT code. These logs supplement a report on the compound, whose other calculations supply the inputs that aren't derived here.

S4, an ordered state, as relaxed in r²SCAN+rVV10 with no U, in fractional coordinates:
P1; a 10.605, b 12.448, c 13.138, α 111.9, β 95.9, γ 110.5
Na 0.460 0.465 0.973
Na 0.348 0.411 0.263
Na 0.794 0.360 0.880
Na 0.564 0.017 0.836
Na 0.108 0.039 0.201
Na 0.211 0.355 0.535
Na 0.950 0.209 0.046
Na 0.286 0.877 0.363
Li 0.808 0.154 0.306
Li 0.863 0.645 0.176
Li 0.630 0.302 0.152
Li 0.423 0.936 0.117
Li 0.182 0.559 0.089
Li 0.479 0.223 0.391
Li 0.040 0.496 0.339
Ga 0.712 0.856 0.997
Ga 0.244 0.105 0.921
Ga 0.910 0.486 0.599
Ga 0.755 0.657 0.448
Ga 0.056 0.694 0.884
Ga 0.977 0.006 0.559
Ga 0.663 0.549 0.747
Cu 0.605 0.840 0.272
Cu 0.457 0.774 0.515
Cu 0.675 0.624 0.602
Cu 0.504 0.747 0.852
Cu 0.010 0.230 0.715
Cu 0.888 0.673 0.733
Cu 0.367 0.160 0.624
Cu 0.181 0.798 0.618
Br 0.068 0.276 0.289
Br 0.823 0.910 0.212
Br 0.624 0.533 0.227
Br 0.161 0.587 0.566
Br 0.929 0.255 0.551
Br 0.677 0.852 0.454
Br 0.330 0.834 0.891
Br 0.080 0.487 0.865
Br 0.842 0.136 0.801
Br 0.382 0.164 0.175
Br 0.132 0.792 0.117
Br 0.930 0.453 0.125
Br 0.464 0.436 0.474
Br 0.236 0.106 0.434
Br 0.992 0.746 0.390
Br 0.577 0.784 0.686
Br 0.419 0.518 0.771
Br 0.232 0.217 0.754
Br 0.685 0.093 0.090
Br 0.433 0.704 0.096
Br 0.222 0.347 0.041
Br 0.784 0.378 0.373
Br 0.548 0.036 0.338
Br 0.291 0.637 0.334
Br 0.012 0.857 0.699
Br 0.609 0.309 0.664
Br 0.384 0.960 0.614
Br 0.956 0.964 0.978
Br 0.746 0.590 0.962
Br 0.540 0.251 0.942
Na has 6 or 7 Br at 2.76–3.26 Å; Li has 4 to 6 Br at 2.53–3.16 Å (uncounted ones from 3.15); Ga has 3 or 6 Br at 2.55–3.45 Å (uncounted ones from 3.32); Cu has 1 to 4 Br at 2.37–2.82 Å; Cu–Cu contacts of 2.43 Å; Ga–Cu contacts of 2.33–2.40 Å.
By those neighbours, the Na polyhedra share corners and edges with one another and form a three-dimensional network; the Li polyhedra share corners and edges with one another and form chains; the Ga polyhedra share corners and edges with one another and form isolated groups; the Cu polyhedra share corners with one another and form isolated groups. All the bonds between cations and anions together form a three-dimensional network.

A calculation below may use another cell or other axes, or relax the structure again.

## Molecular dynamics of Na8Li7Ga7Cu8Br30, polymorph S4

Classical molecular dynamics in a learned interatomic potential, by velocity Verlet with stochastic rescaling of the velocities and of the cell, which sample the constant-temperature, constant-pressure ensemble. It asks whether the structure survives heat, where it melts, and how its atoms move. The nuclei are classical, which overstates the heat capacity and the expansion of light or stiffly bound atoms near room temperature, and understates their motion. The potential has no explicit electrons. The runs last tens of picoseconds in small boxes, so surviving them shows that nothing happens quickly, and says nothing of slow decomposition.

### The box

Relaxed again in the learned potential, the cell has 60 atoms, with a = 10.662, b = 12.500 and c = 13.155 Å, α = 111.9°, β = 96.1° and γ = 110.7°. Its volume is 24.402 Å³ per atom, 0.8% more than in r²SCAN+rVV10. This is the smallest cell with its shortest edges, and all directions below refer to it.

| Atom | Element | x | y | z |
| --- | --- | --- | --- | --- |
| 1 | Li | 0.8068 | 0.1562 | 0.3023 |
| 2 | Li | 0.8584 | 0.6341 | 0.1775 |
| 3 | Li | 0.6256 | 0.2988 | 0.1476 |
| 4 | Li | 0.4291 | 0.9504 | 0.1186 |
| 5 | Li | 0.1870 | 0.5540 | 0.0924 |
| 6 | Li | 0.4865 | 0.2224 | 0.3826 |
| 7 | Li | 0.0412 | 0.4916 | 0.3397 |
| 8 | Na | 0.4592 | 0.4638 | 0.9752 |
| 9 | Na | 0.3489 | 0.4123 | 0.2629 |
| 10 | Na | 0.7952 | 0.3615 | 0.8863 |
| 11 | Na | 0.5645 | 0.0190 | 0.8315 |
| 12 | Na | 0.1092 | 0.0417 | 0.2013 |
| 13 | Na | 0.2141 | 0.3562 | 0.5323 |
| 14 | Na | 0.9484 | 0.2086 | 0.0436 |
| 15 | Na | 0.2931 | 0.8775 | 0.3612 |
| 16 | Cu | 0.6042 | 0.8292 | 0.2699 |
| 17 | Cu | 0.4576 | 0.7726 | 0.5149 |
| 18 | Cu | 0.6682 | 0.6258 | 0.6068 |
| 19 | Cu | 0.4950 | 0.7424 | 0.8547 |
| 20 | Cu | 0.0099 | 0.2575 | 0.7340 |
| 21 | Cu | 0.8878 | 0.6779 | 0.7386 |
| 22 | Cu | 0.3699 | 0.1632 | 0.6287 |
| 23 | Cu | 0.1725 | 0.7959 | 0.6152 |
| 24 | Ga | 0.7110 | 0.8540 | 0.0010 |
| 25 | Ga | 0.2342 | 0.0962 | 0.9119 |
| 26 | Ga | 0.9103 | 0.4826 | 0.6015 |
| 27 | Ga | 0.7562 | 0.6538 | 0.4490 |
| 28 | Ga | 0.0579 | 0.7017 | 0.8923 |
| 29 | Ga | 0.9845 | 0.0066 | 0.5337 |
| 30 | Ga | 0.6642 | 0.5451 | 0.7502 |
| 31 | Br | 0.0684 | 0.2766 | 0.2886 |
| 32 | Br | 0.8272 | 0.9186 | 0.2163 |
| 33 | Br | 0.6246 | 0.5287 | 0.2245 |
| 34 | Br | 0.1591 | 0.5854 | 0.5650 |
| 35 | Br | 0.9344 | 0.2541 | 0.5498 |
| 36 | Br | 0.6782 | 0.8504 | 0.4554 |
| 37 | Br | 0.3310 | 0.8387 | 0.8942 |
| 38 | Br | 0.0835 | 0.4937 | 0.8729 |
| 39 | Br | 0.8390 | 0.1381 | 0.8035 |
| 40 | Br | 0.3824 | 0.1647 | 0.1728 |
| 41 | Br | 0.1374 | 0.7991 | 0.1176 |
| 42 | Br | 0.9338 | 0.4540 | 0.1275 |
| 43 | Br | 0.4665 | 0.4306 | 0.4728 |
| 44 | Br | 0.2440 | 0.1063 | 0.4317 |
| 45 | Br | 0.9913 | 0.7463 | 0.3877 |
| 46 | Br | 0.5723 | 0.7818 | 0.6889 |
| 47 | Br | 0.4224 | 0.5132 | 0.7713 |
| 48 | Br | 0.2164 | 0.2072 | 0.7463 |
| 49 | Br | 0.6846 | 0.0952 | 0.0886 |
| 50 | Br | 0.4303 | 0.7009 | 0.0946 |
| 51 | Br | 0.2213 | 0.3458 | 0.0404 |
| 52 | Br | 0.7848 | 0.3780 | 0.3715 |
| 53 | Br | 0.5529 | 0.0379 | 0.3342 |
| 54 | Br | 0.2869 | 0.6353 | 0.3330 |
| 55 | Br | 0.0023 | 0.8535 | 0.6942 |
| 56 | Br | 0.6146 | 0.3120 | 0.6693 |
| 57 | Br | 0.3788 | 0.9562 | 0.6120 |
| 58 | Br | 0.9533 | 0.9629 | 0.9779 |
| 59 | Br | 0.7474 | 0.5928 | 0.9663 |
| 60 | Br | 0.5360 | 0.2496 | 0.9390 |

It was repeated 2×2×2 times, which gives 480 atoms and a box 19.2 Å wide at its narrowest. The time step was 2 fs, set by the lightest atom.

### Heating until it flows

Three independent runs began at 100 K and were heated at 20 K/ps at zero pressure, with the cell free to change size and shape. The first run's table has every element. Each row is a mean over 2 ps. An element's order is the projection of its 20 strongest Bragg amplitudes on those of the crystal at rest, Re Σ F(hkl) F₀(hkl)* / Σ |F₀(hkl)|². Vibration lowers it gently, and melting takes it to 0. Its move is the mean squared shift, in Å², of its atoms' mean positions since two rows before. The order counts as lost from where its mean over the atoms stays under 0.25, which sliding layers or turning groups can bring about too. The box flows from where every element's move stays over 1.5 Å².

| T (K) | Enthalpy (meV/atom) | V (Å³/atom) | Li order | Na order | Cu order | Ga order | Br order | Mean order | Li move | Na move | Cu move | Ga move | Br move |
| --- | --- | --- | --- | --- | --- | --- | --- | --- | --- | --- | --- | --- | --- |
| 120 | 0.0 | 24.641 | 0.95 | 0.96 | 0.94 | 0.97 | 0.96 | 0.96 | 0.00 | 0.00 | 0.00 | 0.00 | 0.00 |
| 160 | 9.8 | 24.855 | 0.93 | 0.95 | 0.92 | 0.96 | 0.95 | 0.94 | 0.01 | 0.00 | 0.04 | 0.01 | 0.00 |
| 200 | 20.0 | 24.885 | 0.91 | 0.93 | 0.89 | 0.95 | 0.93 | 0.93 | 0.02 | 0.01 | 0.10 | 0.01 | 0.01 |
| 240 | 28.8 | 25.146 | 0.89 | 0.92 | 0.87 | 0.94 | 0.92 | 0.91 | 0.02 | 0.01 | 0.08 | 0.01 | 0.01 |
| 280 | 41.6 | 25.304 | 0.88 | 0.90 | 0.83 | 0.93 | 0.90 | 0.89 | 0.02 | 0.01 | 0.09 | 0.01 | 0.01 |
| 320 | 52.6 | 25.293 | 0.86 | 0.88 | 0.79 | 0.93 | 0.89 | 0.88 | 0.02 | 0.01 | 0.30 | 0.03 | 0.01 |
| 360 | 65.1 | 25.378 | 0.85 | 0.87 | 0.72 | 0.91 | 0.88 | 0.86 | 0.03 | 0.02 | 0.53 | 0.06 | 0.02 |
| 400 | 74.4 | 25.534 | 0.83 | 0.87 | 0.64 | 0.88 | 0.86 | 0.83 | 0.04 | 0.03 | 0.74 | 0.14 | 0.02 |
| 440 | 87.6 | 26.015 | 0.81 | 0.84 | 0.60 | 0.86 | 0.83 | 0.80 | 0.07 | 0.05 | 1.19 | 0.13 | 0.04 |
| 480 | 101.6 | 25.782 | 0.78 | 0.80 | 0.49 | 0.85 | 0.82 | 0.77 | 0.10 | 0.25 | 1.57 | 0.17 | 0.04 |
| 520 | 109.1 | 26.006 | 0.78 | 0.82 | 0.45 | 0.80 | 0.81 | 0.76 | 0.10 | 0.53 | 1.82 | 0.21 | 0.06 |
| 560 | 122.7 | 26.336 | 0.75 | 0.78 | 0.35 | 0.79 | 0.79 | 0.72 | 0.12 | 0.30 | 2.37 | 0.18 | 0.07 |
| 600 | 138.1 | 26.680 | 0.73 | 0.73 | 0.34 | 0.77 | 0.76 | 0.70 | 0.12 | 0.35 | 2.53 | 0.15 | 0.06 |
| 640 | 148.4 | 26.748 | 0.71 | 0.72 | 0.32 | 0.73 | 0.73 | 0.67 | 0.68 | 0.55 | 2.88 | 0.18 | 0.09 |
| 680 | 165.7 | 27.152 | 0.66 | 0.68 | 0.27 | 0.71 | 0.70 | 0.64 | 1.49 | 0.57 | 3.27 | 0.26 | 0.12 |
| 720 | 179.6 | 27.555 | 0.54 | 0.62 | 0.24 | 0.62 | 0.65 | 0.58 | 1.80 | 0.83 | 4.24 | 0.53 | 0.18 |
| 760 | 201.3 | 28.088 | 0.43 | 0.50 | 0.21 | 0.50 | 0.54 | 0.47 | 1.79 | 1.55 | 4.38 | 0.65 | 0.27 |
| 800 | 222.2 | 28.918 | 0.37 | 0.44 | 0.12 | 0.43 | 0.45 | 0.39 | 4.08 | 1.56 | 6.99 | 1.45 | 0.63 |
| 840 | 241.6 | 29.751 | 0.20 | 0.21 | 0.07 | 0.24 | 0.25 | 0.22 | 5.68 | 3.67 | 9.61 | 3.36 | 1.80 |
| 880 | 259.8 | 30.529 | 0.11 | 0.09 | 0.06 | 0.13 | 0.10 | 0.10 | 7.61 | 7.33 | 9.97 | 5.45 | 3.93 |
| 920 | 278.2 | 31.430 | 0.05 | 0.05 | 0.06 | 0.04 | 0.02 | 0.03 | 10.06 | 10.43 | 10.92 | 7.84 | 5.19 |
| 960 | 297.8 | 31.535 | 0.00 | 0.01 | 0.02 | 0.00 | -0.01 | 0.00 | 13.73 | 12.99 | 9.74 | 9.49 | 5.11 |
| 1000 | 309.8 | 32.298 | 0.01 | 0.00 | 0.00 | 0.03 | -0.02 | 0.00 | 17.63 | 18.08 | 16.51 | 12.09 | 8.17 |
| 1040 | 328.3 | 33.113 | 0.02 | 0.00 | -0.02 | 0.00 | 0.02 | 0.01 | 20.26 | 18.74 | 16.29 | 15.64 | 10.05 |

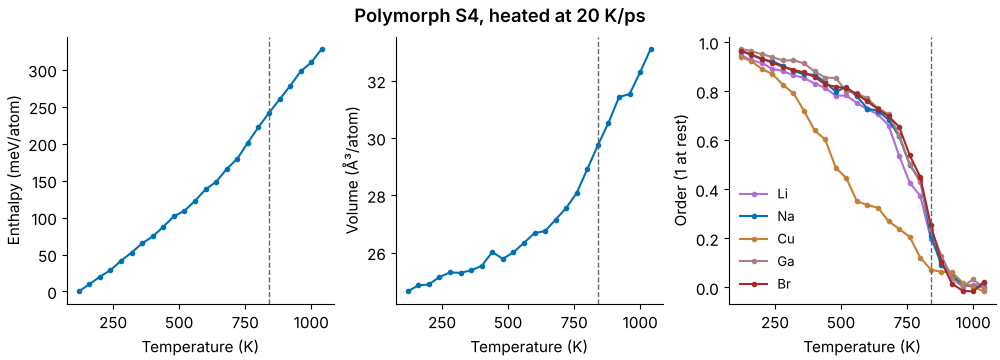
The enthalpy (from the first point), volume and each element's order as polymorph S4 is heated at 20 K/ps in the learned potential. The dashed line, at 840 K, is where the order's mean over the atoms falls under 0.25 for good.

Heated at 20 K/ps, the crystal lost its order at about 840 K and flowed from there. A perfect crystal with no surface superheats at this rate, so it would melt below where it flowed.

Another run, with the order's mean over the atoms, and the least move among the elements:

| T (K) | Enthalpy (meV/atom) | V (Å³/atom) | Mean order | Move |
| --- | --- | --- | --- | --- |
| 120 | 0.0 | 24.654 | 0.96 | 0.00 |
| 160 | 10.0 | 24.870 | 0.94 | 0.01 |
| 200 | 19.9 | 24.979 | 0.92 | 0.00 |
| 240 | 30.3 | 25.141 | 0.91 | 0.00 |
| 280 | 41.8 | 25.202 | 0.89 | 0.01 |
| 320 | 53.8 | 25.409 | 0.88 | 0.01 |
| 360 | 65.7 | 25.527 | 0.85 | 0.02 |
| 400 | 77.9 | 25.652 | 0.84 | 0.03 |
| 440 | 91.0 | 25.907 | 0.81 | 0.03 |
| 480 | 101.0 | 26.032 | 0.79 | 0.03 |
| 520 | 113.7 | 26.204 | 0.76 | 0.05 |
| 560 | 124.2 | 26.433 | 0.75 | 0.06 |
| 600 | 133.9 | 26.351 | 0.73 | 0.05 |
| 640 | 154.2 | 26.839 | 0.69 | 0.08 |
| 680 | 169.2 | 27.206 | 0.64 | 0.12 |
| 720 | 184.2 | 27.570 | 0.58 | 0.19 |
| 760 | 204.8 | 28.227 | 0.50 | 0.32 |
| 800 | 227.5 | 28.781 | 0.35 | 0.77 |
| 840 | 254.5 | 30.131 | 0.15 | 1.94 |
| 880 | 269.3 | 30.828 | 0.09 | 3.82 |
| 920 | 277.2 | 30.794 | 0.03 | 4.52 |
| 960 | 290.6 | 30.986 | 0.02 | 6.92 |
| 1000 | 307.0 | 31.684 | 0.01 | 7.95 |
| 1040 | 321.9 | 33.017 | 0.01 | 9.96 |

Another run, with the order's mean over the atoms, and the least move among the elements:

| T (K) | Enthalpy (meV/atom) | V (Å³/atom) | Mean order | Move |
| --- | --- | --- | --- | --- |
| 120 | 0.0 | 24.631 | 0.96 | 0.00 |
| 160 | 9.4 | 24.773 | 0.95 | 0.00 |
| 200 | 21.6 | 24.966 | 0.92 | 0.00 |
| 240 | 32.7 | 25.189 | 0.91 | 0.01 |
| 280 | 41.4 | 25.263 | 0.90 | 0.01 |
| 320 | 53.0 | 25.391 | 0.88 | 0.01 |
| 360 | 64.6 | 25.377 | 0.86 | 0.02 |
| 400 | 77.4 | 25.640 | 0.83 | 0.02 |
| 440 | 90.6 | 26.045 | 0.80 | 0.03 |
| 480 | 97.7 | 26.101 | 0.78 | 0.04 |
| 520 | 114.2 | 26.327 | 0.74 | 0.05 |
| 560 | 128.1 | 26.514 | 0.71 | 0.07 |
| 600 | 141.9 | 26.674 | 0.69 | 0.10 |
| 640 | 155.0 | 27.028 | 0.66 | 0.13 |
| 680 | 165.7 | 27.123 | 0.64 | 0.11 |
| 720 | 183.6 | 27.668 | 0.60 | 0.14 |
| 760 | 198.3 | 27.942 | 0.52 | 0.24 |
| 800 | 209.1 | 28.198 | 0.49 | 0.30 |
| 840 | 229.9 | 28.522 | 0.42 | 0.61 |
| 880 | 251.5 | 29.733 | 0.28 | 1.22 |
| 920 | 277.7 | 30.403 | 0.11 | 2.83 |
| 960 | 301.9 | 31.582 | 0.04 | 5.89 |
| 1000 | 313.5 | 32.562 | 0.02 | 9.77 |
| 1040 | 326.3 | 32.695 | 0.00 | 10.90 |
| 1080 | 332.1 | 32.870 | 0.00 | 10.59 |

Read in the same way, the runs give:

| Run | Order lost (K) | Flows (K) |
| --- | --- | --- |
| 1 | 840 | 840 |
| 2 | 840 | 840 |
| 3 | 920 | 920 |

Over 3 independent heating runs the order was lost at 867 ± 27 K. That error is the runs' scatter, and leaves out the potential's own. It is the standard error of the mean, or half the step between rows if that is larger.

### The crystal beside its own melt

A second copy of the box was melted, and cooled to 600 K. That melt and the crystal were each followed there for 8 ps at zero pressure. The enthalpy is from the crystal at rest. Errors are from five blocks, and are doubled, since blocks so short are correlated.

|  | Enthalpy (meV/atom) | V (Å³/atom) |
| --- | --- | --- |
| Crystal | 177.0 ± 2.7 | 27.294 ± 0.166 |
| Melt | 210.1 ± 3.0 | 29.411 ± 0.061 |

So the heat of melting at that temperature is 210.1 − 177.0 = 33 ± 4 meV per atom, and the volume changes by 29.411/27.294 − 1 = 8%. A melt that is thick at that temperature may not have had time to settle, which those errors leave out.

A surface takes away the barrier to melting, so such a melt was stacked on a slab of the crystal 43.5 Å thick, cut across the b axis where that leaves the least dipole. That gave 1440 atoms, 68.7 Å long, with two interfaces of 589 Å². Copies settled for 4 ps at each temperature and then ran for 40 ps at zero pressure. Melting takes up heat and freezing gives it out, so the enthalpy shows which side grows. The table has it in meV per atom, from the mean of each run's first three values.

| Time (ps) | 490 K | 550 K | 620 K | 680 K | 740 K | 800 K |
| --- | --- | --- | --- | --- | --- | --- |
| 1 | 1.2 | 2.4 | 0.3 | -4.3 | -5.5 | -5.6 |
| 3 | -1.1 | -1.1 | -2.9 | 0.0 | 1.6 | 0.4 |
| 5 | -0.1 | -1.3 | 2.6 | 4.3 | 3.9 | 5.2 |
| 7 | -0.3 | -2.3 | -0.2 | 7.3 | 2.4 | 7.0 |
| 9 | -2.4 | -5.0 | 1.7 | 7.5 | 7.7 | 8.3 |
| 11 | -0.3 | -2.1 | 4.5 | 7.1 | 9.7 | 8.1 |
| 13 | -2.7 | -3.8 | 7.2 | 6.7 | 10.7 | 9.4 |
| 15 | -0.6 | -1.9 | 9.2 | 8.5 | 8.4 | 13.8 |
| 17 | -1.5 | -0.8 | 10.5 | 7.2 | 11.9 | 10.0 |
| 19 | 1.1 | -2.8 | 11.9 | 9.6 | 7.3 | 8.0 |
| 21 | 0.1 | -2.5 | 10.7 | 13.2 | 11.0 | 6.7 |
| 23 | -2.3 | -3.4 | 9.3 | 11.3 | 13.4 | 6.3 |
| 25 | -5.6 | -1.0 | 13.0 | 11.5 | 8.7 | 8.2 |
| 27 | -7.2 | -5.4 | 15.0 | 11.0 | 11.6 | 11.1 |
| 29 | -6.8 | -6.0 | 18.8 | 14.3 | 14.1 | 12.2 |
| 31 | -4.3 | -3.1 | 12.9 | 15.7 | 13.4 | 8.3 |
| 33 | -3.8 | -2.8 | 14.8 | 12.5 | 13.1 | 9.3 |
| 35 | -3.8 | -4.0 | 16.1 | 9.8 | 12.1 | 7.5 |
| 37 | -3.9 | -3.5 | 18.0 | 9.5 | 15.0 | 8.0 |
| 39 | -2.2 | -2.2 | 17.8 | 12.7 | 18.0 | 6.8 |

The mean of the last three values, over the heat of melting of 33 meV per atom, is the run's rise, which is about the share of the box that melted between those times. It misses what melted sooner, so it can be small in a hot run whose slab has gone. Its error is from the scatter between successive values, taken 1.6 times since they are correlated. The table also gives the share of each element's atoms in the slab that ended within 1.5 Å of where they began, and the share of the melt's atoms within 0.7 Å of the crystal's lattice, carried on beyond its faces, at the start and at the end. A run melts if its rise is over 6% and over twice its error. If instead no element kept 30% of its places, its slab counts as gone, by melting while it settled, provided that a colder run melted. Otherwise it has only left its places, as sliding would do too. It grows if half the melt ends on the lattice, or if the enthalpy fell by 6% and the share on the lattice rose by 10 points, since a cold melt also gives out heat by relaxing.

| T (K) | Rise (%) | Li kept (%) | Na kept (%) | Cu kept (%) | Ga kept (%) | Br kept (%) | Melt on the lattice (%) | Verdict |
| --- | --- | --- | --- | --- | --- | --- | --- | --- |
| 490 | -10 ± 5 | 74 | 77 | 28 | 73 | 84 | 1 to 1 | steady |
| 550 | -10 ± 6 | 54 | 57 | 17 | 62 | 78 | 2 to 2 | steady |
| 620 | 52 ± 8 | 3 | 4 | 2 | 4 | 9 | 1 to 2 | melts |
| 680 | 32 ± 6 | 0 | 1 | 2 | 3 | 4 | 2 to 2 | melts |
| 740 | 45 ± 9 | 0 | 1 | 1 | 0 | 2 | 1 to 2 | melts |
| 800 | 23 ± 7 | 0 | 1 | 2 | 1 | 1 | 1 to 1 | melts |

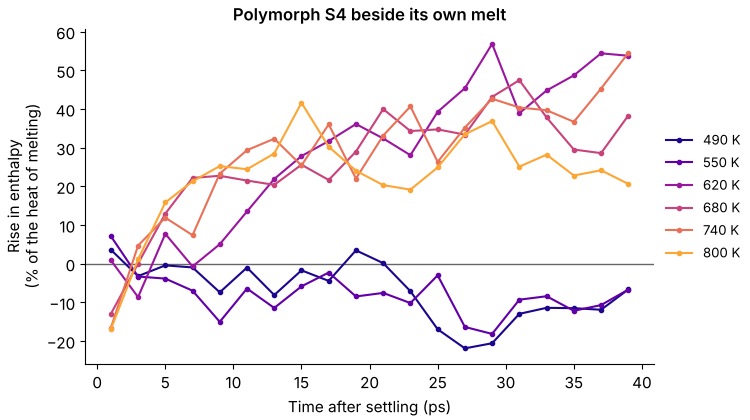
The enthalpy of a box of polymorph S4 and its melt against time, at 6 temperatures, from each run's start and as a share of the heat of melting. A rising line is melting, and a falling one is growth or a relaxing melt. A level line is a slab that neither melts nor grows, or one that has already gone.

Beside its own melt it melted from 620 K, and at 550 K did not clearly melt in 40 ps. It was never seen to grow, so the melting point may be well below 620 K, and below runs in which the slab stood. A complex crystal grows far more slowly than it melts, and a slab this thin can melt a little below the bulk. This is melting to a liquid of the same composition, and a real sample may first split into other compounds, which takes longer than any of these runs.

### Runs at fixed temperatures

Independent runs began from the crystal at rest. Each settled for 10 ps and was measured for 20 ps at zero pressure, and then ran for 20 ps in its mean cell with a weak thermostat, so that the vibrations are undisturbed. The temperatures were chosen from the runs above. The enthalpy is measured from the crystal at rest, and errors are from five blocks.

| T set (K) | T found (K) | Enthalpy (meV/atom) | V (Å³/atom) | a (Å) | b (Å) | c (Å) | α (°) | β (°) | γ (°) |
| --- | --- | --- | --- | --- | --- | --- | --- | --- | --- |
| 300 | 300 | 81.2 ± 0.7 | 25.407 ± 0.013 | 10.825 ± 0.018 | 12.657 ± 0.011 | 13.341 ± 0.010 | 111.85 ± 0.13 | 96.56 ± 0.25 | 110.52 ± 0.11 |
| 375 | 379 | 103.7 ± 0.5 | 25.694 ± 0.065 | 10.893 ± 0.024 | 12.704 ± 0.015 | 13.381 ± 0.022 | 111.70 ± 0.10 | 96.68 ± 0.16 | 110.79 ± 0.10 |
| 450 | 455 | 128.8 ± 0.9 | 26.254 ± 0.027 | 10.899 ± 0.007 | 12.852 ± 0.013 | 13.466 ± 0.015 | 111.71 ± 0.12 | 96.72 ± 0.16 | 110.42 ± 0.10 |
| 500 | 497 | 143.1 ± 1.8 | 26.424 ± 0.082 | 11.001 ± 0.014 | 12.825 ± 0.043 | 13.457 ± 0.030 | 111.78 ± 0.09 | 96.47 ± 0.16 | 110.52 ± 0.25 |
| 575 | 572 | 169.5 ± 1.8 | 26.925 ± 0.069 | 11.047 ± 0.021 | 12.846 ± 0.032 | 13.468 ± 0.023 | 110.81 ± 0.18 | 96.62 ± 0.30 | 110.07 ± 0.12 |

A run that is still changing shows a drift. These are successive tenths of each measured stretch, as the enthalpy in meV per atom and V in Å³ per atom.

| Tenth | 300 K | 375 K | 450 K | 500 K | 575 K |
| --- | --- | --- | --- | --- | --- |
| 1 | 81.6, 25.443 | 100.6, 25.750 | 129.1, 26.203 | 144.1, 26.491 | 171.8, 27.144 |
| 2 | 79.2, 25.404 | 103.5, 25.609 | 129.3, 26.103 | 142.3, 26.286 | 171.4, 27.048 |
| 3 | 80.3, 25.401 | 103.9, 25.840 | 128.9, 26.271 | 139.9, 26.285 | 165.8, 26.827 |
| 4 | 80.3, 25.426 | 105.9, 25.924 | 133.5, 26.248 | 132.5, 26.010 | 168.0, 26.760 |
| 5 | 84.2, 25.419 | 101.6, 25.687 | 130.6, 26.294 | 142.3, 26.396 | 166.2, 26.815 |
| 6 | 83.8, 25.465 | 106.4, 25.558 | 124.3, 26.218 | 146.7, 26.536 | 162.5, 26.861 |
| 7 | 80.2, 25.385 | 105.5, 25.824 | 124.1, 26.320 | 145.5, 26.482 | 167.3, 26.838 |
| 8 | 81.3, 25.382 | 102.6, 25.745 | 128.0, 26.297 | 145.4, 26.449 | 173.5, 26.778 |
| 9 | 79.8, 25.348 | 102.0, 25.560 | 130.4, 26.174 | 145.3, 26.529 | 176.6, 27.138 |
| 10 | 80.8, 25.399 | 104.7, 25.447 | 130.0, 26.411 | 146.7, 26.781 | 172.3, 27.036 |

Straight lines were put through the runs at 300 and 375 K. They take the two coldest runs, and further ones for as long as the framework stands, no element diffuses and the relaxed frame stays within 3 meV per atom of the coldest's (below). A line's slope is Σ (T − T̄) y / Σ (T − T̄)², where T is the temperature found and Σ (T − T̄)² = 3120 K². With y = ln V, the volume's expansion is 0.444/3120 = 142 ± 33 × 10⁻⁶/K. The same for a, b and c gives 79 ± 35, 46 ± 18 and 38 ± 23 × 10⁻⁶/K. With y the enthalpy in meV, the heat capacity is 888/3120 = 0.2847 meV/K per atom, or 3.30 ± 0.13 k. The errors are from the blocks' errors, or from the points' scatter about the line where that is larger. These are means over that range with classical nuclei, and a classical harmonic crystal has exactly 3 k. Here the frame from 375 K relaxes to 3.5 meV per atom above that from 300 K, so the slopes need not be those of the undisturbed crystal at 300 K.

### Whether it survives

The last frame of each run was relaxed at 0 K, cell and all. A crystal that only vibrated returns to its starting energy, one that gathered defects ends above it, and an end below it is a lower structure or distortion that this box can hold. The framework counts as standing if the order's mean over the atoms is over 0.2 and some element's is over 0.3.

| T (K) | Li order | Na order | Cu order | Ga order | Br order | Mean order | Relaxed energy (meV/atom) | Relaxed V (Å³/atom) | Atoms off their sites |
| --- | --- | --- | --- | --- | --- | --- | --- | --- | --- |
| 300 | 0.88 | 0.89 | 0.61 | 0.91 | 0.89 | 0.85 | -0.8 | 24.554 | 18 Cu, 1 Ga |
| 375 | 0.83 | 0.86 | 0.49 | 0.86 | 0.86 | 0.81 | 2.7 | 24.535 | 2 Na, 34 Cu, 7 Ga, 1 Br |
| 450 | 0.78 | 0.79 | 0.40 | 0.84 | 0.81 | 0.75 | 4.2 | 24.729 | 5 Li, 4 Na, 38 Cu, 13 Ga, 2 Br |
| 500 | 0.71 | 0.76 | 0.29 | 0.75 | 0.81 | 0.71 | 4.8 | 24.771 | 6 Li, 3 Na, 47 Cu, 16 Ga |
| 575 | 0.66 | 0.71 | 0.25 | 0.71 | 0.76 | 0.67 | 11.5 | 25.004 | 14 Li, 12 Na, 54 Cu, 17 Ga, 10 Br |

The framework stood for 50 ps at 300, 375, 450, 500 and 575 K. That from 300 K ended 0.8 meV per atom below the starting structure, with 19 atoms more than 0.7 Å from any starting site of their element. That from 575 K ended 11.5 meV per atom above the starting structure, with 107 atoms more than 0.7 Å from any starting site of their element, and 375, 450 and 500 K gave a higher state too. Li changed place at 575 K without travelling far, whether by hops, by groups that turn or by a part that slid. Cu diffused through the standing framework at 450, 500 and 575 K, with D = 9.2 × 10⁻⁶ cm²/s at 575 K. Cu changed place at 375 K without travelling far, whether by hops, by groups that turn or by a part that slid. Most Cu atoms were at some time over 1 Å from their first site at 300 K, though no D was resolved. Wide swings, groups that turn or tilt, and a few hops can each do that. Most Ga atoms were at some time over 1 Å from their first site at 575 K, though no D was resolved. Wide swings, groups that turn or tilt, and a few hops can each do that.

### Thermal motion

The atoms' paths were followed over the last 40 ps of each run.

The mean squared displacement of Li, in Å²:

| Time (ps) | 300 K | 375 K | 450 K | 500 K | 575 K |
| --- | --- | --- | --- | --- | --- |
| 0.05 | 0.179 | 0.223 | 0.266 | 0.295 | 0.336 |
| 0.10 | 0.279 | 0.355 | 0.432 | 0.477 | 0.555 |
| 0.15 | 0.286 | 0.372 | 0.464 | 0.526 | 0.624 |
| 0.25 | 0.351 | 0.453 | 0.574 | 0.665 | 0.795 |
| 0.45 | 0.386 | 0.505 | 0.663 | 0.791 | 0.969 |
| 0.75 | 0.391 | 0.511 | 0.699 | 0.869 | 1.092 |
| 1.35 | 0.381 | 0.492 | 0.704 | 0.928 | 1.209 |
| 2.30 | 0.386 | 0.505 | 0.723 | 0.995 | 1.341 |
| 4.00 | 0.395 | 0.500 | 0.780 | 1.100 | 1.541 |
| 6.00 | 0.395 | 0.500 | 0.831 | 1.184 | 1.770 |
| 8.00 | 0.400 | 0.513 | 0.848 | 1.251 | 2.002 |
| 10.00 | 0.376 | 0.530 | 0.907 | 1.326 | 2.201 |
| 12.00 | 0.405 | 0.500 | 0.969 | 1.419 | 2.517 |
| 14.00 | 0.391 | 0.518 | 1.046 | 1.373 | 2.836 |
| 16.00 | 0.377 | 0.496 | 1.067 | 1.453 | 3.047 |

The mean squared displacement of Na, in Å²:

| Time (ps) | 300 K | 375 K | 450 K | 500 K | 575 K |
| --- | --- | --- | --- | --- | --- |
| 0.05 | 0.071 | 0.088 | 0.106 | 0.118 | 0.133 |
| 0.10 | 0.183 | 0.229 | 0.279 | 0.310 | 0.358 |
| 0.15 | 0.226 | 0.288 | 0.361 | 0.406 | 0.480 |
| 0.25 | 0.242 | 0.314 | 0.409 | 0.474 | 0.573 |
| 0.45 | 0.270 | 0.360 | 0.490 | 0.568 | 0.700 |
| 0.75 | 0.263 | 0.357 | 0.508 | 0.602 | 0.761 |
| 1.35 | 0.252 | 0.344 | 0.532 | 0.624 | 0.824 |
| 2.30 | 0.266 | 0.369 | 0.563 | 0.673 | 0.887 |
| 4.00 | 0.263 | 0.393 | 0.632 | 0.700 | 1.003 |
| 6.00 | 0.273 | 0.422 | 0.660 | 0.753 | 1.143 |
| 8.00 | 0.266 | 0.435 | 0.744 | 0.787 | 1.283 |
| 10.00 | 0.261 | 0.486 | 0.797 | 0.806 | 1.397 |
| 12.00 | 0.255 | 0.522 | 0.874 | 0.838 | 1.518 |
| 14.00 | 0.266 | 0.541 | 0.972 | 0.872 | 1.659 |
| 16.00 | 0.270 | 0.582 | 0.993 | 0.759 | 1.787 |

The mean squared displacement of Cu, in Å²:

| Time (ps) | 300 K | 375 K | 450 K | 500 K | 575 K |
| --- | --- | --- | --- | --- | --- |
| 0.05 | 0.027 | 0.035 | 0.041 | 0.045 | 0.052 |
| 0.10 | 0.088 | 0.111 | 0.130 | 0.146 | 0.169 |
| 0.15 | 0.157 | 0.202 | 0.239 | 0.271 | 0.318 |
| 0.25 | 0.313 | 0.408 | 0.494 | 0.563 | 0.675 |
| 0.45 | 0.528 | 0.713 | 0.897 | 1.056 | 1.294 |
| 0.75 | 0.602 | 0.860 | 1.148 | 1.432 | 1.790 |
| 1.35 | 0.677 | 0.990 | 1.441 | 1.821 | 2.444 |
| 2.30 | 0.827 | 1.171 | 1.850 | 2.405 | 3.242 |
| 4.00 | 0.939 | 1.430 | 2.407 | 3.188 | 4.427 |
| 6.00 | 1.061 | 1.737 | 2.857 | 3.850 | 5.594 |
| 8.00 | 1.161 | 1.890 | 3.321 | 4.453 | 6.630 |
| 10.00 | 1.247 | 1.969 | 3.642 | 5.098 | 7.813 |
| 12.00 | 1.275 | 2.097 | 3.952 | 5.612 | 8.948 |
| 14.00 | 1.333 | 2.206 | 4.174 | 6.120 | 10.024 |
| 16.00 | 1.456 | 2.215 | 4.479 | 6.814 | 10.958 |

The mean squared displacement of Ga, in Å²:

| Time (ps) | 300 K | 375 K | 450 K | 500 K | 575 K |
| --- | --- | --- | --- | --- | --- |
| 0.05 | 0.025 | 0.032 | 0.038 | 0.043 | 0.049 |
| 0.10 | 0.081 | 0.106 | 0.127 | 0.141 | 0.167 |
| 0.15 | 0.146 | 0.191 | 0.231 | 0.258 | 0.309 |
| 0.25 | 0.256 | 0.338 | 0.418 | 0.465 | 0.570 |
| 0.45 | 0.322 | 0.434 | 0.559 | 0.629 | 0.803 |
| 0.75 | 0.297 | 0.401 | 0.547 | 0.647 | 0.819 |
| 1.35 | 0.286 | 0.380 | 0.537 | 0.637 | 0.844 |
| 2.30 | 0.306 | 0.402 | 0.575 | 0.673 | 0.875 |
| 4.00 | 0.322 | 0.413 | 0.608 | 0.723 | 0.920 |
| 6.00 | 0.325 | 0.419 | 0.640 | 0.771 | 0.934 |
| 8.00 | 0.330 | 0.426 | 0.661 | 0.795 | 0.984 |
| 10.00 | 0.313 | 0.432 | 0.632 | 0.829 | 1.010 |
| 12.00 | 0.335 | 0.445 | 0.691 | 0.842 | 1.009 |
| 14.00 | 0.327 | 0.445 | 0.687 | 0.840 | 1.030 |
| 16.00 | 0.352 | 0.447 | 0.642 | 0.832 | 1.035 |

The mean squared displacement of Br, in Å²:

| Time (ps) | 300 K | 375 K | 450 K | 500 K | 575 K |
| --- | --- | --- | --- | --- | --- |
| 0.05 | 0.022 | 0.028 | 0.033 | 0.037 | 0.043 |
| 0.10 | 0.072 | 0.093 | 0.110 | 0.123 | 0.141 |
| 0.15 | 0.125 | 0.162 | 0.192 | 0.216 | 0.251 |
| 0.25 | 0.191 | 0.253 | 0.310 | 0.353 | 0.420 |
| 0.45 | 0.206 | 0.284 | 0.369 | 0.426 | 0.531 |
| 0.75 | 0.192 | 0.263 | 0.364 | 0.434 | 0.540 |
| 1.35 | 0.177 | 0.244 | 0.345 | 0.415 | 0.540 |
| 2.30 | 0.188 | 0.260 | 0.352 | 0.428 | 0.536 |
| 4.00 | 0.188 | 0.259 | 0.366 | 0.441 | 0.556 |
| 6.00 | 0.190 | 0.262 | 0.373 | 0.444 | 0.568 |
| 8.00 | 0.190 | 0.260 | 0.372 | 0.460 | 0.569 |
| 10.00 | 0.189 | 0.259 | 0.369 | 0.463 | 0.551 |
| 12.00 | 0.189 | 0.265 | 0.379 | 0.464 | 0.598 |
| 14.00 | 0.186 | 0.261 | 0.384 | 0.475 | 0.598 |
| 16.00 | 0.195 | 0.274 | 0.380 | 0.474 | 0.602 |

U is the variance of an atom's position along one direction, for the atoms that kept to one site, with their mean position over each picosecond within 1 Å of it, and B = 8π²U is the thermal factor that diffraction would measure. Their errors are from the scatter among copies of one site, and from how far the run was off its temperature, and are doubled, since the copies don't move independently. The counts and the furthest move compare an atom's mean position in the last picosecond with that in the first, so they leave out vibration and fast turning. D is a sixth of the slope of the mean squared displacement, between a tenth and four tenths of the run. It is resolved if it's over three times its error, from resampling the atoms, and ten atoms went beyond 2 Å, or if it's over twice its error and five went beyond 6 Å. The element then diffuses if two went beyond 6 Å, and otherwise D is an upper limit. Short of that, it changes place if any atom went beyond 2 Å, and strays if over a quarter of its atoms didn't keep to one site. Otherwise it vibrates, off its site if half its atoms ended over 0.5 Å from any.

| T (K) | Element | Atoms | Kept one site | Median from a site (Å) | U (Å²) | B (Å²) | Over 2 Å | Over 6 Å | Furthest (Å) | D (cm²/s) | Verdict |
| --- | --- | --- | --- | --- | --- | --- | --- | --- | --- | --- | --- |
| 300 | Li | 56 | 56 | 0.21 | 0.0655 ± 0.0013 | 5.17 ± 0.10 | 0 | 0 | 0.6 | not resolved | vibrates |
| 300 | Na | 64 | 61 | 0.16 | 0.0427 ± 0.0010 | 3.37 ± 0.08 | 0 | 0 | 0.6 | not resolved | vibrates |
| 300 | Cu | 64 | 18 | 0.51 | 0.0715 ± 0.0070 | 5.65 ± 0.55 | 8 | 0 | 5.0 | not resolved | changes place |
| 300 | Ga | 56 | 54 | 0.30 | 0.0501 ± 0.0022 | 3.96 ± 0.18 | 0 | 0 | 1.5 | not resolved | vibrates |
| 300 | Br | 240 | 240 | 0.16 | 0.0318 ± 0.0004 | 2.51 ± 0.03 | 0 | 0 | 0.8 | not resolved | vibrates |
| 375 | Li | 56 | 53 | 0.26 | 0.0844 ± 0.0024 | 6.66 ± 0.19 | 0 | 0 | 0.7 | not resolved | vibrates |
| 375 | Na | 64 | 60 | 0.18 | 0.0565 ± 0.0020 | 4.46 ± 0.16 | 2 | 0 | 4.0 | not resolved | changes place |
| 375 | Cu | 64 | 6 | 0.86 | 0.0721 ± 0.0120 | 5.69 ± 0.95 | 17 | 0 | 5.7 | at most 1.04e-6 ± 3.00e-7 | changes place |
| 375 | Ga | 56 | 45 | 0.36 | 0.0673 ± 0.0035 | 5.32 ± 0.28 | 0 | 0 | 1.3 | not resolved | vibrates |
| 375 | Br | 240 | 240 | 0.19 | 0.0434 ± 0.0010 | 3.43 ± 0.08 | 0 | 0 | 0.8 | not resolved | vibrates |
| 450 | Li | 56 | 50 | 0.26 | 0.1165 ± 0.0042 | 9.20 ± 0.33 | 2 | 0 | 4.2 | not resolved | changes place |
| 450 | Na | 64 | 52 | 0.24 | 0.0740 ± 0.0029 | 5.85 ± 0.23 | 3 | 0 | 4.1 | not resolved | changes place |
| 450 | Cu | 64 | 1 | 1.15 | none | none | 24 | 2 | 6.1 | 2.82e-6 ± 5.71e-7 | diffuses |
| 450 | Ga | 56 | 35 | 0.42 | 0.0972 ± 0.0047 | 7.68 ± 0.37 | 0 | 0 | 1.3 | not resolved | strays |
| 450 | Br | 240 | 236 | 0.24 | 0.0616 ± 0.0017 | 4.86 ± 0.14 | 0 | 0 | 1.1 | not resolved | vibrates |
| 500 | Li | 56 | 36 | 0.36 | 0.1342 ± 0.0045 | 10.60 ± 0.36 | 5 | 0 | 4.6 | not resolved | changes place |
| 500 | Na | 64 | 48 | 0.26 | 0.0871 ± 0.0028 | 6.88 ± 0.22 | 3 | 0 | 4.2 | not resolved | changes place |
| 500 | Cu | 64 | 0 | 1.34 | none | none | 34 | 4 | 8.5 | 4.93e-6 ± 7.85e-7 | diffuses |
| 500 | Ga | 56 | 28 | 0.57 | 0.1117 ± 0.0060 | 8.82 ± 0.48 | 1 | 0 | 2.2 | not resolved | changes place |
| 500 | Br | 240 | 233 | 0.28 | 0.0736 ± 0.0015 | 5.81 ± 0.12 | 0 | 0 | 0.8 | not resolved | vibrates |
| 575 | Li | 56 | 23 | 0.42 | 0.1605 ± 0.0068 | 12.67 ± 0.54 | 11 | 1 | 8.9 | at most 2.13e-6 ± 6.25e-7 | changes place |
| 575 | Na | 64 | 41 | 0.33 | 0.1059 ± 0.0038 | 8.36 ± 0.30 | 8 | 0 | 5.0 | not resolved | changes place |
| 575 | Cu | 64 | 0 | 1.64 | none | none | 46 | 12 | 11.3 | 9.16e-6 ± 1.43e-6 | diffuses |
| 575 | Ga | 56 | 17 | 0.60 | 0.1317 ± 0.0064 | 10.40 ± 0.51 | 0 | 0 | 1.8 | not resolved | strays |
| 575 | Br | 240 | 215 | 0.32 | 0.0916 ± 0.0019 | 7.23 ± 0.15 | 0 | 0 | 1.2 | not resolved | vibrates |

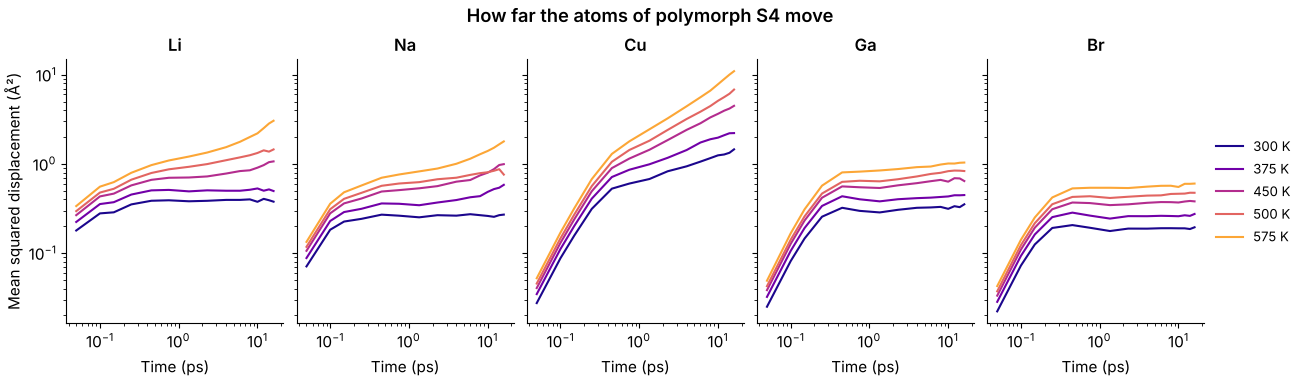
Each element's mean squared displacement against time in polymorph S4, with no defects put in. A level line is bounded motion, such as vibration or a group's turning, and one that keeps rising is hopping, diffusion or the sliding of layers or chains.

### Radial distributions

g(r) is the density of one element's atoms at a distance r from another's, over their mean density. It was gathered in the mean cell in steps of 0.05 Å, and is printed in steps of 0.1 Å from the first that isn't empty.

At 300 K:

| r (Å) | Li–Li | Li–Na | Li–Cu | Li–Ga | Li–Br | Na–Na | Na–Cu | Na–Ga | Na–Br | Cu–Cu | Cu–Ga | Cu–Br | Ga–Ga | Ga–Br | Br–Br |
| --- | --- | --- | --- | --- | --- | --- | --- | --- | --- | --- | --- | --- | --- | --- | --- |
| 2.15 | 0 | 0 | 0 | 0 | 0.01 | 0 | 0 | 0 | 0 | 0 | 0.05 | 0.04 | 0 | 0 | 0 |
| 2.25 | 0 | 0 | 0 | 0 | 0.08 | 0 | 0 | 0 | 0 | 0.04 | 0.69 | 1.28 | 0 | 0 | 0 |
| 2.35 | 0 | 0 | 0 | 0 | 1.08 | 0 | 0 | 0 | 0 | 0.65 | 4.45 | 5.41 | 0 | 0.10 | 0 |
| 2.45 | 0 | 0 | 0 | 0 | 3.30 | 0 | 0 | 0 | 0.01 | 1.53 | 5.33 | 6.49 | 0 | 0.85 | 0 |
| 2.55 | 0 | 0 | 0 | 0 | 5.25 | 0 | 0 | 0 | 0.08 | 1.01 | 3.27 | 3.89 | 0 | 1.81 | 0 |
| 2.65 | 0 | 0 | 0 | 0 | 5.33 | 0 | 0 | 0 | 0.96 | 0.61 | 1.62 | 1.98 | 0 | 2.25 | 0 |
| 2.75 | 0 | 0 | 0 | 0 | 4.11 | 0 | 0 | 0 | 3.36 | 0.46 | 0.75 | 0.99 | 0 | 2.18 | 0 |
| 2.85 | 0.01 | 0 | 0.03 | 0 | 3.00 | 0 | 0.03 | 0 | 5.62 | 0.27 | 0.46 | 0.57 | 0 | 2.14 | 0 |
| 2.95 | 0.01 | 0 | 0.08 | 0 | 2.09 | 0 | 0.08 | 0 | 5.98 | 0.26 | 0.45 | 0.40 | 0 | 2.19 | 0 |
| 3.05 | 0.04 | 0 | 0.19 | 0 | 1.57 | 0 | 0.21 | 0 | 4.68 | 0.35 | 0.42 | 0.31 | 0.01 | 2.19 | 0 |
| 3.15 | 0.20 | 0.01 | 0.32 | 0 | 1.25 | 0 | 0.45 | 0 | 2.94 | 0.36 | 0.54 | 0.26 | 0.10 | 2.11 | 0 |
| 3.25 | 0.59 | 0.04 | 0.44 | 0.01 | 0.87 | 0 | 0.66 | 0 | 1.77 | 0.48 | 0.58 | 0.26 | 0.22 | 1.98 | 0.01 |
| 3.35 | 0.91 | 0.17 | 0.67 | 0.05 | 0.70 | 0.01 | 1.03 | 0 | 0.96 | 0.74 | 0.87 | 0.29 | 0.52 | 1.68 | 0.05 |
| 3.45 | 1.67 | 0.42 | 0.83 | 0.08 | 0.58 | 0.02 | 1.24 | 0.05 | 0.55 | 0.80 | 1.21 | 0.32 | 1.01 | 1.44 | 0.23 |
| 3.55 | 2.39 | 0.84 | 0.77 | 0.34 | 0.42 | 0.10 | 1.67 | 0.15 | 0.35 | 1.13 | 1.35 | 0.44 | 1.80 | 1.16 | 0.73 |
| 3.65 | 2.99 | 1.62 | 0.87 | 0.48 | 0.34 | 0.39 | 1.89 | 0.32 | 0.22 | 1.22 | 1.83 | 0.53 | 2.29 | 1.04 | 1.62 |
| 3.75 | 3.73 | 2.64 | 1.00 | 1.02 | 0.27 | 0.79 | 1.90 | 0.70 | 0.16 | 1.47 | 2.03 | 0.64 | 2.91 | 0.85 | 2.56 |
| 3.85 | 3.82 | 3.50 | 0.90 | 1.53 | 0.20 | 1.57 | 1.84 | 1.28 | 0.13 | 1.53 | 2.16 | 0.77 | 2.99 | 0.72 | 3.24 |
| 3.95 | 4.72 | 4.37 | 0.80 | 1.98 | 0.13 | 2.39 | 1.63 | 1.89 | 0.15 | 1.83 | 2.47 | 0.89 | 2.62 | 0.66 | 3.62 |
| 4.05 | 4.38 | 4.33 | 0.96 | 2.33 | 0.11 | 3.20 | 1.61 | 2.58 | 0.16 | 1.64 | 2.36 | 0.99 | 2.16 | 0.57 | 3.49 |
| 4.15 | 3.65 | 4.03 | 0.90 | 2.52 | 0.11 | 3.19 | 1.59 | 2.93 | 0.19 | 1.59 | 2.19 | 0.99 | 2.24 | 0.46 | 3.12 |
| 4.25 | 3.14 | 3.84 | 0.79 | 2.66 | 0.18 | 3.43 | 1.49 | 2.91 | 0.21 | 1.55 | 1.99 | 0.97 | 1.85 | 0.42 | 2.46 |
| 4.35 | 2.34 | 2.97 | 0.83 | 2.39 | 0.27 | 2.83 | 1.32 | 2.56 | 0.28 | 1.38 | 1.95 | 0.94 | 1.38 | 0.43 | 1.87 |
| 4.45 | 1.49 | 2.37 | 0.72 | 2.19 | 0.46 | 2.06 | 1.38 | 2.17 | 0.35 | 1.12 | 1.79 | 0.89 | 1.29 | 0.42 | 1.34 |
| 4.55 | 1.04 | 1.59 | 0.65 | 1.85 | 0.69 | 1.59 | 1.32 | 1.88 | 0.52 | 1.02 | 1.63 | 0.89 | 0.94 | 0.45 | 0.99 |
| 4.65 | 0.89 | 1.06 | 0.53 | 1.41 | 0.95 | 0.94 | 1.13 | 1.36 | 0.68 | 0.97 | 1.42 | 0.91 | 1.00 | 0.51 | 0.74 |
| 4.75 | 0.55 | 0.63 | 0.46 | 1.09 | 1.14 | 0.47 | 1.01 | 0.92 | 0.97 | 0.94 | 1.40 | 0.91 | 0.80 | 0.61 | 0.56 |
| 4.85 | 0.35 | 0.44 | 0.41 | 0.77 | 1.28 | 0.23 | 0.84 | 0.69 | 1.17 | 0.91 | 1.17 | 0.97 | 0.70 | 0.73 | 0.44 |
| 4.95 | 0.33 | 0.28 | 0.42 | 0.52 | 1.38 | 0.18 | 0.77 | 0.44 | 1.34 | 0.97 | 0.90 | 0.92 | 0.51 | 0.80 | 0.39 |
| 5.05 | 0.22 | 0.23 | 0.53 | 0.40 | 1.28 | 0.11 | 0.72 | 0.23 | 1.40 | 0.98 | 0.89 | 0.92 | 0.42 | 0.89 | 0.35 |
| 5.15 | 0.20 | 0.26 | 0.58 | 0.29 | 1.20 | 0.15 | 0.77 | 0.12 | 1.35 | 0.84 | 0.73 | 0.90 | 0.24 | 0.93 | 0.31 |
| 5.25 | 0.16 | 0.34 | 0.62 | 0.27 | 1.03 | 0.18 | 0.79 | 0.15 | 1.12 | 0.92 | 0.68 | 0.83 | 0.20 | 0.95 | 0.31 |
| 5.35 | 0.23 | 0.60 | 0.60 | 0.32 | 0.87 | 0.28 | 0.77 | 0.16 | 0.95 | 0.88 | 0.67 | 0.85 | 0.23 | 0.94 | 0.31 |
| 5.45 | 0.20 | 0.74 | 0.64 | 0.38 | 0.71 | 0.45 | 0.74 | 0.28 | 0.75 | 0.78 | 0.56 | 0.90 | 0.30 | 0.92 | 0.35 |
| 5.55 | 0.26 | 0.93 | 0.69 | 0.50 | 0.63 | 0.65 | 0.68 | 0.38 | 0.65 | 0.94 | 0.58 | 0.95 | 0.28 | 0.85 | 0.42 |
| 5.65 | 0.26 | 0.97 | 0.59 | 0.63 | 0.61 | 0.98 | 0.52 | 0.50 | 0.54 | 0.91 | 0.51 | 1.05 | 0.40 | 0.81 | 0.52 |
| 5.75 | 0.30 | 0.88 | 0.71 | 0.69 | 0.67 | 1.02 | 0.49 | 0.67 | 0.50 | 0.94 | 0.59 | 1.19 | 0.47 | 0.85 | 0.65 |
| 5.85 | 0.37 | 0.80 | 0.75 | 0.68 | 0.83 | 1.06 | 0.50 | 0.75 | 0.55 | 0.95 | 0.57 | 1.34 | 0.68 | 0.95 | 0.72 |
| 5.95 | 0.43 | 0.72 | 0.81 | 0.79 | 1.11 | 0.92 | 0.55 | 0.91 | 0.66 | 1.01 | 0.58 | 1.40 | 0.78 | 1.17 | 0.82 |

At 375 K:

| r (Å) | Li–Li | Li–Na | Li–Cu | Li–Ga | Li–Br | Na–Na | Na–Cu | Na–Ga | Na–Br | Cu–Cu | Cu–Ga | Cu–Br | Ga–Ga | Ga–Br | Br–Br |
| --- | --- | --- | --- | --- | --- | --- | --- | --- | --- | --- | --- | --- | --- | --- | --- |
| 2.15 | 0 | 0 | 0 | 0 | 0 | 0 | 0 | 0 | 0 | 0 | 0.09 | 0.08 | 0 | 0 | 0 |
| 2.25 | 0 | 0 | 0 | 0 | 0.22 | 0 | 0 | 0 | 0 | 0.15 | 1.25 | 1.76 | 0 | 0.01 | 0 |
| 2.35 | 0 | 0 | 0 | 0 | 1.43 | 0 | 0 | 0 | 0 | 1.02 | 3.79 | 5.39 | 0 | 0.21 | 0 |
| 2.45 | 0 | 0 | 0 | 0 | 3.48 | 0 | 0 | 0 | 0.01 | 1.56 | 4.51 | 5.87 | 0 | 0.98 | 0 |
| 2.55 | 0 | 0 | 0 | 0 | 4.94 | 0 | 0 | 0 | 0.25 | 1.47 | 2.93 | 3.68 | 0 | 1.72 | 0 |
| 2.65 | 0 | 0 | 0.03 | 0 | 4.95 | 0 | 0 | 0 | 1.36 | 1.16 | 1.79 | 1.92 | 0 | 2.10 | 0 |
| 2.75 | 0.02 | 0 | 0.03 | 0 | 3.83 | 0 | 0.03 | 0 | 3.37 | 0.63 | 1.00 | 1.15 | 0 | 2.10 | 0 |
| 2.85 | 0 | 0 | 0.08 | 0 | 3.00 | 0 | 0.04 | 0 | 5.13 | 0.71 | 0.64 | 0.70 | 0 | 2.21 | 0 |
| 2.95 | 0.06 | 0 | 0.15 | 0 | 2.09 | 0 | 0.13 | 0 | 5.40 | 0.64 | 0.64 | 0.45 | 0.03 | 2.23 | 0 |
| 3.05 | 0.15 | 0.01 | 0.22 | 0 | 1.52 | 0 | 0.26 | 0 | 4.27 | 0.53 | 0.54 | 0.37 | 0.11 | 2.19 | 0 |
| 3.15 | 0.25 | 0.01 | 0.41 | 0.02 | 1.24 | 0 | 0.41 | 0 | 2.93 | 0.61 | 0.77 | 0.36 | 0.30 | 2.01 | 0 |
| 3.25 | 0.53 | 0.09 | 0.40 | 0.03 | 0.96 | 0.01 | 0.69 | 0.01 | 1.93 | 0.64 | 0.92 | 0.34 | 0.53 | 1.82 | 0.02 |
| 3.35 | 0.96 | 0.19 | 0.57 | 0.07 | 0.71 | 0.04 | 1.07 | 0.02 | 1.24 | 0.77 | 1.06 | 0.31 | 0.81 | 1.61 | 0.09 |
| 3.45 | 1.95 | 0.51 | 0.72 | 0.22 | 0.64 | 0.06 | 1.19 | 0.05 | 0.79 | 0.81 | 1.25 | 0.40 | 1.40 | 1.41 | 0.34 |
| 3.55 | 2.31 | 0.86 | 0.65 | 0.37 | 0.53 | 0.20 | 1.41 | 0.17 | 0.46 | 0.99 | 1.42 | 0.43 | 2.02 | 1.25 | 0.83 |
| 3.65 | 2.90 | 1.74 | 0.80 | 0.70 | 0.36 | 0.47 | 1.76 | 0.41 | 0.30 | 1.13 | 1.51 | 0.50 | 2.24 | 1.01 | 1.62 |
| 3.75 | 3.62 | 2.38 | 0.74 | 1.06 | 0.31 | 1.03 | 1.80 | 0.71 | 0.22 | 1.29 | 1.78 | 0.64 | 2.68 | 0.98 | 2.43 |
| 3.85 | 3.76 | 3.31 | 0.91 | 1.36 | 0.24 | 1.41 | 1.89 | 1.21 | 0.18 | 1.42 | 1.96 | 0.78 | 2.49 | 0.73 | 3.09 |
| 3.95 | 3.90 | 3.69 | 0.81 | 1.74 | 0.18 | 2.16 | 1.77 | 1.81 | 0.17 | 1.45 | 2.19 | 0.85 | 2.40 | 0.69 | 3.39 |
| 4.05 | 3.99 | 4.08 | 0.79 | 2.43 | 0.15 | 2.50 | 1.73 | 2.28 | 0.18 | 1.63 | 2.22 | 0.91 | 2.19 | 0.60 | 3.28 |
| 4.15 | 3.71 | 3.98 | 0.81 | 2.43 | 0.15 | 3.06 | 1.56 | 2.55 | 0.21 | 1.60 | 1.98 | 0.95 | 1.89 | 0.52 | 2.98 |
| 4.25 | 2.85 | 3.48 | 0.86 | 2.46 | 0.23 | 2.92 | 1.52 | 2.73 | 0.24 | 1.28 | 2.01 | 0.98 | 1.87 | 0.44 | 2.48 |
| 4.35 | 2.36 | 3.02 | 0.86 | 2.36 | 0.32 | 2.65 | 1.44 | 2.41 | 0.30 | 1.28 | 1.88 | 0.91 | 1.62 | 0.44 | 1.94 |
| 4.45 | 1.85 | 2.48 | 0.76 | 2.10 | 0.47 | 2.26 | 1.49 | 2.16 | 0.40 | 1.22 | 1.80 | 0.90 | 1.16 | 0.45 | 1.47 |
| 4.55 | 1.35 | 1.72 | 0.64 | 1.73 | 0.66 | 1.59 | 1.32 | 1.90 | 0.50 | 1.00 | 1.55 | 0.89 | 1.06 | 0.46 | 1.11 |
| 4.65 | 0.91 | 1.34 | 0.63 | 1.33 | 0.89 | 1.11 | 1.15 | 1.37 | 0.68 | 0.94 | 1.45 | 0.94 | 0.92 | 0.54 | 0.86 |
| 4.75 | 0.63 | 0.81 | 0.54 | 1.27 | 1.06 | 0.89 | 1.09 | 1.06 | 0.90 | 0.89 | 1.37 | 0.95 | 0.69 | 0.62 | 0.62 |
| 4.85 | 0.47 | 0.59 | 0.54 | 0.84 | 1.18 | 0.49 | 0.96 | 0.76 | 1.06 | 0.86 | 1.12 | 0.93 | 0.60 | 0.70 | 0.49 |
| 4.95 | 0.46 | 0.43 | 0.54 | 0.64 | 1.27 | 0.28 | 0.85 | 0.53 | 1.21 | 0.84 | 0.98 | 0.90 | 0.53 | 0.80 | 0.40 |
| 5.05 | 0.30 | 0.37 | 0.53 | 0.48 | 1.21 | 0.23 | 0.84 | 0.44 | 1.25 | 0.79 | 0.90 | 0.90 | 0.42 | 0.85 | 0.37 |
| 5.15 | 0.27 | 0.32 | 0.61 | 0.42 | 1.18 | 0.23 | 0.78 | 0.29 | 1.26 | 0.80 | 0.85 | 0.86 | 0.30 | 0.93 | 0.35 |
| 5.25 | 0.25 | 0.43 | 0.58 | 0.36 | 1.06 | 0.31 | 0.81 | 0.22 | 1.13 | 0.86 | 0.70 | 0.88 | 0.27 | 0.88 | 0.32 |
| 5.35 | 0.25 | 0.57 | 0.68 | 0.37 | 0.92 | 0.34 | 0.83 | 0.26 | 0.96 | 0.88 | 0.66 | 0.90 | 0.27 | 0.93 | 0.34 |
| 5.45 | 0.22 | 0.71 | 0.72 | 0.47 | 0.79 | 0.46 | 0.69 | 0.35 | 0.87 | 0.93 | 0.66 | 0.94 | 0.32 | 0.91 | 0.39 |
| 5.55 | 0.37 | 0.83 | 0.67 | 0.51 | 0.74 | 0.72 | 0.66 | 0.39 | 0.70 | 0.89 | 0.63 | 0.97 | 0.40 | 0.87 | 0.44 |
| 5.65 | 0.33 | 0.87 | 0.64 | 0.61 | 0.69 | 0.87 | 0.55 | 0.54 | 0.62 | 0.90 | 0.60 | 1.12 | 0.46 | 0.84 | 0.51 |
| 5.75 | 0.34 | 0.80 | 0.69 | 0.65 | 0.71 | 0.92 | 0.59 | 0.63 | 0.59 | 0.92 | 0.71 | 1.15 | 0.56 | 0.92 | 0.62 |
| 5.85 | 0.35 | 0.77 | 0.80 | 0.70 | 0.82 | 1.01 | 0.54 | 0.70 | 0.62 | 1.01 | 0.66 | 1.26 | 0.57 | 0.97 | 0.69 |
| 5.95 | 0.41 | 0.67 | 0.85 | 0.67 | 1.06 | 0.85 | 0.57 | 0.84 | 0.75 | 0.99 | 0.73 | 1.38 | 0.68 | 1.13 | 0.76 |

At 450 K:

| r (Å) | Li–Li | Li–Na | Li–Cu | Li–Ga | Li–Br | Na–Na | Na–Cu | Na–Ga | Na–Br | Cu–Cu | Cu–Ga | Cu–Br | Ga–Ga | Ga–Br | Br–Br |
| --- | --- | --- | --- | --- | --- | --- | --- | --- | --- | --- | --- | --- | --- | --- | --- |
| 2.15 | 0 | 0 | 0 | 0 | 0.02 | 0 | 0 | 0 | 0 | 0 | 0.02 | 0.16 | 0 | 0 | 0 |
| 2.25 | 0 | 0 | 0 | 0 | 0.34 | 0 | 0 | 0 | 0 | 0.27 | 1.51 | 2.29 | 0 | 0.01 | 0 |
| 2.35 | 0 | 0 | 0 | 0 | 1.72 | 0 | 0 | 0 | 0 | 0.51 | 3.79 | 5.40 | 0 | 0.27 | 0 |
| 2.45 | 0 | 0 | 0.01 | 0 | 3.72 | 0 | 0 | 0 | 0.03 | 0.95 | 4.07 | 5.55 | 0 | 0.96 | 0 |
| 2.55 | 0 | 0 | 0.01 | 0 | 4.84 | 0 | 0 | 0 | 0.32 | 1.16 | 2.48 | 3.55 | 0 | 1.62 | 0 |
| 2.65 | 0 | 0 | 0.03 | 0 | 4.46 | 0 | 0.01 | 0 | 1.48 | 0.89 | 1.38 | 1.95 | 0 | 1.90 | 0 |
| 2.75 | 0.03 | 0 | 0.12 | 0 | 3.87 | 0 | 0.03 | 0 | 3.50 | 1.04 | 0.96 | 1.18 | 0 | 2.07 | 0 |
| 2.85 | 0.03 | 0.01 | 0.18 | 0 | 2.67 | 0 | 0.02 | 0 | 4.88 | 0.87 | 0.71 | 0.66 | 0.02 | 2.19 | 0 |
| 2.95 | 0.15 | 0.01 | 0.26 | 0 | 1.93 | 0 | 0.15 | 0 | 5.06 | 0.83 | 0.68 | 0.48 | 0.04 | 2.27 | 0 |
| 3.05 | 0.22 | 0.02 | 0.34 | 0.01 | 1.59 | 0 | 0.37 | 0 | 3.99 | 0.87 | 0.70 | 0.42 | 0.07 | 2.12 | 0 |
| 3.15 | 0.28 | 0.03 | 0.41 | 0.02 | 1.21 | 0 | 0.46 | 0.01 | 2.98 | 0.83 | 0.88 | 0.35 | 0.19 | 2.10 | 0 |
| 3.25 | 0.72 | 0.15 | 0.60 | 0.03 | 0.98 | 0.01 | 0.70 | 0.01 | 1.95 | 0.80 | 0.96 | 0.30 | 0.44 | 1.83 | 0.02 |
| 3.35 | 1.28 | 0.33 | 0.74 | 0.10 | 0.75 | 0.03 | 0.88 | 0.06 | 1.34 | 0.87 | 1.11 | 0.36 | 0.79 | 1.67 | 0.12 |
| 3.45 | 1.70 | 0.56 | 0.80 | 0.14 | 0.63 | 0.09 | 1.22 | 0.10 | 0.87 | 1.06 | 1.25 | 0.35 | 1.08 | 1.50 | 0.37 |
| 3.55 | 2.28 | 1.01 | 0.86 | 0.41 | 0.55 | 0.28 | 1.33 | 0.34 | 0.63 | 1.07 | 1.61 | 0.41 | 1.57 | 1.23 | 0.81 |
| 3.65 | 2.77 | 1.51 | 0.75 | 0.63 | 0.45 | 0.54 | 1.56 | 0.52 | 0.43 | 1.10 | 1.71 | 0.47 | 2.08 | 1.14 | 1.54 |
| 3.75 | 3.22 | 2.39 | 0.92 | 0.83 | 0.41 | 1.06 | 1.63 | 0.81 | 0.30 | 1.20 | 1.83 | 0.56 | 2.21 | 0.95 | 2.27 |
| 3.85 | 3.33 | 2.96 | 0.90 | 1.43 | 0.31 | 1.28 | 1.76 | 1.29 | 0.25 | 1.17 | 2.05 | 0.71 | 2.77 | 0.78 | 2.86 |
| 3.95 | 3.42 | 3.03 | 0.90 | 1.94 | 0.27 | 1.83 | 1.53 | 1.63 | 0.20 | 1.14 | 2.02 | 0.77 | 2.91 | 0.74 | 3.14 |
| 4.05 | 3.42 | 3.49 | 0.87 | 1.97 | 0.24 | 2.48 | 1.63 | 2.12 | 0.18 | 1.37 | 2.01 | 0.85 | 2.45 | 0.64 | 3.19 |
| 4.15 | 3.10 | 3.60 | 0.75 | 2.21 | 0.25 | 2.73 | 1.49 | 2.26 | 0.24 | 1.28 | 1.86 | 0.93 | 2.38 | 0.54 | 2.90 |
| 4.25 | 2.86 | 3.33 | 0.75 | 2.26 | 0.28 | 2.67 | 1.34 | 2.57 | 0.23 | 1.17 | 1.87 | 0.95 | 1.87 | 0.50 | 2.56 |
| 4.35 | 2.55 | 3.00 | 0.75 | 2.21 | 0.36 | 2.60 | 1.41 | 2.43 | 0.31 | 1.19 | 1.77 | 0.95 | 1.66 | 0.46 | 2.07 |
| 4.45 | 2.13 | 2.37 | 0.75 | 2.04 | 0.51 | 2.23 | 1.27 | 2.25 | 0.37 | 0.92 | 1.66 | 0.92 | 1.36 | 0.45 | 1.64 |
| 4.55 | 1.64 | 1.95 | 0.74 | 1.78 | 0.67 | 1.91 | 1.20 | 1.84 | 0.49 | 0.95 | 1.56 | 0.99 | 1.22 | 0.43 | 1.27 |
| 4.65 | 1.09 | 1.45 | 0.62 | 1.50 | 0.81 | 1.28 | 1.16 | 1.51 | 0.67 | 0.98 | 1.40 | 0.93 | 0.82 | 0.49 | 0.93 |
| 4.75 | 0.78 | 1.05 | 0.63 | 1.12 | 0.92 | 1.14 | 1.15 | 1.23 | 0.81 | 0.98 | 1.39 | 0.94 | 0.77 | 0.56 | 0.66 |
| 4.85 | 0.59 | 0.79 | 0.65 | 0.91 | 1.06 | 0.70 | 1.02 | 0.90 | 0.97 | 0.95 | 1.20 | 0.94 | 0.71 | 0.69 | 0.56 |
| 4.95 | 0.59 | 0.67 | 0.63 | 0.73 | 1.18 | 0.57 | 0.87 | 0.71 | 1.09 | 0.82 | 1.07 | 0.94 | 0.45 | 0.74 | 0.47 |
| 5.05 | 0.41 | 0.47 | 0.66 | 0.59 | 1.17 | 0.45 | 0.90 | 0.63 | 1.16 | 0.89 | 0.99 | 0.96 | 0.44 | 0.76 | 0.40 |
| 5.15 | 0.36 | 0.49 | 0.67 | 0.51 | 1.12 | 0.43 | 0.93 | 0.47 | 1.17 | 0.90 | 0.96 | 0.95 | 0.36 | 0.87 | 0.37 |
| 5.25 | 0.31 | 0.61 | 0.65 | 0.46 | 1.07 | 0.39 | 0.85 | 0.42 | 1.12 | 0.80 | 0.86 | 0.91 | 0.33 | 0.92 | 0.35 |
| 5.35 | 0.29 | 0.65 | 0.67 | 0.49 | 0.94 | 0.38 | 0.91 | 0.41 | 1.01 | 0.83 | 0.81 | 0.97 | 0.29 | 0.90 | 0.37 |
| 5.45 | 0.33 | 0.86 | 0.66 | 0.42 | 0.86 | 0.55 | 0.78 | 0.43 | 0.89 | 0.83 | 0.80 | 0.98 | 0.22 | 0.92 | 0.40 |
| 5.55 | 0.34 | 0.80 | 0.65 | 0.56 | 0.76 | 0.64 | 0.78 | 0.50 | 0.80 | 0.87 | 0.80 | 1.04 | 0.31 | 0.90 | 0.45 |
| 5.65 | 0.27 | 0.87 | 0.74 | 0.61 | 0.79 | 0.67 | 0.64 | 0.57 | 0.73 | 0.88 | 0.72 | 1.11 | 0.33 | 0.94 | 0.52 |
| 5.75 | 0.28 | 0.75 | 0.74 | 0.64 | 0.85 | 0.68 | 0.69 | 0.61 | 0.70 | 0.89 | 0.67 | 1.18 | 0.50 | 0.96 | 0.58 |
| 5.85 | 0.38 | 0.73 | 0.76 | 0.67 | 0.92 | 0.74 | 0.69 | 0.68 | 0.72 | 0.84 | 0.68 | 1.28 | 0.54 | 1.05 | 0.67 |
| 5.95 | 0.38 | 0.60 | 0.85 | 0.67 | 1.13 | 0.70 | 0.70 | 0.72 | 0.81 | 0.97 | 0.66 | 1.34 | 0.60 | 1.09 | 0.72 |

At 500 K:

| r (Å) | Li–Li | Li–Na | Li–Cu | Li–Ga | Li–Br | Na–Na | Na–Cu | Na–Ga | Na–Br | Cu–Cu | Cu–Ga | Cu–Br | Ga–Ga | Ga–Br | Br–Br |
| --- | --- | --- | --- | --- | --- | --- | --- | --- | --- | --- | --- | --- | --- | --- | --- |
| 2.05 | 0 | 0 | 0 | 0 | 0 | 0 | 0 | 0 | 0 | 0 | 0.01 | 0.01 | 0 | 0 | 0 |
| 2.15 | 0 | 0 | 0 | 0 | 0.05 | 0 | 0 | 0 | 0 | 0.02 | 0.08 | 0.29 | 0 | 0 | 0 |
| 2.25 | 0 | 0 | 0 | 0 | 0.46 | 0 | 0 | 0 | 0 | 0.27 | 1.14 | 2.71 | 0.02 | 0.03 | 0 |
| 2.35 | 0 | 0 | 0 | 0 | 1.97 | 0 | 0 | 0 | 0 | 0.91 | 3.06 | 5.30 | 0.11 | 0.40 | 0 |
| 2.45 | 0 | 0 | 0.01 | 0 | 3.76 | 0 | 0 | 0 | 0.05 | 1.74 | 3.39 | 5.27 | 0.13 | 1.07 | 0 |
| 2.55 | 0 | 0 | 0.03 | 0 | 4.83 | 0 | 0 | 0 | 0.39 | 1.74 | 2.51 | 3.37 | 0.18 | 1.46 | 0 |
| 2.65 | 0 | 0 | 0.07 | 0 | 4.34 | 0 | 0.01 | 0 | 1.72 | 1.49 | 1.54 | 1.81 | 0.05 | 1.73 | 0 |
| 2.75 | 0.02 | 0 | 0.13 | 0 | 3.44 | 0 | 0.03 | 0 | 3.57 | 1.37 | 1.10 | 1.13 | 0.07 | 2.01 | 0 |
| 2.85 | 0.06 | 0 | 0.30 | 0 | 2.65 | 0 | 0.07 | 0 | 4.58 | 1.19 | 0.92 | 0.71 | 0.03 | 2.12 | 0 |
| 2.95 | 0.10 | 0.02 | 0.39 | 0.01 | 2.01 | 0 | 0.20 | 0.01 | 4.84 | 1.11 | 0.96 | 0.60 | 0.24 | 2.34 | 0 |
| 3.05 | 0.32 | 0.05 | 0.42 | 0.02 | 1.46 | 0.02 | 0.31 | 0.02 | 3.94 | 1.20 | 0.93 | 0.46 | 0.30 | 2.22 | 0 |
| 3.15 | 0.52 | 0.07 | 0.58 | 0.02 | 1.12 | 0.02 | 0.54 | 0.01 | 2.79 | 0.99 | 1.01 | 0.43 | 0.44 | 2.07 | 0 |
| 3.25 | 0.68 | 0.20 | 0.69 | 0.09 | 0.99 | 0.02 | 0.84 | 0.03 | 2.06 | 1.26 | 0.98 | 0.41 | 0.95 | 1.78 | 0.04 |
| 3.35 | 1.27 | 0.45 | 0.86 | 0.15 | 0.80 | 0.04 | 1.10 | 0.07 | 1.34 | 0.98 | 1.18 | 0.38 | 0.79 | 1.61 | 0.16 |
| 3.45 | 1.69 | 0.78 | 0.75 | 0.24 | 0.65 | 0.13 | 1.19 | 0.18 | 0.94 | 0.93 | 1.39 | 0.41 | 1.50 | 1.44 | 0.44 |
| 3.55 | 2.56 | 1.06 | 0.81 | 0.50 | 0.56 | 0.39 | 1.24 | 0.34 | 0.63 | 1.03 | 1.39 | 0.44 | 1.55 | 1.29 | 0.91 |
| 3.65 | 2.36 | 1.67 | 0.90 | 0.69 | 0.44 | 0.49 | 1.46 | 0.56 | 0.46 | 0.95 | 1.51 | 0.52 | 2.00 | 1.15 | 1.54 |
| 3.75 | 2.90 | 2.30 | 0.92 | 1.03 | 0.43 | 0.97 | 1.45 | 0.87 | 0.32 | 1.20 | 1.82 | 0.63 | 2.37 | 0.98 | 2.15 |
| 3.85 | 2.87 | 2.67 | 0.95 | 1.37 | 0.33 | 1.64 | 1.44 | 1.24 | 0.26 | 1.26 | 1.81 | 0.68 | 1.90 | 0.83 | 2.79 |
| 3.95 | 3.20 | 3.17 | 0.80 | 1.65 | 0.33 | 2.11 | 1.49 | 1.68 | 0.23 | 1.34 | 1.67 | 0.80 | 2.47 | 0.72 | 3.01 |
| 4.05 | 2.70 | 3.16 | 0.91 | 1.89 | 0.29 | 2.23 | 1.48 | 1.88 | 0.24 | 1.18 | 1.73 | 0.84 | 2.20 | 0.66 | 3.03 |
| 4.15 | 3.07 | 3.20 | 0.86 | 2.03 | 0.29 | 2.66 | 1.43 | 2.19 | 0.22 | 1.20 | 1.77 | 0.87 | 2.38 | 0.60 | 2.86 |
| 4.25 | 2.52 | 2.82 | 0.87 | 2.09 | 0.34 | 2.63 | 1.40 | 2.32 | 0.23 | 0.98 | 1.58 | 0.88 | 1.92 | 0.51 | 2.55 |
| 4.35 | 2.21 | 2.66 | 0.83 | 1.94 | 0.42 | 2.40 | 1.35 | 2.23 | 0.32 | 1.19 | 1.71 | 0.87 | 1.65 | 0.51 | 2.02 |
| 4.45 | 2.02 | 2.23 | 0.82 | 1.87 | 0.48 | 2.08 | 1.28 | 2.21 | 0.41 | 0.88 | 1.56 | 0.92 | 1.36 | 0.46 | 1.69 |
| 4.55 | 1.58 | 1.95 | 0.76 | 1.79 | 0.65 | 1.76 | 1.29 | 1.94 | 0.53 | 1.13 | 1.44 | 0.95 | 1.07 | 0.52 | 1.32 |
| 4.65 | 1.36 | 1.41 | 0.76 | 1.41 | 0.78 | 1.45 | 1.15 | 1.54 | 0.66 | 0.96 | 1.33 | 0.93 | 0.88 | 0.52 | 1.02 |
| 4.75 | 0.97 | 1.11 | 0.70 | 1.21 | 0.92 | 1.13 | 1.04 | 1.26 | 0.83 | 0.92 | 1.36 | 0.94 | 0.78 | 0.55 | 0.76 |
| 4.85 | 0.93 | 0.89 | 0.79 | 1.07 | 1.03 | 0.74 | 1.05 | 1.04 | 0.92 | 0.97 | 1.21 | 0.95 | 0.52 | 0.60 | 0.60 |
| 4.95 | 0.68 | 0.67 | 0.67 | 0.91 | 1.07 | 0.66 | 0.98 | 0.80 | 1.03 | 0.92 | 1.18 | 0.94 | 0.52 | 0.67 | 0.49 |
| 5.05 | 0.66 | 0.64 | 0.67 | 0.75 | 1.16 | 0.58 | 1.03 | 0.61 | 1.12 | 0.78 | 1.05 | 0.98 | 0.50 | 0.74 | 0.42 |
| 5.15 | 0.49 | 0.63 | 0.70 | 0.63 | 1.05 | 0.49 | 0.99 | 0.52 | 1.13 | 0.92 | 0.99 | 0.92 | 0.39 | 0.82 | 0.39 |
| 5.25 | 0.47 | 0.67 | 0.62 | 0.50 | 1.09 | 0.43 | 1.00 | 0.47 | 1.12 | 0.81 | 0.96 | 0.99 | 0.39 | 0.87 | 0.37 |
| 5.35 | 0.42 | 0.71 | 0.65 | 0.55 | 0.97 | 0.41 | 0.91 | 0.44 | 1.03 | 0.79 | 0.96 | 0.97 | 0.36 | 0.88 | 0.37 |
| 5.45 | 0.35 | 0.71 | 0.69 | 0.60 | 0.91 | 0.51 | 0.82 | 0.50 | 0.91 | 0.80 | 0.91 | 1.04 | 0.39 | 0.90 | 0.39 |
| 5.55 | 0.36 | 0.85 | 0.67 | 0.59 | 0.85 | 0.53 | 0.84 | 0.56 | 0.82 | 0.77 | 0.87 | 1.10 | 0.40 | 0.92 | 0.46 |
| 5.65 | 0.35 | 0.76 | 0.75 | 0.69 | 0.85 | 0.65 | 0.75 | 0.57 | 0.76 | 0.86 | 0.83 | 1.16 | 0.45 | 0.96 | 0.53 |
| 5.75 | 0.37 | 0.80 | 0.73 | 0.66 | 0.87 | 0.66 | 0.67 | 0.67 | 0.71 | 0.81 | 0.81 | 1.19 | 0.47 | 1.02 | 0.58 |
| 5.85 | 0.38 | 0.70 | 0.76 | 0.62 | 0.98 | 0.77 | 0.70 | 0.73 | 0.74 | 0.84 | 0.78 | 1.24 | 0.59 | 1.08 | 0.66 |
| 5.95 | 0.41 | 0.65 | 0.85 | 0.69 | 1.08 | 0.73 | 0.70 | 0.84 | 0.81 | 0.94 | 0.71 | 1.25 | 0.52 | 1.21 | 0.73 |

At 575 K:

| r (Å) | Li–Li | Li–Na | Li–Cu | Li–Ga | Li–Br | Na–Na | Na–Cu | Na–Ga | Na–Br | Cu–Cu | Cu–Ga | Cu–Br | Ga–Ga | Ga–Br | Br–Br |
| --- | --- | --- | --- | --- | --- | --- | --- | --- | --- | --- | --- | --- | --- | --- | --- |
| 2.05 | 0 | 0 | 0 | 0 | 0 | 0 | 0 | 0 | 0 | 0 | 0 | 0.02 | 0 | 0 | 0 |
| 2.15 | 0 | 0 | 0 | 0 | 0.12 | 0 | 0 | 0 | 0 | 0 | 0.05 | 0.49 | 0 | 0 | 0 |
| 2.25 | 0 | 0 | 0.01 | 0 | 0.66 | 0 | 0 | 0 | 0 | 0.17 | 0.56 | 2.82 | 0 | 0.02 | 0 |
| 2.35 | 0 | 0 | 0 | 0 | 2.35 | 0 | 0 | 0 | 0 | 0.62 | 1.47 | 5.71 | 0.02 | 0.21 | 0 |
| 2.45 | 0 | 0 | 0.03 | 0 | 3.82 | 0 | 0 | 0 | 0.07 | 1.04 | 1.54 | 5.29 | 0.17 | 0.56 | 0 |
| 2.55 | 0.02 | 0 | 0.07 | 0 | 4.53 | 0 | 0.02 | 0 | 0.57 | 1.15 | 1.33 | 3.63 | 0.14 | 1.13 | 0 |
| 2.65 | 0.02 | 0 | 0.20 | 0 | 3.98 | 0 | 0.02 | 0 | 1.77 | 1.04 | 0.86 | 2.09 | 0.08 | 1.52 | 0 |
| 2.75 | 0.03 | 0.01 | 0.25 | 0.01 | 3.32 | 0 | 0.11 | 0 | 3.45 | 1.20 | 0.76 | 1.24 | 0.10 | 2.03 | 0 |
| 2.85 | 0.10 | 0.01 | 0.36 | 0 | 2.49 | 0 | 0.15 | 0 | 4.52 | 1.10 | 0.87 | 0.82 | 0.18 | 2.30 | 0 |
| 2.95 | 0.29 | 0.02 | 0.36 | 0.02 | 1.93 | 0 | 0.32 | 0 | 4.39 | 1.13 | 0.78 | 0.60 | 0.42 | 2.40 | 0 |
| 3.05 | 0.51 | 0.07 | 0.54 | 0.04 | 1.55 | 0 | 0.43 | 0.01 | 3.64 | 1.02 | 0.85 | 0.48 | 0.66 | 2.24 | 0 |
| 3.15 | 0.70 | 0.21 | 0.65 | 0.09 | 1.16 | 0.02 | 0.64 | 0.01 | 2.98 | 0.85 | 0.86 | 0.39 | 0.67 | 2.19 | 0.01 |
| 3.25 | 0.99 | 0.31 | 0.70 | 0.11 | 0.95 | 0.02 | 0.88 | 0.05 | 1.97 | 1.04 | 1.05 | 0.41 | 1.05 | 2.03 | 0.05 |
| 3.35 | 1.58 | 0.55 | 0.83 | 0.17 | 0.84 | 0.10 | 1.09 | 0.08 | 1.43 | 1.01 | 1.31 | 0.42 | 1.52 | 1.81 | 0.16 |
| 3.45 | 1.58 | 0.85 | 0.89 | 0.36 | 0.67 | 0.19 | 1.30 | 0.18 | 1.10 | 1.24 | 1.36 | 0.41 | 1.39 | 1.53 | 0.44 |
| 3.55 | 2.06 | 1.10 | 0.92 | 0.49 | 0.62 | 0.43 | 1.49 | 0.32 | 0.76 | 0.97 | 1.60 | 0.44 | 1.86 | 1.32 | 0.86 |
| 3.65 | 2.55 | 1.68 | 0.96 | 0.75 | 0.50 | 0.73 | 1.59 | 0.52 | 0.51 | 1.18 | 1.43 | 0.52 | 2.12 | 1.15 | 1.50 |
| 3.75 | 2.45 | 1.98 | 0.96 | 0.91 | 0.44 | 1.07 | 1.50 | 0.84 | 0.47 | 1.14 | 1.58 | 0.55 | 2.07 | 1.02 | 2.09 |
| 3.85 | 2.94 | 2.47 | 0.94 | 1.35 | 0.38 | 1.57 | 1.57 | 0.98 | 0.36 | 1.25 | 1.86 | 0.67 | 2.19 | 0.88 | 2.55 |
| 3.95 | 2.93 | 2.60 | 1.01 | 1.48 | 0.39 | 1.94 | 1.63 | 1.45 | 0.29 | 1.22 | 1.71 | 0.67 | 2.29 | 0.75 | 2.86 |
| 4.05 | 2.84 | 2.93 | 0.93 | 1.72 | 0.34 | 2.38 | 1.46 | 1.75 | 0.30 | 1.41 | 1.66 | 0.68 | 2.28 | 0.66 | 2.95 |
| 4.15 | 2.74 | 3.04 | 0.96 | 1.91 | 0.35 | 2.39 | 1.58 | 2.03 | 0.26 | 1.22 | 1.66 | 0.78 | 2.11 | 0.59 | 2.79 |
| 4.25 | 2.61 | 2.86 | 0.99 | 1.90 | 0.41 | 2.45 | 1.49 | 2.03 | 0.28 | 1.38 | 1.58 | 0.81 | 1.81 | 0.50 | 2.54 |
| 4.35 | 1.97 | 2.46 | 0.90 | 1.80 | 0.45 | 2.30 | 1.41 | 2.09 | 0.33 | 0.95 | 1.69 | 0.82 | 1.69 | 0.51 | 2.18 |
| 4.45 | 1.98 | 2.19 | 0.82 | 1.85 | 0.54 | 1.93 | 1.32 | 2.10 | 0.42 | 1.05 | 1.45 | 0.81 | 1.37 | 0.50 | 1.83 |
| 4.55 | 1.36 | 1.88 | 0.76 | 1.60 | 0.63 | 1.92 | 1.36 | 1.87 | 0.49 | 1.11 | 1.33 | 0.89 | 1.24 | 0.46 | 1.42 |
| 4.65 | 1.46 | 1.69 | 0.75 | 1.54 | 0.74 | 1.36 | 1.27 | 1.57 | 0.63 | 0.95 | 1.36 | 0.87 | 0.83 | 0.49 | 1.08 |
| 4.75 | 1.19 | 1.37 | 0.73 | 1.15 | 0.84 | 1.07 | 1.26 | 1.32 | 0.71 | 0.99 | 1.39 | 0.90 | 0.82 | 0.54 | 0.83 |
| 4.85 | 1.00 | 1.03 | 0.79 | 1.10 | 0.94 | 0.90 | 1.11 | 1.10 | 0.84 | 0.89 | 1.30 | 0.91 | 0.67 | 0.61 | 0.68 |
| 4.95 | 0.81 | 0.79 | 0.72 | 0.96 | 1.01 | 0.83 | 1.11 | 0.97 | 0.92 | 0.89 | 1.17 | 0.93 | 0.51 | 0.65 | 0.54 |
| 5.05 | 0.71 | 0.82 | 0.72 | 0.85 | 1.03 | 0.53 | 1.00 | 0.83 | 0.98 | 0.81 | 1.15 | 0.95 | 0.41 | 0.72 | 0.46 |
| 5.15 | 0.71 | 0.77 | 0.65 | 0.73 | 1.04 | 0.48 | 1.01 | 0.61 | 1.09 | 0.75 | 0.99 | 1.02 | 0.39 | 0.78 | 0.41 |
| 5.25 | 0.59 | 0.74 | 0.67 | 0.72 | 1.03 | 0.49 | 1.06 | 0.58 | 1.08 | 0.79 | 1.00 | 1.04 | 0.38 | 0.83 | 0.39 |
| 5.35 | 0.55 | 0.80 | 0.61 | 0.73 | 1.00 | 0.46 | 0.88 | 0.62 | 1.03 | 0.77 | 1.01 | 1.00 | 0.35 | 0.85 | 0.39 |
| 5.45 | 0.38 | 0.75 | 0.71 | 0.68 | 0.96 | 0.59 | 0.90 | 0.53 | 0.93 | 0.83 | 0.92 | 1.09 | 0.40 | 0.96 | 0.40 |
| 5.55 | 0.40 | 0.78 | 0.64 | 0.65 | 0.97 | 0.56 | 0.81 | 0.61 | 0.88 | 0.81 | 0.88 | 1.14 | 0.39 | 0.93 | 0.45 |
| 5.65 | 0.43 | 0.81 | 0.70 | 0.65 | 0.92 | 0.62 | 0.80 | 0.62 | 0.82 | 0.79 | 0.89 | 1.16 | 0.56 | 0.96 | 0.52 |
| 5.75 | 0.40 | 0.76 | 0.66 | 0.66 | 0.97 | 0.71 | 0.66 | 0.75 | 0.80 | 0.84 | 0.85 | 1.24 | 0.54 | 1.03 | 0.59 |
| 5.85 | 0.44 | 0.68 | 0.71 | 0.69 | 1.03 | 0.72 | 0.62 | 0.72 | 0.80 | 0.86 | 0.80 | 1.28 | 0.69 | 1.07 | 0.64 |
| 5.95 | 0.44 | 0.72 | 0.77 | 0.69 | 1.11 | 0.66 | 0.71 | 0.78 | 0.88 | 0.92 | 0.83 | 1.29 | 0.64 | 1.13 | 0.70 |

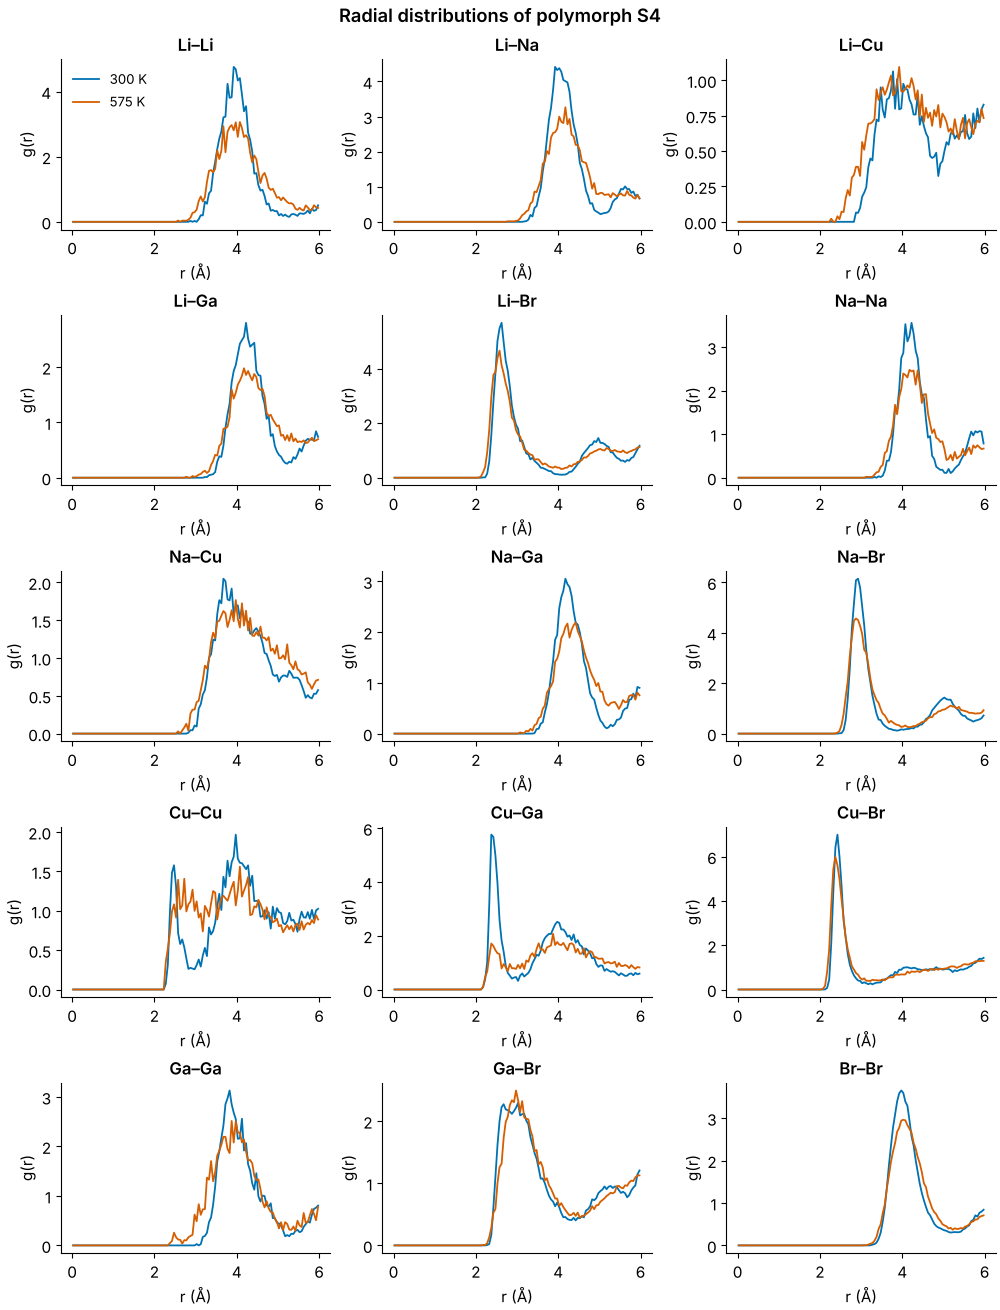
The radial distribution of each pair of elements in polymorph S4, at 300 and 575 K.

The number of neighbours is the integral of 4πr²ρ g(r) out to the minimum after the first peak, on the finer steps. A peak under 0.8 doesn't count, and a pair is left out unless g(r), smoothed, then falls to under 1 and under 0.6 of the peak within the range gathered.

| T (K) | Pair | Peak (Å) | Height | Minimum (Å) | Of the second round the first | Of the first round the second |
| --- | --- | --- | --- | --- | --- | --- |
| 300 | Li–Li | 3.93 | 4.8 | 5.25 | 3.69 | 3.69 |
| 375 | Li–Li | 3.93 | 4.4 | 5.40 | 3.73 | 3.73 |
| 450 | Li–Li | 3.98 | 3.6 | 5.70 | 3.82 | 3.82 |
| 500 | Li–Li | 3.98 | 3.4 | 5.60 | 3.73 | 3.73 |
| 575 | Li–Li | 3.98 | 3.1 | 5.55 | 3.71 | 3.71 |
| 300 | Li–Na | 3.93 | 4.4 | 5.10 | 3.97 | 3.48 |
| 375 | Li–Na | 4.03 | 4.1 | 5.15 | 3.97 | 3.47 |
| 450 | Li–Na | 4.23 | 3.7 | 5.15 | 3.84 | 3.36 |
| 500 | Li–Na | 4.17 | 3.3 | 5.15 | 3.71 | 3.25 |
| 300 | Li–Cu | 3.78 | 1.1 | 4.90 | 1.38 | 1.21 |
| 300 | Li–Ga | 4.23 | 2.8 | 5.25 | 2.56 | 2.56 |
| 375 | Li–Ga | 4.08 | 2.6 | 5.30 | 2.59 | 2.59 |
| 450 | Li–Ga | 4.23 | 2.4 | 5.45 | 2.61 | 2.61 |
| 500 | Li–Ga | 4.08 | 2.1 | 5.30 | 2.50 | 2.50 |
| 575 | Li–Ga | 4.17 | 2.0 | 5.70 | 2.89 | 2.89 |
| 300 | Li–Br | 2.62 | 5.7 | 4.10 | 6.00 | 1.40 |
| 375 | Li–Br | 2.58 | 5.2 | 4.10 | 5.99 | 1.40 |
| 450 | Li–Br | 2.58 | 5.0 | 4.10 | 5.96 | 1.39 |
| 500 | Li–Br | 2.58 | 5.0 | 4.10 | 5.91 | 1.38 |
| 575 | Li–Br | 2.58 | 4.7 | 4.10 | 5.85 | 1.37 |
| 300 | Na–Na | 4.23 | 3.6 | 5.10 | 2.76 | 2.76 |
| 375 | Na–Na | 4.23 | 3.2 | 5.10 | 2.75 | 2.75 |
| 450 | Na–Na | 4.12 | 2.9 | 5.30 | 2.94 | 2.94 |
| 500 | Na–Na | 4.28 | 2.8 | 5.35 | 3.00 | 3.00 |
| 575 | Na–Na | 4.17 | 2.5 | 5.15 | 2.79 | 2.79 |
| 300 | Na–Cu | 3.68 | 2.0 | 5.80 | 3.76 | 3.76 |
| 450 | Na–Cu | 3.83 | 1.9 | 5.70 | 3.61 | 3.61 |
| 500 | Na–Cu | 4.03 | 1.6 | 5.80 | 3.79 | 3.79 |
| 575 | Na–Cu | 3.98 | 1.8 | 5.85 | 4.02 | 4.02 |
| 300 | Na–Ga | 4.17 | 3.1 | 5.25 | 2.47 | 2.83 |
| 375 | Na–Ga | 4.23 | 2.7 | 5.30 | 2.47 | 2.82 |
| 450 | Na–Ga | 4.23 | 2.7 | 5.40 | 2.62 | 2.99 |
| 500 | Na–Ga | 4.23 | 2.4 | 5.35 | 2.57 | 2.93 |
| 575 | Na–Ga | 4.42 | 2.2 | 5.50 | 2.63 | 3.01 |
| 300 | Na–Br | 2.93 | 6.1 | 3.90 | 6.20 | 1.65 |
| 375 | Na–Br | 2.93 | 5.6 | 4.00 | 6.26 | 1.67 |
| 450 | Na–Br | 2.93 | 5.2 | 4.05 | 6.27 | 1.67 |
| 500 | Na–Br | 2.93 | 4.9 | 4.20 | 6.36 | 1.70 |
| 575 | Na–Br | 2.88 | 4.6 | 4.20 | 6.38 | 1.70 |
| 300 | Cu–Cu | 2.48 | 1.6 | 2.95 | 0.20 | 0.20 |
| 375 | Cu–Cu | 2.53 | 2.0 | 3.10 | 0.35 | 0.35 |
| 500 | Cu–Cu | 2.48 | 1.9 | 3.45 | 0.76 | 0.76 |
| 300 | Cu–Ga | 2.38 | 5.8 | 3.00 | 0.61 | 0.70 |
| 375 | Cu–Ga | 2.43 | 4.6 | 3.00 | 0.60 | 0.68 |
| 450 | Cu–Ga | 2.43 | 4.5 | 2.95 | 0.53 | 0.60 |
| 500 | Cu–Ga | 2.43 | 3.5 | 2.95 | 0.50 | 0.57 |
| 575 | Cu–Ga | 2.38 | 1.7 | 3.00 | 0.30 | 0.34 |
| 300 | Cu–Br | 2.43 | 7.0 | 3.25 | 3.39 | 0.90 |
| 375 | Cu–Br | 2.43 | 6.3 | 3.30 | 3.44 | 0.92 |
| 450 | Cu–Br | 2.38 | 6.0 | 3.30 | 3.38 | 0.90 |
| 500 | Cu–Br | 2.43 | 5.9 | 3.40 | 3.50 | 0.93 |
| 575 | Cu–Br | 2.38 | 6.0 | 3.25 | 3.50 | 0.93 |
| 300 | Ga–Ga | 3.83 | 3.1 | 5.30 | 2.71 | 2.71 |
| 375 | Ga–Ga | 3.78 | 2.8 | 5.35 | 2.70 | 2.70 |
| 450 | Ga–Ga | 3.83 | 3.0 | 5.45 | 2.77 | 2.77 |
| 500 | Ga–Ga | 3.98 | 2.6 | 5.25 | 2.65 | 2.65 |
| 575 | Ga–Ga | 3.88 | 2.5 | 5.35 | 2.76 | 2.76 |
| 300 | Ga–Br | 2.68 | 2.3 | 4.35 | 6.78 | 1.58 |
| 375 | Ga–Br | 3.03 | 2.3 | 4.40 | 6.85 | 1.60 |
| 450 | Ga–Br | 2.98 | 2.3 | 4.55 | 7.15 | 1.67 |
| 500 | Ga–Br | 2.93 | 2.4 | 4.50 | 7.05 | 1.64 |
| 575 | Ga–Br | 2.98 | 2.5 | 4.55 | 7.13 | 1.66 |
| 300 | Br–Br | 3.98 | 3.7 | 5.25 | 11.93 | 11.93 |
| 375 | Br–Br | 3.98 | 3.5 | 5.30 | 11.99 | 11.99 |
| 450 | Br–Br | 3.98 | 3.2 | 5.30 | 11.87 | 11.87 |
| 500 | Br–Br | 4.03 | 3.1 | 5.35 | 11.97 | 11.97 |
| 575 | Br–Br | 4.03 | 3.0 | 5.35 | 11.89 | 11.89 |

### Vibrational spectra

Each element's spectrum is the power of the Fourier transform of its velocities, in overlapping windows of 4 ps, with the frequencies corrected for the time step. For comparison the 1440 harmonic modes of the same box were found at 0 K by finite displacements, up to 11.1 THz, and none is imaginary beyond 0.3i THz. The difference between the two is from expansion and anharmonic motion.

The spectrum of Li in 1/THz, smoothed by a Gaussian of σ = 0.15 THz, up to 12.6 THz and without the empty rows:

| THz | Harmonic | 300 K | 375 K | 450 K | 500 K | 575 K |
| --- | --- | --- | --- | --- | --- | --- |
| 0.12 | 0.004 | 0.001 | 0.002 | 0.003 | 0.004 | 0.005 |
| 0.38 | 0.011 | 0.005 | 0.005 | 0.007 | 0.009 | 0.010 |
| 0.62 | 0.013 | 0.010 | 0.011 | 0.013 | 0.016 | 0.017 |
| 0.88 | 0.018 | 0.016 | 0.017 | 0.020 | 0.022 | 0.023 |
| 1.12 | 0.023 | 0.022 | 0.025 | 0.027 | 0.029 | 0.029 |
| 1.38 | 0.028 | 0.027 | 0.032 | 0.034 | 0.034 | 0.034 |
| 1.62 | 0.034 | 0.032 | 0.036 | 0.039 | 0.038 | 0.039 |
| 1.88 | 0.038 | 0.036 | 0.039 | 0.042 | 0.042 | 0.043 |
| 2.12 | 0.037 | 0.039 | 0.042 | 0.044 | 0.044 | 0.045 |
| 2.38 | 0.034 | 0.040 | 0.044 | 0.047 | 0.047 | 0.049 |
| 2.62 | 0.034 | 0.043 | 0.047 | 0.051 | 0.050 | 0.054 |
| 2.88 | 0.036 | 0.048 | 0.053 | 0.056 | 0.055 | 0.059 |
| 3.12 | 0.046 | 0.054 | 0.061 | 0.062 | 0.060 | 0.063 |
| 3.38 | 0.054 | 0.059 | 0.067 | 0.069 | 0.065 | 0.067 |
| 3.62 | 0.057 | 0.069 | 0.073 | 0.076 | 0.069 | 0.073 |
| 3.88 | 0.059 | 0.081 | 0.078 | 0.084 | 0.074 | 0.080 |
| 4.12 | 0.067 | 0.091 | 0.086 | 0.092 | 0.083 | 0.086 |
| 4.38 | 0.096 | 0.096 | 0.099 | 0.100 | 0.093 | 0.092 |
| 4.62 | 0.114 | 0.105 | 0.109 | 0.108 | 0.101 | 0.101 |
| 4.88 | 0.085 | 0.117 | 0.116 | 0.116 | 0.109 | 0.107 |
| 5.12 | 0.108 | 0.124 | 0.122 | 0.121 | 0.115 | 0.111 |
| 5.38 | 0.191 | 0.132 | 0.128 | 0.126 | 0.122 | 0.118 |
| 5.62 | 0.202 | 0.142 | 0.133 | 0.137 | 0.131 | 0.123 |
| 5.88 | 0.151 | 0.149 | 0.137 | 0.144 | 0.137 | 0.128 |
| 6.12 | 0.144 | 0.157 | 0.146 | 0.143 | 0.143 | 0.136 |
| 6.38 | 0.144 | 0.163 | 0.158 | 0.145 | 0.149 | 0.140 |
| 6.62 | 0.134 | 0.164 | 0.162 | 0.150 | 0.148 | 0.141 |
| 6.88 | 0.182 | 0.162 | 0.159 | 0.151 | 0.145 | 0.142 |
| 7.12 | 0.217 | 0.160 | 0.157 | 0.151 | 0.141 | 0.140 |
| 7.38 | 0.218 | 0.158 | 0.154 | 0.145 | 0.137 | 0.139 |
| 7.62 | 0.206 | 0.149 | 0.148 | 0.139 | 0.137 | 0.138 |
| 7.88 | 0.149 | 0.143 | 0.140 | 0.132 | 0.131 | 0.133 |
| 8.12 | 0.146 | 0.137 | 0.133 | 0.122 | 0.122 | 0.124 |
| 8.38 | 0.142 | 0.125 | 0.125 | 0.113 | 0.117 | 0.115 |
| 8.62 | 0.136 | 0.115 | 0.111 | 0.108 | 0.116 | 0.108 |
| 8.88 | 0.244 | 0.104 | 0.099 | 0.100 | 0.111 | 0.098 |
| 9.12 | 0.157 | 0.092 | 0.091 | 0.088 | 0.099 | 0.091 |
| 9.38 | 0.037 | 0.083 | 0.083 | 0.081 | 0.087 | 0.086 |
| 9.62 | 0.015 | 0.075 | 0.072 | 0.077 | 0.079 | 0.079 |
| 9.88 | 0.005 | 0.066 | 0.063 | 0.068 | 0.072 | 0.070 |
| 10.12 | 0.000 | 0.058 | 0.056 | 0.059 | 0.062 | 0.061 |
| 10.38 | 0.000 | 0.051 | 0.049 | 0.053 | 0.055 | 0.054 |
| 10.62 | 0.002 | 0.044 | 0.043 | 0.045 | 0.050 | 0.049 |
| 10.88 | 0.057 | 0.038 | 0.036 | 0.038 | 0.042 | 0.044 |
| 11.12 | 0.109 | 0.031 | 0.031 | 0.031 | 0.035 | 0.037 |
| 11.38 | 0.015 | 0.024 | 0.027 | 0.027 | 0.031 | 0.033 |
| 11.62 | 0.000 | 0.021 | 0.022 | 0.024 | 0.026 | 0.029 |
| 11.88 | 0.000 | 0.018 | 0.019 | 0.021 | 0.022 | 0.024 |
| 12.12 | 0.000 | 0.015 | 0.016 | 0.018 | 0.019 | 0.021 |
| 12.38 | 0.000 | 0.012 | 0.014 | 0.016 | 0.017 | 0.019 |
| 12.62 | 0.000 | 0.011 | 0.012 | 0.014 | 0.015 | 0.017 |

The spectrum of Na in 1/THz, smoothed by a Gaussian of σ = 0.15 THz, up to 12.6 THz and without the empty rows:

| THz | Harmonic | 300 K | 375 K | 450 K | 500 K | 575 K |
| --- | --- | --- | --- | --- | --- | --- |
| 0.12 | 0.003 | 0.003 | 0.004 | 0.006 | 0.008 | 0.011 |
| 0.38 | 0.006 | 0.010 | 0.012 | 0.017 | 0.021 | 0.025 |
| 0.62 | 0.015 | 0.024 | 0.027 | 0.034 | 0.039 | 0.044 |
| 0.88 | 0.028 | 0.042 | 0.045 | 0.055 | 0.060 | 0.064 |
| 1.12 | 0.047 | 0.062 | 0.066 | 0.077 | 0.081 | 0.086 |
| 1.38 | 0.072 | 0.084 | 0.089 | 0.096 | 0.101 | 0.106 |
| 1.62 | 0.098 | 0.104 | 0.108 | 0.112 | 0.116 | 0.122 |
| 1.88 | 0.097 | 0.114 | 0.115 | 0.122 | 0.125 | 0.131 |
| 2.12 | 0.092 | 0.118 | 0.119 | 0.124 | 0.129 | 0.137 |
| 2.38 | 0.087 | 0.118 | 0.123 | 0.130 | 0.136 | 0.148 |
| 2.62 | 0.077 | 0.125 | 0.130 | 0.149 | 0.146 | 0.159 |
| 2.88 | 0.088 | 0.142 | 0.151 | 0.174 | 0.160 | 0.173 |
| 3.12 | 0.146 | 0.169 | 0.181 | 0.193 | 0.179 | 0.191 |
| 3.38 | 0.214 | 0.203 | 0.212 | 0.210 | 0.205 | 0.208 |
| 3.62 | 0.245 | 0.236 | 0.245 | 0.230 | 0.231 | 0.226 |
| 3.88 | 0.276 | 0.264 | 0.266 | 0.251 | 0.245 | 0.242 |
| 4.12 | 0.290 | 0.277 | 0.276 | 0.264 | 0.251 | 0.241 |
| 4.38 | 0.310 | 0.274 | 0.274 | 0.258 | 0.251 | 0.233 |
| 4.62 | 0.277 | 0.266 | 0.256 | 0.237 | 0.239 | 0.220 |
| 4.88 | 0.184 | 0.256 | 0.233 | 0.215 | 0.218 | 0.199 |
| 5.12 | 0.216 | 0.227 | 0.208 | 0.189 | 0.191 | 0.171 |
| 5.38 | 0.219 | 0.184 | 0.172 | 0.162 | 0.162 | 0.146 |
| 5.62 | 0.241 | 0.150 | 0.137 | 0.131 | 0.133 | 0.127 |
| 5.88 | 0.239 | 0.120 | 0.107 | 0.105 | 0.108 | 0.105 |
| 6.12 | 0.149 | 0.093 | 0.084 | 0.088 | 0.085 | 0.086 |
| 6.38 | 0.062 | 0.071 | 0.069 | 0.072 | 0.067 | 0.070 |
| 6.62 | 0.081 | 0.054 | 0.057 | 0.056 | 0.055 | 0.057 |
| 6.88 | 0.055 | 0.043 | 0.046 | 0.044 | 0.045 | 0.046 |
| 7.12 | 0.029 | 0.034 | 0.035 | 0.036 | 0.037 | 0.037 |
| 7.38 | 0.018 | 0.027 | 0.028 | 0.029 | 0.030 | 0.031 |
| 7.62 | 0.011 | 0.021 | 0.024 | 0.024 | 0.025 | 0.026 |
| 7.88 | 0.008 | 0.016 | 0.019 | 0.019 | 0.020 | 0.021 |
| 8.12 | 0.006 | 0.013 | 0.015 | 0.015 | 0.016 | 0.017 |
| 8.38 | 0.003 | 0.010 | 0.012 | 0.012 | 0.013 | 0.015 |
| 8.62 | 0.002 | 0.008 | 0.009 | 0.010 | 0.011 | 0.012 |
| 8.88 | 0.004 | 0.006 | 0.007 | 0.008 | 0.009 | 0.010 |
| 9.12 | 0.003 | 0.005 | 0.006 | 0.006 | 0.007 | 0.008 |
| 9.38 | 0.001 | 0.004 | 0.005 | 0.005 | 0.006 | 0.006 |
| 9.62 | 0.000 | 0.003 | 0.004 | 0.004 | 0.005 | 0.005 |
| 9.88 | 0.000 | 0.002 | 0.003 | 0.004 | 0.004 | 0.004 |
| 10.12 | 0.000 | 0.002 | 0.002 | 0.003 | 0.003 | 0.004 |
| 10.38 | 0.000 | 0.001 | 0.002 | 0.002 | 0.003 | 0.003 |
| 10.62 | 0.000 | 0.001 | 0.002 | 0.002 | 0.002 | 0.003 |
| 10.88 | 0.000 | 0.001 | 0.001 | 0.002 | 0.002 | 0.002 |
| 11.12 | 0.001 | 0.001 | 0.001 | 0.001 | 0.002 | 0.002 |
| 11.38 | 0.000 | 0.001 | 0.001 | 0.001 | 0.001 | 0.002 |
| 11.62 | 0.000 | 0.001 | 0.001 | 0.001 | 0.001 | 0.001 |
| 11.88 | 0.000 | 0.000 | 0.001 | 0.001 | 0.001 | 0.001 |
| 12.12 | 0.000 | 0.000 | 0.001 | 0.001 | 0.001 | 0.001 |
| 12.38 | 0.000 | 0.000 | 0.000 | 0.001 | 0.001 | 0.001 |
| 12.62 | 0.000 | 0.000 | 0.000 | 0.000 | 0.001 | 0.001 |

The spectrum of Cu in 1/THz, smoothed by a Gaussian of σ = 0.15 THz, up to 12.6 THz and without the empty rows:

| THz | Harmonic | 300 K | 375 K | 450 K | 500 K | 575 K |
| --- | --- | --- | --- | --- | --- | --- |
| 0.12 | 0.008 | 0.062 | 0.073 | 0.106 | 0.117 | 0.141 |
| 0.38 | 0.026 | 0.136 | 0.157 | 0.187 | 0.212 | 0.232 |
| 0.62 | 0.120 | 0.250 | 0.272 | 0.287 | 0.318 | 0.325 |
| 0.88 | 0.283 | 0.352 | 0.363 | 0.361 | 0.368 | 0.386 |
| 1.12 | 0.419 | 0.384 | 0.383 | 0.373 | 0.359 | 0.384 |
| 1.38 | 0.388 | 0.343 | 0.336 | 0.328 | 0.315 | 0.323 |
| 1.62 | 0.320 | 0.268 | 0.268 | 0.263 | 0.254 | 0.247 |
| 1.88 | 0.233 | 0.205 | 0.205 | 0.199 | 0.191 | 0.182 |
| 2.12 | 0.180 | 0.160 | 0.155 | 0.149 | 0.141 | 0.136 |
| 2.38 | 0.146 | 0.125 | 0.120 | 0.117 | 0.112 | 0.106 |
| 2.62 | 0.108 | 0.105 | 0.099 | 0.095 | 0.094 | 0.090 |
| 2.88 | 0.096 | 0.094 | 0.086 | 0.081 | 0.081 | 0.078 |
| 3.12 | 0.107 | 0.085 | 0.082 | 0.076 | 0.074 | 0.068 |
| 3.38 | 0.097 | 0.083 | 0.082 | 0.076 | 0.071 | 0.063 |
| 3.62 | 0.086 | 0.084 | 0.081 | 0.077 | 0.071 | 0.063 |
| 3.88 | 0.090 | 0.085 | 0.081 | 0.078 | 0.073 | 0.064 |
| 4.12 | 0.094 | 0.089 | 0.084 | 0.079 | 0.073 | 0.066 |
| 4.38 | 0.083 | 0.094 | 0.085 | 0.080 | 0.073 | 0.068 |
| 4.62 | 0.078 | 0.100 | 0.088 | 0.081 | 0.074 | 0.070 |
| 4.88 | 0.093 | 0.104 | 0.092 | 0.081 | 0.076 | 0.072 |
| 5.12 | 0.137 | 0.102 | 0.093 | 0.082 | 0.077 | 0.072 |
| 5.38 | 0.165 | 0.094 | 0.088 | 0.082 | 0.076 | 0.070 |
| 5.62 | 0.143 | 0.086 | 0.081 | 0.080 | 0.074 | 0.068 |
| 5.88 | 0.139 | 0.079 | 0.076 | 0.075 | 0.070 | 0.068 |
| 6.12 | 0.071 | 0.070 | 0.069 | 0.069 | 0.066 | 0.065 |
| 6.38 | 0.046 | 0.061 | 0.060 | 0.062 | 0.061 | 0.060 |
| 6.62 | 0.080 | 0.054 | 0.055 | 0.055 | 0.054 | 0.054 |
| 6.88 | 0.082 | 0.046 | 0.049 | 0.046 | 0.047 | 0.046 |
| 7.12 | 0.040 | 0.037 | 0.040 | 0.039 | 0.043 | 0.039 |
| 7.38 | 0.029 | 0.029 | 0.031 | 0.033 | 0.038 | 0.035 |
| 7.62 | 0.005 | 0.022 | 0.025 | 0.028 | 0.032 | 0.032 |
| 7.88 | 0.001 | 0.017 | 0.020 | 0.023 | 0.028 | 0.028 |
| 8.12 | 0.000 | 0.013 | 0.017 | 0.018 | 0.024 | 0.022 |
| 8.38 | 0.000 | 0.011 | 0.013 | 0.015 | 0.020 | 0.019 |
| 8.62 | 0.000 | 0.008 | 0.010 | 0.012 | 0.016 | 0.016 |
| 8.88 | 0.001 | 0.006 | 0.008 | 0.010 | 0.012 | 0.013 |
| 9.12 | 0.000 | 0.005 | 0.006 | 0.008 | 0.010 | 0.011 |
| 9.38 | 0.000 | 0.004 | 0.005 | 0.006 | 0.008 | 0.008 |
| 9.62 | 0.000 | 0.004 | 0.004 | 0.005 | 0.006 | 0.006 |
| 9.88 | 0.000 | 0.003 | 0.004 | 0.004 | 0.005 | 0.005 |
| 10.12 | 0.000 | 0.003 | 0.003 | 0.004 | 0.004 | 0.004 |
| 10.38 | 0.000 | 0.002 | 0.003 | 0.003 | 0.004 | 0.004 |
| 10.62 | 0.000 | 0.002 | 0.002 | 0.003 | 0.003 | 0.003 |
| 10.88 | 0.000 | 0.002 | 0.002 | 0.002 | 0.003 | 0.003 |
| 11.12 | 0.000 | 0.001 | 0.002 | 0.002 | 0.002 | 0.003 |
| 11.38 | 0.000 | 0.001 | 0.001 | 0.002 | 0.002 | 0.002 |
| 11.62 | 0.000 | 0.001 | 0.001 | 0.001 | 0.002 | 0.002 |
| 11.88 | 0.000 | 0.001 | 0.001 | 0.001 | 0.001 | 0.002 |
| 12.12 | 0.000 | 0.001 | 0.001 | 0.001 | 0.001 | 0.001 |
| 12.38 | 0.000 | 0.001 | 0.001 | 0.001 | 0.001 | 0.001 |
| 12.62 | 0.000 | 0.000 | 0.001 | 0.001 | 0.001 | 0.001 |

The spectrum of Ga in 1/THz, smoothed by a Gaussian of σ = 0.15 THz, up to 12.6 THz and without the empty rows:

| THz | Harmonic | 300 K | 375 K | 450 K | 500 K | 575 K |
| --- | --- | --- | --- | --- | --- | --- |
| 0.12 | 0.011 | 0.014 | 0.015 | 0.025 | 0.030 | 0.036 |
| 0.38 | 0.040 | 0.054 | 0.058 | 0.076 | 0.086 | 0.101 |
| 0.62 | 0.120 | 0.139 | 0.141 | 0.171 | 0.174 | 0.204 |
| 0.88 | 0.170 | 0.248 | 0.245 | 0.276 | 0.271 | 0.315 |
| 1.12 | 0.236 | 0.330 | 0.343 | 0.356 | 0.346 | 0.396 |
| 1.38 | 0.297 | 0.367 | 0.386 | 0.396 | 0.383 | 0.420 |
| 1.62 | 0.353 | 0.376 | 0.378 | 0.387 | 0.382 | 0.391 |
| 1.88 | 0.346 | 0.350 | 0.350 | 0.334 | 0.343 | 0.340 |
| 2.12 | 0.300 | 0.298 | 0.304 | 0.275 | 0.289 | 0.283 |
| 2.38 | 0.246 | 0.241 | 0.247 | 0.227 | 0.239 | 0.227 |
| 2.62 | 0.189 | 0.193 | 0.191 | 0.188 | 0.190 | 0.186 |
| 2.88 | 0.152 | 0.158 | 0.153 | 0.154 | 0.149 | 0.152 |
| 3.12 | 0.136 | 0.131 | 0.130 | 0.127 | 0.124 | 0.129 |
| 3.38 | 0.124 | 0.111 | 0.116 | 0.109 | 0.106 | 0.114 |
| 3.62 | 0.113 | 0.094 | 0.105 | 0.094 | 0.092 | 0.099 |
| 3.88 | 0.117 | 0.081 | 0.090 | 0.080 | 0.082 | 0.085 |
| 4.12 | 0.102 | 0.073 | 0.076 | 0.068 | 0.074 | 0.070 |
| 4.38 | 0.076 | 0.065 | 0.066 | 0.062 | 0.066 | 0.059 |
| 4.62 | 0.078 | 0.061 | 0.059 | 0.057 | 0.060 | 0.050 |
| 4.88 | 0.095 | 0.059 | 0.054 | 0.051 | 0.054 | 0.043 |
| 5.12 | 0.067 | 0.054 | 0.049 | 0.048 | 0.047 | 0.038 |
| 5.38 | 0.061 | 0.051 | 0.044 | 0.046 | 0.041 | 0.034 |
| 5.62 | 0.076 | 0.049 | 0.043 | 0.044 | 0.037 | 0.029 |
| 5.88 | 0.077 | 0.048 | 0.042 | 0.041 | 0.034 | 0.026 |
| 6.12 | 0.051 | 0.047 | 0.041 | 0.039 | 0.034 | 0.022 |
| 6.38 | 0.061 | 0.045 | 0.040 | 0.037 | 0.032 | 0.019 |
| 6.62 | 0.109 | 0.047 | 0.039 | 0.036 | 0.031 | 0.017 |
| 6.88 | 0.044 | 0.048 | 0.039 | 0.035 | 0.030 | 0.016 |
| 7.12 | 0.053 | 0.041 | 0.034 | 0.031 | 0.029 | 0.015 |
| 7.38 | 0.060 | 0.031 | 0.026 | 0.027 | 0.027 | 0.014 |
| 7.62 | 0.013 | 0.023 | 0.020 | 0.022 | 0.024 | 0.012 |
| 7.88 | 0.005 | 0.016 | 0.015 | 0.016 | 0.019 | 0.009 |
| 8.12 | 0.005 | 0.011 | 0.011 | 0.011 | 0.015 | 0.007 |
| 8.38 | 0.004 | 0.008 | 0.008 | 0.008 | 0.011 | 0.005 |
| 8.62 | 0.003 | 0.006 | 0.006 | 0.006 | 0.008 | 0.004 |
| 8.88 | 0.003 | 0.004 | 0.005 | 0.005 | 0.006 | 0.003 |
| 9.12 | 0.002 | 0.003 | 0.003 | 0.004 | 0.004 | 0.003 |
| 9.38 | 0.001 | 0.003 | 0.003 | 0.003 | 0.003 | 0.002 |
| 9.62 | 0.000 | 0.002 | 0.002 | 0.003 | 0.002 | 0.002 |
| 9.88 | 0.000 | 0.002 | 0.002 | 0.002 | 0.002 | 0.001 |
| 10.12 | 0.000 | 0.001 | 0.001 | 0.002 | 0.002 | 0.001 |
| 10.38 | 0.000 | 0.001 | 0.001 | 0.001 | 0.002 | 0.001 |
| 10.62 | 0.000 | 0.001 | 0.001 | 0.001 | 0.001 | 0.001 |
| 10.88 | 0.000 | 0.001 | 0.001 | 0.001 | 0.001 | 0.001 |
| 11.12 | 0.000 | 0.001 | 0.001 | 0.001 | 0.001 | 0.001 |
| 11.38 | 0.000 | 0.000 | 0.001 | 0.001 | 0.001 | 0.000 |
| 11.62 | 0.000 | 0.000 | 0.000 | 0.001 | 0.001 | 0.000 |
| 11.88 | 0.000 | 0.000 | 0.000 | 0.000 | 0.001 | 0.000 |

The spectrum of Br in 1/THz, smoothed by a Gaussian of σ = 0.15 THz, up to 12.6 THz and without the empty rows:

| THz | Harmonic | 300 K | 375 K | 450 K | 500 K | 575 K |
| --- | --- | --- | --- | --- | --- | --- |
| 0.12 | 0.014 | 0.008 | 0.009 | 0.016 | 0.018 | 0.024 |
| 0.38 | 0.031 | 0.034 | 0.039 | 0.054 | 0.061 | 0.069 |
| 0.62 | 0.071 | 0.090 | 0.099 | 0.119 | 0.127 | 0.140 |
| 0.88 | 0.130 | 0.164 | 0.175 | 0.193 | 0.197 | 0.222 |
| 1.12 | 0.196 | 0.234 | 0.253 | 0.263 | 0.263 | 0.295 |
| 1.38 | 0.247 | 0.289 | 0.311 | 0.317 | 0.319 | 0.339 |
| 1.62 | 0.292 | 0.328 | 0.342 | 0.345 | 0.351 | 0.351 |
| 1.88 | 0.320 | 0.350 | 0.350 | 0.344 | 0.349 | 0.334 |
| 2.12 | 0.341 | 0.344 | 0.336 | 0.325 | 0.324 | 0.309 |
| 2.38 | 0.331 | 0.312 | 0.303 | 0.298 | 0.294 | 0.284 |
| 2.62 | 0.297 | 0.283 | 0.268 | 0.267 | 0.261 | 0.250 |
| 2.88 | 0.264 | 0.253 | 0.238 | 0.231 | 0.223 | 0.209 |
| 3.12 | 0.241 | 0.214 | 0.200 | 0.187 | 0.182 | 0.168 |
| 3.38 | 0.200 | 0.171 | 0.162 | 0.150 | 0.144 | 0.135 |
| 3.62 | 0.158 | 0.138 | 0.135 | 0.126 | 0.119 | 0.114 |
| 3.88 | 0.128 | 0.117 | 0.117 | 0.111 | 0.104 | 0.102 |
| 4.12 | 0.113 | 0.106 | 0.104 | 0.099 | 0.096 | 0.092 |
| 4.38 | 0.111 | 0.098 | 0.093 | 0.088 | 0.088 | 0.084 |
| 4.62 | 0.101 | 0.087 | 0.080 | 0.079 | 0.077 | 0.076 |
| 4.88 | 0.079 | 0.073 | 0.068 | 0.067 | 0.066 | 0.066 |
| 5.12 | 0.069 | 0.059 | 0.056 | 0.055 | 0.055 | 0.055 |
| 5.38 | 0.067 | 0.046 | 0.045 | 0.045 | 0.045 | 0.044 |
| 5.62 | 0.054 | 0.036 | 0.037 | 0.036 | 0.037 | 0.036 |
| 5.88 | 0.044 | 0.029 | 0.030 | 0.029 | 0.030 | 0.030 |
| 6.12 | 0.023 | 0.024 | 0.024 | 0.024 | 0.024 | 0.025 |
| 6.38 | 0.011 | 0.019 | 0.020 | 0.020 | 0.020 | 0.021 |
| 6.62 | 0.015 | 0.016 | 0.017 | 0.017 | 0.017 | 0.017 |
| 6.88 | 0.017 | 0.013 | 0.014 | 0.014 | 0.014 | 0.014 |
| 7.12 | 0.009 | 0.010 | 0.012 | 0.011 | 0.012 | 0.012 |
| 7.38 | 0.006 | 0.008 | 0.009 | 0.010 | 0.011 | 0.010 |
| 7.62 | 0.003 | 0.006 | 0.007 | 0.008 | 0.009 | 0.009 |
| 7.88 | 0.002 | 0.005 | 0.006 | 0.007 | 0.007 | 0.008 |
| 8.12 | 0.001 | 0.004 | 0.005 | 0.005 | 0.006 | 0.006 |
| 8.38 | 0.001 | 0.004 | 0.004 | 0.005 | 0.005 | 0.005 |
| 8.62 | 0.001 | 0.003 | 0.003 | 0.004 | 0.004 | 0.004 |
| 8.88 | 0.002 | 0.003 | 0.003 | 0.003 | 0.004 | 0.004 |
| 9.12 | 0.001 | 0.002 | 0.002 | 0.003 | 0.003 | 0.003 |
| 9.38 | 0.000 | 0.002 | 0.002 | 0.002 | 0.003 | 0.003 |
| 9.62 | 0.000 | 0.002 | 0.002 | 0.002 | 0.002 | 0.002 |
| 9.88 | 0.000 | 0.001 | 0.002 | 0.002 | 0.002 | 0.002 |
| 10.12 | 0.000 | 0.001 | 0.001 | 0.001 | 0.002 | 0.002 |
| 10.38 | 0.000 | 0.001 | 0.001 | 0.001 | 0.001 | 0.002 |
| 10.62 | 0.000 | 0.001 | 0.001 | 0.001 | 0.001 | 0.001 |
| 10.88 | 0.000 | 0.001 | 0.001 | 0.001 | 0.001 | 0.001 |
| 11.12 | 0.001 | 0.001 | 0.001 | 0.001 | 0.001 | 0.001 |
| 11.38 | 0.000 | 0.001 | 0.001 | 0.001 | 0.001 | 0.001 |
| 11.62 | 0.000 | 0.000 | 0.001 | 0.001 | 0.001 | 0.001 |
| 11.88 | 0.000 | 0.000 | 0.000 | 0.001 | 0.001 | 0.001 |
| 12.12 | 0.000 | 0.000 | 0.000 | 0.000 | 0.001 | 0.001 |
| 12.38 | 0.000 | 0.000 | 0.000 | 0.000 | 0.000 | 0.001 |

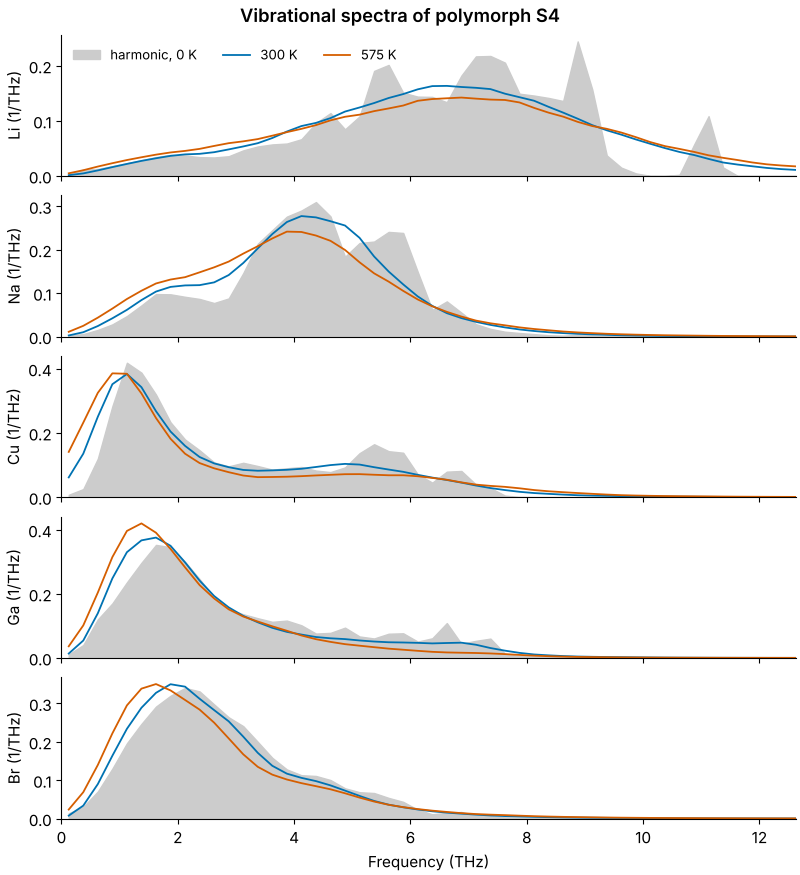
Each element's vibrational spectrum in polymorph S4, from its velocities at 300 and 575 K, over the harmonic spectrum of the same box at 0 K (grey). Each curve has an area of 1.

Each element's mean frequency is the first moment of its spectrum before smoothing, from 0.2 THz to a quarter above the highest harmonic mode. Broad tails count in it, so it can rise while the peaks fall. The table has it in THz, with the error from the scatter between parts of the run, and its change from the harmonic one.

| Element | Harmonic | 300 K | 375 K | 450 K | 500 K | 575 K |
| --- | --- | --- | --- | --- | --- | --- |
| Li | 6.53 | 6.65 ± 0.02 (+1.8%) | 6.61 ± 0.04 (+1.2%) | 6.57 ± 0.05 (+0.6%) | 6.67 ± 0.03 (+2.1%) | 6.66 ± 0.03 (+2.0%) |
| Na | 4.29 | 4.12 ± 0.02 (−3.9%) | 4.09 ± 0.02 (−4.7%) | 4.03 ± 0.01 (−6.2%) | 4.02 ± 0.02 (−6.3%) | 3.97 ± 0.01 (−7.5%) |
| Cu | 3.02 | 2.84 ± 0.04 (−5.9%) | 2.82 ± 0.03 (−6.7%) | 2.80 ± 0.02 (−7.3%) | 2.81 ± 0.04 (−7.0%) | 2.73 ± 0.01 (−9.5%) |
| Ga | 2.99 | 2.71 ± 0.01 (−9.5%) | 2.64 ± 0.02 (−11.8%) | 2.57 ± 0.03 (−14.1%) | 2.56 ± 0.07 (−14.5%) | 2.29 ± 0.02 (−23.4%) |
| Br | 2.77 | 2.68 ± 0.01 (−3.3%) | 2.65 ± 0.01 (−4.4%) | 2.61 ± 0.01 (−5.9%) | 2.61 ± 0.02 (−6.0%) | 2.56 ± 0.01 (−7.7%) |

Further known sources of error: the dynamics' short sampling or drift.

## Ion migration in Na8Li7Ga7Cu8Br30, polymorph S4

Barriers to a vacancy's hops by the climbing-image nudged elastic band, and its diffusion by molecular dynamics, in a learned interatomic potential that is given the cell's charge. It asks whether any ion moves easily enough to conduct. Only single vacancies are followed. Interstitials, the cost of making a vacancy, its trapping by dopants, grain boundaries and electronic conduction are left out, and the nuclei are classical. Runs with vacancies were made only for Li, which needn't be the most mobile ion. One hop of Li was checked in DFT.

### The cell

The hops below are between the numbered atoms of the cell as the potential relaxed it.

Relaxed again in the learned potential, the cell has 60 atoms, with a = 10.662, b = 12.500 and c = 13.155 Å, α = 111.9°, β = 96.1° and γ = 110.7°. Its volume is 24.402 Å³ per atom, 0.8% more than in r²SCAN+rVV10. This is the smallest cell with its shortest edges, and all directions below refer to it.

(This table is printed above, under “Molecular dynamics of Na8Li7Ga7Cu8Br30, polymorph S4”.)

### Hops of an Li vacancy

Taking out one Li ion leaves a cell of charge -1, by the nominal charges, and that was given to the potential. The box was 2×2×1 cells, with 240 sites and a width of 11.7 Å. All energies are differences at one charge. In P1 the cell's 7 Li sites are of 7 kinds, with 17 distinct hops of up to 6.5 Å. All were calculated. A longer hop, or a way through another element's sites, can be easier, so the barriers below are upper bounds in that respect.

For each hop both ends were relaxed, and a band of seven images between them was relaxed with its highest image climbing to the saddle, until no nudged force was over 0.03 eV/Å. Each band follows, with the moving ion's fractional coordinates. Energies are measured from the lowest point of all the bands, which is the vacancy's lowest form and can lie between two sites. A band can settle on a ridge or fail to converge, so those that failed, and those within 0.25 eV of the highest crossing, were tried twice more from other starts. The lowest is kept.

Hop 1 takes the ion from the site of atom 6 in cell [0 1 0] to that of atom 4. At the highest image its neighbours are Br at 2.35, Br at 2.36, Br at 2.57, Br at 2.83, Li at 2.97, Li at 2.98 Å. The tries that converged had saddles at 0.674, 0.674 and 0.614 eV.

| Path (Å) | x | y | z | Energy (eV) |
| --- | --- | --- | --- | --- |
| 0.00 | 0.479 | 1.215 | 0.376 | 0.272 |
| 0.63 | 0.522 | 1.233 | 0.363 | 0.283 |
| 1.27 | 0.539 | 1.214 | 0.330 | 0.406 |
| 1.91 | 0.551 | 1.181 | 0.290 | 0.586 |
| 2.54 | 0.548 | 1.139 | 0.247 | 0.614 |
| 3.18 | 0.515 | 1.086 | 0.209 | 0.561 |
| 3.82 | 0.485 | 1.038 | 0.172 | 0.406 |
| 4.46 | 0.458 | 0.996 | 0.137 | 0.266 |
| 5.10 | 0.433 | 0.966 | 0.123 | 0.250 |

Hop 2 takes the ion from the site of atom 4 in cell [0 −1 0] to that of atom 1. At the highest image its neighbours are Br at 2.38, Br at 2.50, Br at 2.56, Cu at 3.26, Ga at 3.35, Br at 3.41 Å. The tries that converged had saddles at 0.465, 0.465 and 0.466 eV.

| Path (Å) | x | y | z | Energy (eV) |
| --- | --- | --- | --- | --- |
| 0.00 | 0.455 | -0.037 | 0.124 | 0.212 |
| 1.28 | 0.436 | -0.049 | 0.126 | 0.246 |
| 2.57 | 0.479 | -0.039 | 0.144 | 0.261 |
| 3.85 | 0.542 | -0.039 | 0.179 | 0.406 |
| 5.14 | 0.660 | 0.015 | 0.235 | 0.465 |
| 6.08 | 0.724 | 0.082 | 0.269 | 0.382 |
| 7.02 | 0.772 | 0.129 | 0.289 | 0.245 |
| 7.95 | 0.795 | 0.154 | 0.297 | 0.210 |
| 8.89 | 0.795 | 0.152 | 0.296 | 0.274 |

Hop 3 takes the ion from the site of atom 6 in cell [0 0 0] to that of atom 3. At the highest image its neighbours are Br at 2.44, Br at 2.46, Br at 2.55, Br at 3.14, Na at 3.28, Br at 3.41 Å. The tries that converged had saddles at 0.483, 0.535 and 0.480 eV.

| Path (Å) | x | y | z | Energy (eV) |
| --- | --- | --- | --- | --- |
| 0.00 | 0.531 | 0.246 | 0.364 | 0.265 |
| 0.75 | 0.545 | 0.255 | 0.348 | 0.274 |
| 1.50 | 0.560 | 0.286 | 0.319 | 0.402 |
| 2.23 | 0.573 | 0.326 | 0.293 | 0.449 |
| 2.95 | 0.589 | 0.319 | 0.246 | 0.480 |
| 3.52 | 0.602 | 0.306 | 0.206 | 0.381 |
| 4.09 | 0.610 | 0.294 | 0.167 | 0.262 |
| 4.67 | 0.616 | 0.294 | 0.152 | 0.244 |
| 5.26 | 0.615 | 0.294 | 0.150 | 0.252 |

Hop 4 takes the ion from the site of atom 7 in cell [1 0 0] to that of atom 1. At the highest image its neighbours are Br at 2.35, Br at 2.38, Br at 2.50, Br at 3.18, Li at 3.20, Na at 3.22 Å. The tries that converged had saddles at 0.595, 0.595 and 0.714 eV.

| Path (Å) | x | y | z | Energy (eV) |
| --- | --- | --- | --- | --- |
| 0.00 | 1.047 | 0.485 | 0.338 | 0.212 |
| 0.59 | 1.024 | 0.462 | 0.331 | 0.244 |
| 1.18 | 0.984 | 0.421 | 0.311 | 0.373 |
| 1.78 | 0.940 | 0.372 | 0.284 | 0.515 |
| 2.40 | 0.897 | 0.319 | 0.260 | 0.551 |
| 3.02 | 0.876 | 0.277 | 0.270 | 0.595 |
| 3.77 | 0.853 | 0.230 | 0.289 | 0.485 |
| 4.51 | 0.830 | 0.188 | 0.303 | 0.348 |
| 5.26 | 0.815 | 0.162 | 0.303 | 0.322 |

Hop 5 takes the ion from the site of atom 3 in cell [0 0 0] to that of atom 2. At the highest image its neighbours are Br at 2.40, Br at 2.41, Br at 2.64, Br at 3.12, Br at 3.19, Na at 3.34 Å. The tries that converged had saddles at 0.366, 0.364 and 0.363 eV.

| Path (Å) | x | y | z | Energy (eV) |
| --- | --- | --- | --- | --- |
| 0.00 | 0.678 | 0.335 | 0.147 | 0.004 |
| 0.62 | 0.685 | 0.344 | 0.148 | 0.000 |
| 1.25 | 0.702 | 0.383 | 0.146 | 0.058 |
| 1.90 | 0.718 | 0.426 | 0.134 | 0.193 |
| 2.56 | 0.737 | 0.472 | 0.120 | 0.291 |
| 3.23 | 0.777 | 0.531 | 0.138 | 0.363 |
| 3.73 | 0.810 | 0.572 | 0.162 | 0.313 |
| 4.23 | 0.838 | 0.606 | 0.175 | 0.269 |
| 4.73 | 0.847 | 0.620 | 0.178 | 0.262 |

Hop 6 takes the ion from the site of atom 3 in cell [0 0 0] to that of atom 1. At the highest image its neighbours are Br at 2.40, Br at 2.43, Br at 2.48, Br at 3.16, Li at 3.16, Li at 3.29 Å. The tries that converged had saddles at 0.550, 0.552 and 0.696 eV.

| Path (Å) | x | y | z | Energy (eV) |
| --- | --- | --- | --- | --- |
| 0.00 | 0.635 | 0.296 | 0.143 | 0.214 |
| 0.87 | 0.631 | 0.290 | 0.151 | 0.236 |
| 1.74 | 0.626 | 0.268 | 0.167 | 0.318 |
| 2.62 | 0.628 | 0.232 | 0.202 | 0.527 |
| 3.50 | 0.633 | 0.190 | 0.239 | 0.518 |
| 4.38 | 0.684 | 0.180 | 0.269 | 0.550 |
| 5.30 | 0.754 | 0.174 | 0.294 | 0.401 |
| 6.22 | 0.803 | 0.170 | 0.305 | 0.283 |
| 7.14 | 0.809 | 0.157 | 0.301 | 0.265 |

Hop 7 takes the ion from the site of atom 6 in cell [0 0 0] to that of atom 1. At the highest image its neighbours are Br at 2.39, Br at 2.45, Br at 2.50, Li at 3.09, Br at 3.15, Li at 3.32 Å. The tries that converged had saddles at 0.470, 0.469 and 0.467 eV.

| Path (Å) | x | y | z | Energy (eV) |
| --- | --- | --- | --- | --- |
| 0.00 | 0.542 | 0.244 | 0.376 | 0.216 |
| 0.87 | 0.554 | 0.238 | 0.360 | 0.239 |
| 1.73 | 0.581 | 0.214 | 0.323 | 0.383 |
| 2.58 | 0.618 | 0.180 | 0.279 | 0.423 |
| 3.43 | 0.672 | 0.173 | 0.291 | 0.467 |
| 3.98 | 0.715 | 0.169 | 0.303 | 0.398 |
| 4.53 | 0.755 | 0.166 | 0.312 | 0.308 |
| 5.09 | 0.788 | 0.163 | 0.311 | 0.256 |
| 5.67 | 0.797 | 0.159 | 0.305 | 0.252 |

Hop 8 takes the ion from the site of atom 4 in cell [0 −1 0] to that of atom 3. At the highest image its neighbours are Br at 2.36, Br at 2.38, Br at 2.44, Br at 3.25, Ga at 3.41, Na at 3.46 Å. The tries that converged had saddles at 0.540, 0.640 and 0.539 eV.

| Path (Å) | x | y | z | Energy (eV) |
| --- | --- | --- | --- | --- |
| 0.00 | 0.447 | -0.029 | 0.120 | 0.264 |
| 0.76 | 0.457 | -0.008 | 0.117 | 0.287 |
| 1.51 | 0.463 | 0.020 | 0.092 | 0.418 |
| 2.25 | 0.467 | 0.051 | 0.061 | 0.533 |
| 2.98 | 0.483 | 0.091 | 0.045 | 0.491 |
| 3.69 | 0.519 | 0.149 | 0.071 | 0.539 |
| 4.38 | 0.557 | 0.208 | 0.102 | 0.453 |
| 5.06 | 0.592 | 0.262 | 0.131 | 0.309 |
| 5.75 | 0.616 | 0.292 | 0.145 | 0.276 |

Hop 9 takes the ion from the site of atom 7 in cell [0 0 0] to that of atom 5. At the highest image its neighbours are Br at 2.38, Br at 2.38, Br at 2.51, Na at 3.11, Br at 3.12, Na at 3.16 Å. The tries that converged had saddles at 0.743, 0.744 and 0.743 eV.

| Path (Å) | x | y | z | Energy (eV) |
| --- | --- | --- | --- | --- |
| 0.00 | 0.047 | 0.493 | 0.338 | 0.301 |
| 0.69 | 0.066 | 0.489 | 0.316 | 0.350 |
| 1.38 | 0.085 | 0.474 | 0.273 | 0.535 |
| 2.09 | 0.109 | 0.461 | 0.227 | 0.665 |
| 2.80 | 0.130 | 0.483 | 0.192 | 0.743 |
| 3.37 | 0.146 | 0.508 | 0.168 | 0.669 |
| 3.94 | 0.166 | 0.531 | 0.144 | 0.497 |
| 4.54 | 0.182 | 0.550 | 0.122 | 0.356 |
| 5.14 | 0.188 | 0.558 | 0.105 | 0.321 |

Hop 10 takes the ion from the site of atom 7 in cell [1 0 0] to that of atom 2. At the highest image its neighbours are Br at 2.32, Br at 2.38, Br at 2.44, Li at 3.25, Ga at 3.31, Br at 3.36 Å. The tries that converged had saddles at 0.531, 0.529 and 0.604 eV.

| Path (Å) | x | y | z | Energy (eV) |
| --- | --- | --- | --- | --- |
| 0.00 | 1.043 | 0.497 | 0.339 | 0.001 |
| 0.75 | 1.023 | 0.516 | 0.335 | 0.049 |
| 1.48 | 0.977 | 0.525 | 0.317 | 0.225 |
| 2.22 | 0.917 | 0.524 | 0.295 | 0.426 |
| 2.94 | 0.869 | 0.534 | 0.268 | 0.464 |
| 3.64 | 0.863 | 0.566 | 0.238 | 0.529 |
| 4.34 | 0.859 | 0.596 | 0.208 | 0.441 |
| 5.02 | 0.856 | 0.619 | 0.183 | 0.346 |
| 5.70 | 0.862 | 0.635 | 0.175 | 0.320 |

Hop 11 takes the ion from the site of atom 5 in cell [1 0 0] to that of atom 2. At the highest image its neighbours are Br at 2.42, Br at 2.45, Br at 2.72, Br at 2.92, Na at 3.25, Ga at 3.48 Å.

| Path (Å) | x | y | z | Energy (eV) |
| --- | --- | --- | --- | --- |
| 0.00 | 1.183 | 0.551 | 0.093 | 0.003 |
| 0.71 | 1.156 | 0.574 | 0.100 | 0.071 |
| 1.43 | 1.108 | 0.590 | 0.102 | 0.241 |
| 2.15 | 1.050 | 0.599 | 0.096 | 0.416 |
| 2.88 | 0.992 | 0.613 | 0.098 | 0.463 |
| 3.56 | 0.967 | 0.637 | 0.136 | 0.390 |
| 4.23 | 0.937 | 0.652 | 0.161 | 0.304 |
| 4.90 | 0.906 | 0.654 | 0.169 | 0.291 |
| 5.57 | 0.860 | 0.631 | 0.177 | 0.302 |

Hop 12 takes the ion from the site of atom 7 in cell [1 0 0] to that of atom 3. At the highest image its neighbours are Br at 2.42, Br at 2.43, Br at 2.59, Br at 2.96, Li at 3.13, Na at 3.17 Å. The tries that converged had saddles at 0.695, 0.697 and 0.696 eV.

| Path (Å) | x | y | z | Energy (eV) |
| --- | --- | --- | --- | --- |
| 0.00 | 1.044 | 0.495 | 0.337 | 0.264 |
| 0.72 | 1.016 | 0.472 | 0.324 | 0.313 |
| 1.44 | 0.960 | 0.424 | 0.292 | 0.499 |
| 2.17 | 0.901 | 0.372 | 0.253 | 0.646 |
| 2.92 | 0.834 | 0.347 | 0.221 | 0.695 |
| 3.50 | 0.786 | 0.350 | 0.204 | 0.613 |
| 4.09 | 0.739 | 0.346 | 0.182 | 0.444 |
| 4.69 | 0.697 | 0.334 | 0.156 | 0.330 |
| 5.29 | 0.675 | 0.323 | 0.146 | 0.321 |

Hop 13 takes the ion from the site of atom 5 in cell [0 0 0] to that of atom 4. At the highest image its neighbours are Br at 2.33, Br at 2.45, Br at 2.49, Br at 3.12, Ga at 3.15, Na at 3.84 Å. The tries that converged had saddles at 0.621, 0.620 and 0.621 eV.

| Path (Å) | x | y | z | Energy (eV) |
| --- | --- | --- | --- | --- |
| 0.00 | 0.185 | 0.555 | 0.091 | 0.273 |
| 0.73 | 0.196 | 0.584 | 0.085 | 0.321 |
| 1.48 | 0.216 | 0.626 | 0.068 | 0.494 |
| 2.23 | 0.246 | 0.669 | 0.047 | 0.620 |
| 2.97 | 0.278 | 0.711 | 0.030 | 0.588 |
| 3.71 | 0.320 | 0.774 | 0.058 | 0.591 |
| 4.45 | 0.361 | 0.834 | 0.092 | 0.449 |
| 5.20 | 0.394 | 0.886 | 0.113 | 0.325 |
| 5.94 | 0.417 | 0.923 | 0.116 | 0.301 |

Hop 14 takes the ion from the site of atom 7 in cell [1 0 0] to that of atom 6. At the highest image its neighbours are Br at 2.40, Br at 2.45, Br at 2.48, Li at 3.06, Li at 3.28, Li at 3.38 Å.

| Path (Å) | x | y | z | Energy (eV) |
| --- | --- | --- | --- | --- |
| 0.00 | 1.046 | 0.493 | 0.340 | 0.251 |
| 2.09 | 1.030 | 0.465 | 0.326 | 0.562 |
| 4.17 | 0.907 | 0.329 | 0.254 | 0.996 |
| 6.25 | 0.835 | 0.206 | 0.292 | 1.082 |
| 8.34 | 0.726 | 0.197 | 0.293 | 1.189 |
| 9.81 | 0.613 | 0.224 | 0.309 | 0.950 |
| 11.28 | 0.547 | 0.254 | 0.364 | 0.632 |
| 12.75 | 0.538 | 0.247 | 0.369 | 0.472 |
| 14.21 | 0.526 | 0.242 | 0.373 | 0.321 |

Hop 15 takes the ion from the site of atom 5 in cell [1 0 0] to that of atom 3. At the highest image its neighbours are Br at 2.38, Br at 2.38, Br at 2.51, Na at 3.11, Br at 3.24, Na at 3.26 Å.

| Path (Å) | x | y | z | Energy (eV) |
| --- | --- | --- | --- | --- |
| 0.00 | 1.188 | 0.554 | 0.090 | 0.263 |
| 2.94 | 1.180 | 0.553 | 0.087 | 0.732 |
| 5.87 | 1.180 | 0.550 | 0.083 | 0.526 |
| 8.81 | 0.936 | 0.416 | -0.052 | 0.876 |
| 11.73 | 0.777 | 0.369 | -0.078 | 0.662 |
| 14.67 | 0.751 | 0.302 | -0.015 | 1.179 |
| 16.80 | 0.693 | 0.324 | 0.102 | 0.778 |
| 18.93 | 0.674 | 0.329 | 0.138 | 0.344 |
| 21.05 | 0.655 | 0.314 | 0.146 | 0.300 |

Hop 16 takes the ion from the site of atom 4 in cell [1 0 0] to that of atom 2. At the highest image its neighbours are Br at 2.32, Br at 2.43, Br at 2.60, Cu at 3.00, Na at 3.04, Br at 3.23 Å.

| Path (Å) | x | y | z | Energy (eV) |
| --- | --- | --- | --- | --- |
| 0.00 | 1.415 | 0.940 | 0.117 | 0.005 |
| 1.15 | 1.394 | 0.890 | 0.115 | 0.045 |
| 2.29 | 1.367 | 0.843 | 0.132 | 0.379 |
| 3.43 | 1.341 | 0.796 | 0.165 | 0.942 |
| 4.56 | 1.300 | 0.727 | 0.165 | 1.146 |
| 6.61 | 1.204 | 0.624 | 0.129 | 0.947 |
| 8.65 | 1.178 | 0.665 | 0.180 | 1.088 |
| 10.69 | 1.018 | 0.672 | 0.191 | 0.692 |
| 12.72 | 0.888 | 0.651 | 0.172 | 0.272 |

Hop 17 takes the ion from the site of atom 2 in cell [0 −1 0] to that of atom 1. At the highest image its neighbours are Br at 2.49, Br at 2.62, Br at 2.73, Ga at 2.93, Br at 3.02, Br at 3.21 Å. The tries that converged had saddles at 0.759 and 0.760 eV.

| Path (Å) | x | y | z | Energy (eV) |
| --- | --- | --- | --- | --- |
| 0.00 | 0.861 | -0.339 | 0.181 | 0.213 |
| 1.80 | 0.826 | -0.278 | 0.227 | 0.359 |
| 3.60 | 0.881 | -0.150 | 0.339 | 0.667 |
| 5.40 | 0.919 | -0.012 | 0.409 | 0.759 |
| 6.89 | 0.828 | 0.036 | 0.398 | 0.594 |
| 8.38 | 0.764 | 0.041 | 0.383 | 0.199 |
| 9.87 | 0.747 | 0.036 | 0.383 | 0.167 |
| 11.39 | 0.787 | 0.114 | 0.331 | 0.116 |
| 12.90 | 0.805 | 0.154 | 0.301 | 0.005 |

A hop's forward barrier is its saddle less its start, and its backward one the saddle less its end. The last column is the furthest that any other atom ends from where it began, which is large when the hop rearranges its surroundings.

| Hop | Length (Å) | Start (eV) | Saddle (eV) | End (eV) | Forward (eV) | Back (eV) | Steps | Others move (Å) |
| --- | --- | --- | --- | --- | --- | --- | --- | --- |
| 1 | 3.64 | 0.272 | 0.614 | 0.250 | 0.343 | 0.364 | 50 | 0.37 |
| 2 | 3.83 | 0.212 | 0.465 | 0.274 | 0.253 | 0.191 | 194 | 0.63 |
| 3 | 3.85 | 0.265 | 0.480 | 0.252 | 0.215 | 0.228 | 79 | 0.27 |
| 4 | 3.86 | 0.212 | 0.595 | 0.322 | 0.383 | 0.272 | 54 | 0.36 |
| 5 | 3.89 | 0.004 | 0.363 | 0.262 | 0.360 | 0.101 | 66 | 0.47 |
| 6 | 3.92 | 0.214 | 0.550 | 0.265 | 0.337 | 0.285 | 71 | 0.35 |
| 7 | 3.95 | 0.216 | 0.467 | 0.252 | 0.252 | 0.215 | 74 | 0.35 |
| 8 | 3.96 | 0.264 | 0.539 | 0.276 | 0.275 | 0.263 | 56 | 0.60 |
| 9 | 3.96 | 0.301 | 0.743 | 0.321 | 0.442 | 0.422 | 61 | 0.28 |
| 10 | 3.99 | 0.001 | 0.529 | 0.320 | 0.528 | 0.209 | 56 | 0.58 |
| 11 | 4.12 | 0.003 | 0.463 | 0.302 | 0.461 | 0.161 | 53 | 0.48 |
| 12 | 4.17 | 0.264 | 0.695 | 0.321 | 0.431 | 0.374 | 90 | 0.22 |
| 13 | 4.57 | 0.273 | 0.620 | 0.301 | 0.347 | 0.319 | 44 | 0.40 |
| 14 | 5.89 | 0.251 | 1.189 | 0.321 | 0.937 | 0.868 | 198 | 0.65 |
| 15 | 5.97 | 0.263 | 1.179 | 0.300 | 0.916 | 0.879 | 374 | 0.42 |
| 16 | 6.29 | 0.005 | 1.146 | 0.272 | 1.142 | 0.875 | 253 | 0.64 |
| 17 | 6.35 | 0.213 | 0.759 | 0.005 | 0.546 | 0.754 | 100 | 0.63 |

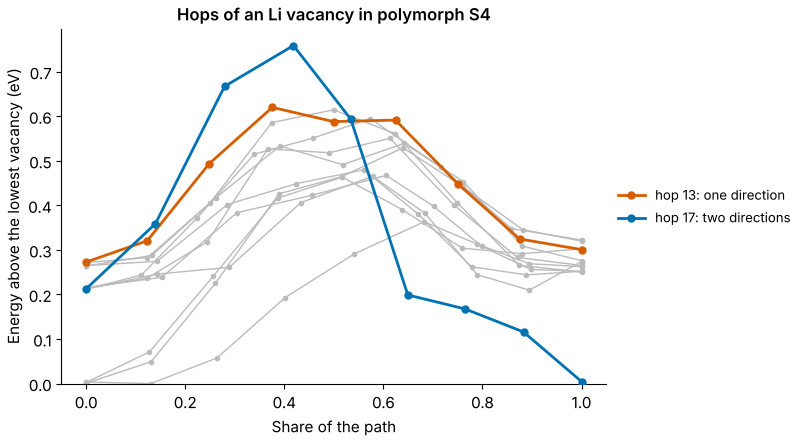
The energy along the ten lowest hops of an Li vacancy in polymorph S4, and 2 more that open a way across, with a point for each image of the band. The coloured ones are those that first open a way across the crystal.

The ends also give a vacancy's energy on each kind of site. Where the lowest and highest differ, the vacancy can relax in more than one way.

| Atoms | Lowest end (eV) | Highest end (eV) |
| --- | --- | --- |
| 2 | 0.001 | 0.005 |
| 1 | 0.212 | 0.216 |
| 6 | 0.250 | 0.252 |
| 3 | 0.262 | 0.265 |
| 4 | 0.272 | 0.276 |
| 5 | 0.300 | 0.302 |
| 7 | 0.320 | 0.322 |

An easy hop may only rattle a vacancy between two sites. So the hops and their copies under the symmetry were added in order of their saddles, until they joined a site to its own image in another cell. That saddle, measured from the lowest vacancy, is the barrier to crossing the crystal.

| Crosses | Barrier (eV) | Set by hop |
| --- | --- | --- |
| along [1 1 0] | 0.620 | 13 |
| within the (0 0 1) planes | 0.759 | 17 |

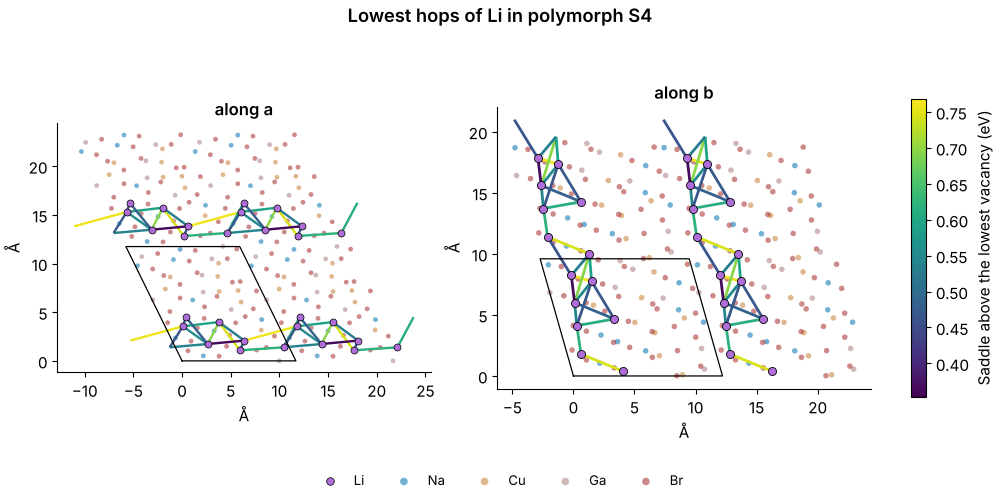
The Li sites of polymorph S4 (outlined) and the hops between them whose saddles lie at most 0.76 eV above the lowest vacancy, drawn as straight lines and coloured by that height. They cross the crystal within the (0 0 1) planes. The black outline is the smallest cell (a, b, c = 10.66, 12.50, 13.16 Å; α, β, γ = 112°, 96°, 111°), whose axes needn't be the conventional cell's. Hops that overlap in projection may lie at different depths.

A vacancy's strain and charge reach its images, so the limiting hops were found again in 2×2×2 cells (480 sites, 19.2 Å wide). The largest of the changes in a hop's forward barrier, its backward barrier and its saddle's height above the band's lowest point is taken as the error, or 0.01 eV if it's less.

| Hop | The band's energies in the larger box (eV) | Forward and back there (eV) | In the first box (eV) |
| --- | --- | --- | --- |
| 13 | 0.000, 0.047, 0.226, 0.354, 0.318, 0.311, 0.131, 0.014, 0.000 | 0.354, 0.353 | 0.347, 0.319 |
| 17 | 0.000, 0.075, 0.301, 0.391, 0.486, 0.339, -0.028, -0.133, -0.227 | 0.486, 0.713 | 0.546, 0.754 |

An Li vacancy crosses the crystal along [1 1 0] over 0.62 ± 0.03 eV and within the (0 0 1) planes over 0.76 ± 0.06 eV. The error is the change in the limiting hop's own barrier in a larger box,
  though a way in more directions may need an earlier row's hop too, and share its error. It leaves out any change in that hop's height above the lowest vacancy, and the potential's own error. No chain of the hops tried crosses it in the third direction.

With no vacancies put in, the molecular dynamics of the perfect crystal resolved a D for Li at 575 K (only as an upper limit at 575 K). At 575 K it was at most 2.1 × 10⁻⁶ cm²/s, with 11 of 56 atoms beyond 2 Å and 1 beyond 6 Å. Of the other atoms 13% went beyond 2 Å, so this may be a part of the box that slid, and not this ion's own motion.

### A check in DFT

Hop 13, which sets a crossing, was found again in 1×1×1 cells (59 atoms, 9.6 Å wide). VASP then gave the energies of its lower end and its saddle in r²SCAN+rVV10, at 600 eV on a 2×2×2 mesh, with the same charge and without relaxing again. The forces that DFT finds there show how far the geometries are from its own.

| Point | Energy (eV) | Gap (eV) | Largest force (eV/Å) | Root mean square (eV/Å) | On the ion (eV/Å) |
| --- | --- | --- | --- | --- | --- |
| Lower end | -663.8858 | 1.71 | 0.376 | 0.115 | 0.029 |
| Saddle | -663.5311 | 1.67 | 0.369 | 0.118 | 0.056 |

In the potential, that box's band has energies of 0.000, 0.049, 0.252, 0.401, 0.370, 0.375, 0.214, 0.076, 0.044 eV, so its barrier is 0.401 − (0.000) = 0.401 eV. DFT's is -663.5311 − (-663.8858) = 0.355 eV.

For one limiting hop in a box of 59 atoms, r²SCAN+rVV10 gives 0.35 eV at the potential's geometries, where the potential gives 0.40. This is the hop's own barrier, from its lower end, which in the first box was 0.35 eV.

### Hops of a Br vacancy

Taking out one Br ion leaves a cell of charge +1, by the nominal charges, and that was given to the potential. The box was 2×2×1 cells, with 240 sites and a width of 11.7 Å. All energies are differences at one charge. In P1 the cell's 30 Br sites are of 30 kinds, with 290 distinct hops of up to 6.5 Å. The shortest, and any others needed to join the sites, were calculated, 49 in all. A longer hop, or a way through another element's sites, can be easier, so the barriers below are upper bounds in that respect.

For each hop both ends were relaxed, and a band of seven images between them was relaxed with its highest image climbing to the saddle, until no nudged force was over 0.03 eV/Å. Each band follows, with the moving ion's fractional coordinates. Energies are measured from the lowest point of all the bands, which is the vacancy's lowest form and can lie between two sites. A band can settle on a ridge or fail to converge, so those that failed, and those within 0.25 eV of the highest crossing, were tried twice more from other starts. The lowest is kept.

Hop 1 takes the ion from the site of atom 48 in cell [0 0 0] to that of atom 47. At the highest image its neighbours are Cu at 2.37, Na at 2.87, Na at 2.87, Ga at 3.57, Br at 3.77, Br at 3.89 Å. The tries that converged had saddles at 0.687, 0.711 and 0.687 eV.

| Path (Å) | x | y | z | Energy (eV) |
| --- | --- | --- | --- | --- |
| 0.00 | 0.278 | 0.319 | 0.743 | 0.542 |
| 0.59 | 0.272 | 0.319 | 0.740 | 0.588 |
| 1.18 | 0.298 | 0.334 | 0.739 | 0.664 |
| 1.76 | 0.339 | 0.366 | 0.740 | 0.687 |
| 2.41 | 0.385 | 0.397 | 0.741 | 0.614 |
| 3.06 | 0.403 | 0.420 | 0.745 | 0.554 |
| 3.69 | 0.412 | 0.459 | 0.758 | 0.394 |
| 4.34 | 0.416 | 0.487 | 0.767 | 0.183 |
| 4.98 | 0.419 | 0.493 | 0.771 | 0.166 |

Hop 2 takes the ion from the site of atom 51 in cell [0 0 1] to that of atom 48. At the highest image its neighbours are Cu at 2.44, Ga at 2.92, Na at 2.94, Ga at 3.12, Br at 3.66, Br at 3.70 Å. The tries that converged had saddles at 0.565, 0.565 and 0.565 eV.

| Path (Å) | x | y | z | Energy (eV) |
| --- | --- | --- | --- | --- |
| 0.00 | 0.220 | 0.337 | 1.022 | 0.166 |
| 0.73 | 0.215 | 0.329 | 1.009 | 0.205 |
| 1.47 | 0.206 | 0.311 | 0.983 | 0.388 |
| 2.23 | 0.192 | 0.298 | 0.947 | 0.467 |
| 2.99 | 0.185 | 0.274 | 0.907 | 0.474 |
| 3.75 | 0.192 | 0.251 | 0.859 | 0.541 |
| 4.49 | 0.206 | 0.233 | 0.812 | 0.565 |
| 5.28 | 0.223 | 0.224 | 0.783 | 0.503 |
| 6.08 | 0.223 | 0.221 | 0.779 | 0.448 |

Hop 3 takes the ion from the site of atom 58 in cell [−1 0 0] to that of atom 55. At the highest image its neighbours are Cu at 2.37, Ga at 2.85, Cu at 3.33, Br at 3.68, Br at 3.73, Ga at 3.82 Å. The tries that converged had saddles at 0.766, 0.766 and 0.766 eV.

| Path (Å) | x | y | z | Energy (eV) |
| --- | --- | --- | --- | --- |
| 0.00 | -0.052 | 0.955 | 0.964 | 0.460 |
| 1.30 | -0.065 | 0.939 | 0.945 | 0.403 |
| 2.60 | -0.060 | 0.945 | 0.952 | 0.420 |
| 3.89 | -0.054 | 0.933 | 0.897 | 0.527 |
| 5.20 | -0.053 | 0.903 | 0.801 | 0.766 |
| 5.99 | -0.042 | 0.879 | 0.746 | 0.709 |
| 6.77 | -0.015 | 0.860 | 0.716 | 0.587 |
| 7.55 | -0.007 | 0.857 | 0.708 | 0.357 |
| 8.34 | -0.007 | 0.860 | 0.706 | 0.342 |

Hop 4 takes the ion from the site of atom 54 in cell [0 0 0] to that of atom 34. At the highest image its neighbours are Cu at 2.43, Li at 2.53, Cu at 2.75, Na at 3.10, Na at 3.17, Br at 3.66 Å. The tries that converged had saddles at 0.589, 0.588 and 0.588 eV.

| Path (Å) | x | y | z | Energy (eV) |
| --- | --- | --- | --- | --- |
| 0.00 | 0.273 | 0.629 | 0.355 | 0.514 |
| 0.76 | 0.270 | 0.627 | 0.360 | 0.506 |
| 1.52 | 0.260 | 0.630 | 0.380 | 0.543 |
| 2.29 | 0.244 | 0.637 | 0.411 | 0.588 |
| 4.04 | 0.207 | 0.608 | 0.496 | 0.455 |
| 5.77 | 0.182 | 0.596 | 0.524 | 0.263 |
| 7.49 | 0.176 | 0.596 | 0.540 | 0.125 |
| 9.23 | 0.169 | 0.591 | 0.532 | 0.304 |
| 10.96 | 0.167 | 0.588 | 0.530 | 0.393 |

Hop 5 takes the ion from the site of atom 59 in cell [0 0 0] to that of atom 47. At the highest image its neighbours are Ga at 2.42, Na at 2.74, Cu at 2.82, Ga at 3.29, Br at 3.70, Br at 3.71 Å. The tries that converged had saddles at 1.056, 1.046 and 1.044 eV.

| Path (Å) | x | y | z | Energy (eV) |
| --- | --- | --- | --- | --- |
| 0.00 | 0.729 | 0.582 | 0.953 | 0.543 |
| 0.60 | 0.716 | 0.576 | 0.939 | 0.556 |
| 1.20 | 0.681 | 0.569 | 0.919 | 0.683 |
| 1.81 | 0.636 | 0.565 | 0.895 | 0.924 |
| 2.43 | 0.589 | 0.563 | 0.870 | 1.044 |
| 3.07 | 0.539 | 0.550 | 0.843 | 0.975 |
| 3.71 | 0.493 | 0.532 | 0.814 | 0.836 |
| 4.34 | 0.452 | 0.517 | 0.789 | 0.714 |
| 4.98 | 0.429 | 0.510 | 0.773 | 0.681 |

Hop 6 takes the ion from the site of atom 46 in cell [0 0 0] to that of atom 36. At the highest image its neighbours are Cu at 2.31, Ga at 2.90, Ga at 2.93, Cu at 3.36, Br at 3.74, Br at 3.83 Å. The tries that converged had saddles at 0.494, 0.515 and 0.493 eV.

| Path (Å) | x | y | z | Energy (eV) |
| --- | --- | --- | --- | --- |
| 0.00 | 0.581 | 0.792 | 0.684 | 0.132 |
| 1.03 | 0.589 | 0.796 | 0.674 | 0.079 |
| 2.07 | 0.607 | 0.806 | 0.660 | 0.067 |
| 3.13 | 0.604 | 0.803 | 0.665 | 0.000 |
| 4.21 | 0.626 | 0.812 | 0.641 | 0.033 |
| 5.31 | 0.657 | 0.815 | 0.592 | 0.273 |
| 6.40 | 0.675 | 0.818 | 0.538 | 0.493 |
| 7.43 | 0.674 | 0.827 | 0.479 | 0.371 |
| 8.45 | 0.678 | 0.839 | 0.461 | 0.211 |

Hop 7 takes the ion from the site of atom 58 in cell [0 0 −1] to that of atom 32. At the highest image its neighbours are Ga at 2.48, Na at 2.72, Na at 3.45, Br at 3.58, Li at 3.58, Br at 3.69 Å. The tries that converged had saddles at 0.871, 0.873 and 0.873 eV.

| Path (Å) | x | y | z | Energy (eV) |
| --- | --- | --- | --- | --- |
| 0.00 | 0.951 | 0.959 | -0.011 | 0.495 |
| 0.61 | 0.948 | 0.955 | 0.000 | 0.504 |
| 1.23 | 0.932 | 0.947 | 0.026 | 0.604 |
| 1.85 | 0.911 | 0.939 | 0.062 | 0.783 |
| 2.47 | 0.888 | 0.932 | 0.100 | 0.871 |
| 3.27 | 0.860 | 0.925 | 0.147 | 0.697 |
| 4.06 | 0.839 | 0.920 | 0.189 | 0.464 |
| 4.83 | 0.843 | 0.922 | 0.211 | 0.372 |
| 5.59 | 0.848 | 0.926 | 0.223 | 0.341 |

Hop 8 takes the ion from the site of atom 45 in cell [0 0 0] to that of atom 33. At the highest image its neighbours are Ga at 2.50, Li at 2.51, Cu at 3.39, Br at 3.68, Br at 3.70, Br at 3.83 Å. The tries that converged had saddles at 0.729, 0.722 and 0.724 eV.

| Path (Å) | x | y | z | Energy (eV) |
| --- | --- | --- | --- | --- |
| 0.00 | 0.973 | 0.741 | 0.376 | 0.472 |
| 0.66 | 0.954 | 0.734 | 0.370 | 0.474 |
| 1.31 | 0.909 | 0.716 | 0.352 | 0.554 |
| 1.96 | 0.851 | 0.690 | 0.326 | 0.670 |
| 2.60 | 0.790 | 0.658 | 0.297 | 0.722 |
| 3.20 | 0.740 | 0.625 | 0.273 | 0.694 |
| 3.79 | 0.696 | 0.592 | 0.254 | 0.640 |
| 4.37 | 0.663 | 0.564 | 0.239 | 0.594 |
| 4.95 | 0.647 | 0.549 | 0.230 | 0.593 |

Hop 9 takes the ion from the site of atom 44 in cell [0 0 0] to that of atom 43. At the highest image its neighbours are Li at 2.40, Na at 2.73, Na at 3.03, Na at 3.16, Br at 3.65, Br at 3.66 Å. The tries that converged had saddles at 0.772, 0.770 and 0.775 eV.

| Path (Å) | x | y | z | Energy (eV) |
| --- | --- | --- | --- | --- |
| 0.00 | 0.272 | 0.140 | 0.438 | 0.447 |
| 0.76 | 0.282 | 0.148 | 0.436 | 0.448 |
| 1.53 | 0.282 | 0.150 | 0.435 | 0.514 |
| 2.30 | 0.297 | 0.176 | 0.435 | 0.563 |
| 3.10 | 0.326 | 0.229 | 0.437 | 0.709 |
| 3.91 | 0.364 | 0.290 | 0.437 | 0.770 |
| 4.83 | 0.423 | 0.364 | 0.460 | 0.684 |
| 5.75 | 0.451 | 0.399 | 0.471 | 0.511 |
| 6.69 | 0.454 | 0.404 | 0.472 | 0.478 |

Hop 10 takes the ion from the site of atom 55 in cell [1 0 0] to that of atom 45. At the highest image its neighbours are Cu at 2.45, Ga at 2.69, Ga at 3.10, Cu at 3.28, Br at 3.84, Ga at 3.88 Å. The tries that converged had saddles at 0.896, 0.895 and 0.898 eV.

| Path (Å) | x | y | z | Energy (eV) |
| --- | --- | --- | --- | --- |
| 0.00 | 1.004 | 0.835 | 0.680 | 0.589 |
| 0.74 | 1.008 | 0.824 | 0.663 | 0.611 |
| 1.46 | 1.010 | 0.809 | 0.629 | 0.739 |
| 2.18 | 1.016 | 0.819 | 0.591 | 0.895 |
| 2.81 | 1.021 | 0.814 | 0.548 | 0.818 |
| 3.44 | 1.020 | 0.798 | 0.502 | 0.684 |
| 4.06 | 1.015 | 0.777 | 0.460 | 0.557 |
| 4.67 | 1.007 | 0.763 | 0.428 | 0.473 |
| 5.28 | 1.001 | 0.760 | 0.414 | 0.457 |

Hop 11 takes the ion from the site of atom 54 in cell [1 0 0] to that of atom 42. At the highest image its neighbours are Li at 2.42, Li at 2.43, Na at 3.05, Br at 3.55, Na at 3.61, Na at 3.64 Å. The tries that converged had saddles at 0.719, 0.721 and 0.719 eV.

| Path (Å) | x | y | z | Energy (eV) |
| --- | --- | --- | --- | --- |
| 0.00 | 1.272 | 0.631 | 0.326 | 0.584 |
| 0.69 | 1.266 | 0.630 | 0.320 | 0.624 |
| 1.38 | 1.242 | 0.617 | 0.301 | 0.603 |
| 2.06 | 1.208 | 0.603 | 0.281 | 0.602 |
| 2.74 | 1.160 | 0.579 | 0.253 | 0.652 |
| 3.44 | 1.107 | 0.555 | 0.223 | 0.719 |
| 4.31 | 1.034 | 0.513 | 0.180 | 0.635 |
| 5.20 | 0.978 | 0.484 | 0.147 | 0.460 |
| 6.10 | 0.957 | 0.466 | 0.134 | 0.394 |

Hop 12 takes the ion from the site of atom 50 in cell [0 0 0] to that of atom 41. At the highest image its neighbours are Li at 2.51, Li at 2.52, Na at 2.86, Cu at 3.28, Br at 3.64, Br at 3.74 Å. The tries that converged had saddles at 0.795, 0.795 and 0.794 eV.

| Path (Å) | x | y | z | Energy (eV) |
| --- | --- | --- | --- | --- |
| 0.00 | 0.404 | 0.725 | 0.111 | 0.654 |
| 0.70 | 0.384 | 0.751 | 0.128 | 0.633 |
| 1.40 | 0.364 | 0.771 | 0.141 | 0.662 |
| 2.08 | 0.326 | 0.776 | 0.136 | 0.794 |
| 2.65 | 0.283 | 0.780 | 0.129 | 0.695 |
| 3.22 | 0.241 | 0.785 | 0.122 | 0.520 |
| 3.78 | 0.203 | 0.791 | 0.118 | 0.364 |
| 4.34 | 0.172 | 0.795 | 0.116 | 0.283 |
| 4.90 | 0.152 | 0.793 | 0.116 | 0.269 |

Hop 13 takes the ion from the site of atom 56 in cell [0 0 0] to that of atom 47. At the highest image its neighbours are Ga at 2.46, Na at 3.08, Cu at 3.24, Na at 3.31, Br at 3.49, Br at 3.49 Å. The tries that converged had saddles at 1.028, 1.019 and 1.028 eV.

| Path (Å) | x | y | z | Energy (eV) |
| --- | --- | --- | --- | --- |
| 0.00 | 0.622 | 0.305 | 0.666 | 0.543 |
| 0.84 | 0.618 | 0.319 | 0.682 | 0.581 |
| 1.67 | 0.598 | 0.340 | 0.700 | 0.736 |
| 2.50 | 0.569 | 0.366 | 0.721 | 0.935 |
| 3.32 | 0.537 | 0.397 | 0.738 | 1.019 |
| 4.10 | 0.498 | 0.431 | 0.748 | 0.920 |
| 4.87 | 0.466 | 0.473 | 0.762 | 0.652 |
| 5.63 | 0.438 | 0.500 | 0.771 | 0.407 |
| 6.38 | 0.427 | 0.509 | 0.774 | 0.338 |

Hop 14 takes the ion from the site of atom 53 in cell [0 0 0] to that of atom 40. At the highest image its neighbours are Li at 2.45, Li at 2.46, Na at 2.97, Br at 3.72, Br at 3.73, Br at 3.79 Å. The tries that converged had saddles at 0.621, 0.623 and 0.649 eV.

| Path (Å) | x | y | z | Energy (eV) |
| --- | --- | --- | --- | --- |
| 0.00 | 0.532 | 0.038 | 0.314 | 0.385 |
| 0.66 | 0.516 | 0.047 | 0.303 | 0.410 |
| 1.33 | 0.481 | 0.056 | 0.284 | 0.510 |
| 2.00 | 0.444 | 0.072 | 0.261 | 0.599 |
| 2.67 | 0.428 | 0.097 | 0.238 | 0.621 |
| 3.36 | 0.414 | 0.118 | 0.214 | 0.588 |
| 4.05 | 0.404 | 0.134 | 0.195 | 0.545 |
| 4.74 | 0.396 | 0.143 | 0.183 | 0.486 |
| 5.43 | 0.387 | 0.151 | 0.175 | 0.467 |

Hop 15 takes the ion from the site of atom 45 in cell [0 0 0] to that of atom 42. At the highest image its neighbours are Li at 2.47, Li at 2.59, Na at 3.10, Li at 3.21, Br at 3.50, Br at 3.74 Å. The tries that converged had saddles at 0.924, 0.924 and 0.924 eV.

| Path (Å) | x | y | z | Energy (eV) |
| --- | --- | --- | --- | --- |
| 0.00 | 0.981 | 0.730 | 0.369 | 0.587 |
| 0.60 | 0.980 | 0.710 | 0.356 | 0.607 |
| 1.20 | 0.984 | 0.684 | 0.330 | 0.701 |
| 1.81 | 0.989 | 0.654 | 0.293 | 0.845 |
| 2.41 | 0.994 | 0.625 | 0.254 | 0.924 |
| 3.20 | 0.978 | 0.571 | 0.205 | 0.869 |
| 3.99 | 0.954 | 0.518 | 0.167 | 0.715 |
| 4.79 | 0.940 | 0.483 | 0.147 | 0.625 |
| 5.58 | 0.930 | 0.457 | 0.137 | 0.589 |

Hop 16 takes the ion from the site of atom 52 in cell [0 0 0] to that of atom 35. At the highest image its neighbours are Ga at 2.50, Li at 2.52, Li at 3.36, Br at 3.55, Br at 3.75, Br at 3.77 Å. The tries that converged had saddles at 0.922, 0.937 and 0.924 eV.

| Path (Å) | x | y | z | Energy (eV) |
| --- | --- | --- | --- | --- |
| 0.00 | 0.781 | 0.369 | 0.365 | 0.555 |
| 0.66 | 0.777 | 0.356 | 0.381 | 0.586 |
| 1.33 | 0.781 | 0.336 | 0.407 | 0.705 |
| 2.00 | 0.796 | 0.314 | 0.436 | 0.858 |
| 2.67 | 0.823 | 0.294 | 0.466 | 0.922 |
| 3.60 | 0.879 | 0.277 | 0.501 | 0.733 |
| 4.54 | 0.916 | 0.255 | 0.526 | 0.566 |
| 5.48 | 0.929 | 0.249 | 0.538 | 0.609 |
| 6.42 | 0.933 | 0.249 | 0.545 | 0.539 |

Hop 17 takes the ion from the site of atom 41 in cell [0 0 1] to that of atom 38. At the highest image its neighbours are Ga at 2.48, Li at 2.56, Na at 3.13, Br at 3.59, Br at 3.60, Br at 3.60 Å. The tries that converged had saddles at 1.035, 1.032 and 1.028 eV.

| Path (Å) | x | y | z | Energy (eV) |
| --- | --- | --- | --- | --- |
| 0.00 | 0.137 | 0.804 | 1.121 | 0.533 |
| 0.70 | 0.123 | 0.773 | 1.111 | 0.581 |
| 1.40 | 0.112 | 0.729 | 1.085 | 0.748 |
| 2.11 | 0.095 | 0.677 | 1.047 | 0.948 |
| 2.82 | 0.081 | 0.622 | 1.003 | 1.028 |
| 3.53 | 0.079 | 0.575 | 0.957 | 0.966 |
| 4.25 | 0.083 | 0.537 | 0.915 | 0.813 |
| 4.97 | 0.084 | 0.505 | 0.882 | 0.692 |
| 5.69 | 0.086 | 0.496 | 0.873 | 0.648 |

Hop 18 takes the ion from the site of atom 52 in cell [0 0 0] to that of atom 49. At the highest image its neighbours are Li at 2.40, Li at 2.45, Na at 3.00, Li at 3.33, Br at 3.51, Br at 3.75 Å. The tries that converged had saddles at 0.844, 0.843 and 0.844 eV.

| Path (Å) | x | y | z | Energy (eV) |
| --- | --- | --- | --- | --- |
| 0.00 | 0.774 | 0.360 | 0.353 | 0.492 |
| 0.69 | 0.776 | 0.346 | 0.338 | 0.519 |
| 1.39 | 0.775 | 0.313 | 0.303 | 0.649 |
| 2.08 | 0.771 | 0.274 | 0.258 | 0.800 |
| 2.75 | 0.754 | 0.226 | 0.213 | 0.843 |
| 3.37 | 0.731 | 0.179 | 0.175 | 0.756 |
| 3.97 | 0.708 | 0.137 | 0.140 | 0.615 |
| 4.57 | 0.694 | 0.115 | 0.115 | 0.548 |
| 5.17 | 0.687 | 0.107 | 0.102 | 0.538 |

Hop 19 takes the ion from the site of atom 50 in cell [0 0 1] to that of atom 38. At the highest image its neighbours are Li at 2.40, Cu at 2.48, Na at 2.95, Br at 3.57, Ga at 3.59, Br at 3.59 Å. The tries that converged had saddles at 0.967, 0.967 and 0.967 eV.

| Path (Å) | x | y | z | Energy (eV) |
| --- | --- | --- | --- | --- |
| 0.00 | 0.420 | 0.695 | 1.090 | 0.535 |
| 1.13 | 0.419 | 0.687 | 1.091 | 0.530 |
| 2.26 | 0.387 | 0.672 | 1.068 | 0.800 |
| 3.37 | 0.301 | 0.623 | 1.005 | 0.967 |
| 4.08 | 0.250 | 0.600 | 0.968 | 0.874 |
| 4.78 | 0.197 | 0.567 | 0.936 | 0.712 |
| 5.48 | 0.146 | 0.533 | 0.910 | 0.468 |
| 6.18 | 0.103 | 0.503 | 0.887 | 0.303 |
| 6.88 | 0.089 | 0.495 | 0.876 | 0.269 |

Hop 20 takes the ion from the site of atom 60 in cell [0 0 0] to that of atom 48. At the highest image its neighbours are Cu at 2.38, Ga at 2.84, Na at 2.91, Ga at 3.54, Br at 3.59, Br at 3.66 Å. The tries that converged had saddles at 0.616, 0.615 and 0.615 eV.

| Path (Å) | x | y | z | Energy (eV) |
| --- | --- | --- | --- | --- |
| 0.00 | 0.531 | 0.248 | 0.929 | 0.168 |
| 0.89 | 0.513 | 0.242 | 0.906 | 0.283 |
| 1.76 | 0.486 | 0.234 | 0.868 | 0.305 |
| 2.64 | 0.472 | 0.229 | 0.857 | 0.334 |
| 3.52 | 0.409 | 0.215 | 0.830 | 0.484 |
| 4.40 | 0.335 | 0.208 | 0.799 | 0.615 |
| 5.14 | 0.281 | 0.207 | 0.776 | 0.582 |
| 5.87 | 0.243 | 0.212 | 0.763 | 0.557 |
| 6.60 | 0.230 | 0.213 | 0.758 | 0.508 |

Hop 21 takes the ion from the site of atom 47 in cell [0 0 0] to that of atom 46. At the highest image its neighbours are Cu at 2.38, Na at 3.04, Cu at 3.17, Ga at 3.25, Ga at 3.42, Br at 3.75 Å. The tries that converged had saddles at 0.873, 0.868 and 0.875 eV.

| Path (Å) | x | y | z | Energy (eV) |
| --- | --- | --- | --- | --- |
| 0.00 | 0.430 | 0.539 | 0.770 | 0.210 |
| 0.91 | 0.435 | 0.554 | 0.769 | 0.225 |
| 1.83 | 0.456 | 0.593 | 0.758 | 0.363 |
| 2.75 | 0.491 | 0.647 | 0.752 | 0.641 |
| 3.69 | 0.516 | 0.708 | 0.752 | 0.868 |
| 4.60 | 0.524 | 0.730 | 0.733 | 0.778 |
| 5.52 | 0.527 | 0.745 | 0.694 | 0.587 |
| 6.44 | 0.539 | 0.756 | 0.696 | 0.582 |
| 7.38 | 0.557 | 0.766 | 0.688 | 0.544 |

Hop 22 takes the ion from the site of atom 52 in cell [−1 0 0] to that of atom 31. At the highest image its neighbours are Li at 2.47, Li at 2.52, Ga at 2.97, Na at 3.46, Br at 3.53, Br at 3.63 Å. The tries that converged had saddles at 0.942, 0.946 and 0.945 eV.

| Path (Å) | x | y | z | Energy (eV) |
| --- | --- | --- | --- | --- |
| 0.00 | -0.194 | 0.379 | 0.364 | 0.571 |
| 0.62 | -0.173 | 0.379 | 0.360 | 0.596 |
| 1.24 | -0.138 | 0.372 | 0.355 | 0.708 |
| 1.87 | -0.097 | 0.360 | 0.348 | 0.864 |
| 2.49 | -0.055 | 0.345 | 0.339 | 0.942 |
| 3.17 | -0.014 | 0.325 | 0.324 | 0.875 |
| 3.86 | 0.019 | 0.307 | 0.310 | 0.724 |
| 4.56 | 0.046 | 0.292 | 0.299 | 0.579 |
| 5.25 | 0.059 | 0.281 | 0.292 | 0.539 |

Hop 23 takes the ion from the site of atom 60 in cell [0 0 −1] to that of atom 33. At the highest image its neighbours are Li at 2.38, Na at 2.79, Na at 3.21, Na at 3.45, Br at 3.61, Li at 3.64 Å. The tries that converged had saddles at 0.893, 0.898 and 0.891 eV.

| Path (Å) | x | y | z | Energy (eV) |
| --- | --- | --- | --- | --- |
| 0.00 | 0.541 | 0.259 | -0.043 | 0.469 |
| 0.65 | 0.545 | 0.273 | -0.027 | 0.485 |
| 1.29 | 0.553 | 0.308 | 0.006 | 0.624 |
| 1.90 | 0.565 | 0.348 | 0.044 | 0.809 |
| 2.51 | 0.576 | 0.388 | 0.083 | 0.891 |
| 3.17 | 0.594 | 0.432 | 0.124 | 0.800 |
| 3.84 | 0.605 | 0.463 | 0.155 | 0.632 |
| 4.50 | 0.609 | 0.491 | 0.190 | 0.525 |
| 5.17 | 0.618 | 0.511 | 0.210 | 0.508 |

Hop 24 takes the ion from the site of atom 49 in cell [0 1 1] to that of atom 37. At the highest image its neighbours are Li at 2.53, Na at 2.86, Cu at 2.91, Ga at 3.08, Li at 3.35, Na at 3.60 Å. The tries that converged had saddles at 0.995, 0.996 and 0.994 eV.

| Path (Å) | x | y | z | Energy (eV) |
| --- | --- | --- | --- | --- |
| 0.00 | 0.663 | 1.066 | 1.072 | 0.715 |
| 0.51 | 0.647 | 1.056 | 1.059 | 0.742 |
| 1.04 | 0.618 | 1.034 | 1.039 | 0.872 |
| 1.58 | 0.587 | 1.005 | 1.016 | 0.994 |
| 2.20 | 0.541 | 0.971 | 0.990 | 0.903 |
| 2.82 | 0.485 | 0.944 | 0.966 | 0.797 |
| 3.45 | 0.428 | 0.913 | 0.939 | 0.667 |
| 4.08 | 0.377 | 0.879 | 0.916 | 0.544 |
| 4.71 | 0.342 | 0.853 | 0.902 | 0.495 |

Hop 25 takes the ion from the site of atom 53 in cell [0 1 0] to that of atom 36. At the highest image its neighbours are Cu at 2.32, Cu at 2.51, Ga at 3.04, Ga at 3.04, Br at 3.66, Br at 3.87 Å. The tries that converged had saddles at 0.474 and 0.466 eV.

| Path (Å) | x | y | z | Energy (eV) |
| --- | --- | --- | --- | --- |
| 0.00 | 0.555 | 1.033 | 0.347 | 0.135 |
| 0.99 | 0.566 | 1.038 | 0.364 | 0.131 |
| 1.99 | 0.566 | 1.037 | 0.364 | 0.098 |
| 3.00 | 0.569 | 1.036 | 0.388 | 0.108 |
| 4.01 | 0.574 | 1.014 | 0.418 | 0.299 |
| 5.03 | 0.593 | 0.975 | 0.443 | 0.329 |
| 6.06 | 0.619 | 0.949 | 0.455 | 0.377 |
| 7.07 | 0.652 | 0.916 | 0.462 | 0.456 |
| 8.09 | 0.676 | 0.872 | 0.461 | 0.466 |

Hop 26 takes the ion from the site of atom 49 in cell [0 0 0] to that of atom 40. At the highest image its neighbours are Li at 2.46, Li at 2.51, Ga at 3.52, Br at 3.60, Br at 3.61, Li at 3.61 Å. The tries that converged had saddles at 1.089, 1.088 and 1.087 eV.

| Path (Å) | x | y | z | Energy (eV) |
| --- | --- | --- | --- | --- |
| 0.00 | 0.689 | 0.106 | 0.085 | 0.382 |
| 0.67 | 0.660 | 0.105 | 0.094 | 0.442 |
| 1.34 | 0.615 | 0.108 | 0.105 | 0.655 |
| 1.99 | 0.566 | 0.116 | 0.114 | 0.945 |
| 2.64 | 0.518 | 0.127 | 0.124 | 1.087 |
| 3.40 | 0.466 | 0.142 | 0.140 | 0.954 |
| 4.14 | 0.425 | 0.154 | 0.160 | 0.704 |
| 4.87 | 0.397 | 0.163 | 0.171 | 0.527 |
| 5.58 | 0.379 | 0.164 | 0.172 | 0.493 |

Hop 27 takes the ion from the site of atom 57 in cell [0 0 0] to that of atom 46. At the highest image its neighbours are Cu at 2.33, Cu at 2.67, Cu at 2.75, Na at 2.81, Br at 3.68, Cu at 3.70 Å. The tries that converged had saddles at 0.724, 0.718 and 0.712 eV.

| Path (Å) | x | y | z | Energy (eV) |
| --- | --- | --- | --- | --- |
| 0.00 | 0.384 | 0.949 | 0.616 | 0.212 |
| 1.13 | 0.394 | 0.934 | 0.622 | 0.225 |
| 2.27 | 0.423 | 0.896 | 0.639 | 0.410 |
| 3.42 | 0.456 | 0.839 | 0.664 | 0.624 |
| 4.59 | 0.488 | 0.796 | 0.683 | 0.641 |
| 5.74 | 0.517 | 0.779 | 0.683 | 0.712 |
| 8.07 | 0.564 | 0.783 | 0.685 | 0.512 |
| 10.42 | 0.546 | 0.779 | 0.686 | 0.658 |
| 12.75 | 0.572 | 0.789 | 0.692 | 0.687 |

Hop 28 takes the ion from the site of atom 47 in cell [0 0 0] to that of atom 43. At the highest image its neighbours are Ga at 2.54, Cu at 2.67, Na at 2.74, Br at 3.51, Br at 3.60, Cu at 3.71 Å.

| Path (Å) | x | y | z | Energy (eV) |
| --- | --- | --- | --- | --- |
| 0.00 | 0.421 | 0.510 | 0.754 | 0.446 |
| 0.77 | 0.422 | 0.511 | 0.740 | 0.482 |
| 1.55 | 0.427 | 0.510 | 0.709 | 0.669 |
| 2.33 | 0.437 | 0.498 | 0.661 | 1.029 |
| 3.12 | 0.446 | 0.474 | 0.609 | 1.179 |
| 3.80 | 0.449 | 0.452 | 0.559 | 1.053 |
| 4.48 | 0.450 | 0.435 | 0.513 | 0.729 |
| 5.14 | 0.454 | 0.427 | 0.486 | 0.567 |
| 5.79 | 0.460 | 0.426 | 0.477 | 0.545 |

Hop 29 takes the ion from the site of atom 60 in cell [0 0 −1] to that of atom 49. At the highest image its neighbours are Li at 2.43, Na at 2.70, Na at 2.97, Na at 3.18, Br at 3.68, Br at 3.83 Å. The tries that converged had saddles at 0.639, 0.640 and 0.641 eV.

| Path (Å) | x | y | z | Energy (eV) |
| --- | --- | --- | --- | --- |
| 0.00 | 0.550 | 0.241 | -0.047 | 0.495 |
| 0.58 | 0.562 | 0.231 | -0.041 | 0.512 |
| 1.16 | 0.585 | 0.214 | -0.030 | 0.583 |
| 1.74 | 0.617 | 0.198 | -0.015 | 0.630 |
| 2.33 | 0.642 | 0.176 | 0.003 | 0.639 |
| 2.90 | 0.652 | 0.150 | 0.021 | 0.628 |
| 3.48 | 0.661 | 0.128 | 0.040 | 0.566 |
| 4.07 | 0.671 | 0.116 | 0.062 | 0.516 |
| 4.66 | 0.676 | 0.111 | 0.076 | 0.509 |

Hop 30 takes the ion from the site of atom 52 in cell [0 0 0] to that of atom 33. At the highest image its neighbours are Li at 2.44, Ga at 2.57, Li at 3.39, Na at 3.52, Br at 3.63, Br at 3.64 Å. The tries that converged had saddles at 0.894, 0.892 and 0.891 eV.

| Path (Å) | x | y | z | Energy (eV) |
| --- | --- | --- | --- | --- |
| 0.00 | 0.778 | 0.380 | 0.361 | 0.470 |
| 0.70 | 0.775 | 0.386 | 0.351 | 0.502 |
| 1.40 | 0.765 | 0.406 | 0.333 | 0.627 |
| 2.09 | 0.739 | 0.425 | 0.308 | 0.790 |
| 2.77 | 0.704 | 0.445 | 0.284 | 0.891 |
| 3.44 | 0.672 | 0.467 | 0.261 | 0.778 |
| 4.09 | 0.648 | 0.490 | 0.241 | 0.616 |
| 4.74 | 0.637 | 0.509 | 0.229 | 0.550 |
| 5.37 | 0.630 | 0.512 | 0.228 | 0.539 |

Hop 31 takes the ion from the site of atom 49 in cell [0 1 0] to that of atom 32. At the highest image its neighbours are Li at 2.52, Ga at 2.58, Cu at 3.15, Li at 3.21, Br at 3.59, Br at 3.60 Å. The tries that converged had saddles at 0.837, 0.845 and 0.834 eV.

| Path (Å) | x | y | z | Energy (eV) |
| --- | --- | --- | --- | --- |
| 0.00 | 0.682 | 1.078 | 0.090 | 0.493 |
| 0.67 | 0.689 | 1.069 | 0.105 | 0.515 |
| 1.34 | 0.702 | 1.052 | 0.124 | 0.600 |
| 2.02 | 0.721 | 1.028 | 0.145 | 0.735 |
| 2.71 | 0.745 | 1.001 | 0.166 | 0.834 |
| 3.38 | 0.772 | 0.979 | 0.187 | 0.730 |
| 4.04 | 0.800 | 0.959 | 0.204 | 0.583 |
| 4.71 | 0.816 | 0.941 | 0.214 | 0.510 |
| 5.37 | 0.825 | 0.930 | 0.220 | 0.493 |

Hop 32 takes the ion from the site of atom 36 in cell [0 0 0] to that of atom 33. At the highest image its neighbours are Cu at 2.38, Cu at 2.54, Ga at 2.79, Ga at 3.04, Br at 3.67, Br at 3.80 Å. The tries that converged had saddles at 0.469, 0.469 and 0.476 eV.

| Path (Å) | x | y | z | Energy (eV) |
| --- | --- | --- | --- | --- |
| 0.00 | 0.679 | 0.848 | 0.456 | 0.469 |
| 1.50 | 0.669 | 0.800 | 0.417 | 0.425 |
| 3.01 | 0.631 | 0.693 | 0.339 | 0.380 |
| 4.51 | 0.623 | 0.634 | 0.286 | 0.299 |
| 5.99 | 0.627 | 0.580 | 0.253 | 0.162 |
| 7.47 | 0.630 | 0.548 | 0.232 | 0.021 |
| 8.95 | 0.632 | 0.557 | 0.232 | 0.102 |
| 10.43 | 0.636 | 0.547 | 0.229 | 0.138 |
| 11.93 | 0.632 | 0.539 | 0.226 | 0.133 |

Hop 33 takes the ion from the site of atom 54 in cell [0 0 0] to that of atom 36. At the highest image its neighbours are Cu at 2.32, Cu at 2.40, Ga at 3.00, Ga at 3.15, Br at 3.68, Br at 3.77 Å. The tries that converged had saddles at 0.405, 0.398 and 0.392 eV.

| Path (Å) | x | y | z | Energy (eV) |
| --- | --- | --- | --- | --- |
| 0.00 | 0.306 | 0.644 | 0.335 | 0.133 |
| 1.49 | 0.397 | 0.692 | 0.344 | 0.190 |
| 2.98 | 0.412 | 0.700 | 0.351 | 0.122 |
| 4.48 | 0.419 | 0.704 | 0.350 | 0.046 |
| 5.98 | 0.408 | 0.698 | 0.348 | 0.118 |
| 7.47 | 0.420 | 0.703 | 0.352 | 0.007 |
| 8.95 | 0.452 | 0.719 | 0.365 | 0.078 |
| 10.43 | 0.547 | 0.755 | 0.403 | 0.336 |
| 11.91 | 0.648 | 0.820 | 0.441 | 0.392 |

Hop 34 takes the ion from the site of atom 59 in cell [0 0 0] to that of atom 56. At the highest image its neighbours are Ga at 2.49, Na at 2.73, Na at 3.05, Br at 3.45, Br at 3.56, Ga at 3.83 Å. The tries that converged had saddles at 0.994, 0.994 and 0.994 eV.

| Path (Å) | x | y | z | Energy (eV) |
| --- | --- | --- | --- | --- |
| 0.00 | 0.754 | 0.588 | 0.976 | 0.339 |
| 0.88 | 0.740 | 0.571 | 0.960 | 0.363 |
| 1.77 | 0.714 | 0.530 | 0.914 | 0.575 |
| 2.65 | 0.677 | 0.473 | 0.850 | 0.895 |
| 3.53 | 0.641 | 0.414 | 0.787 | 0.994 |
| 4.78 | 0.615 | 0.350 | 0.720 | 0.823 |
| 6.03 | 0.606 | 0.321 | 0.685 | 0.572 |
| 7.29 | 0.610 | 0.307 | 0.662 | 0.535 |
| 8.56 | 0.611 | 0.305 | 0.667 | 0.688 |

Hop 35 takes the ion from the site of atom 51 in cell [0 0 1] to that of atom 38. At the highest image its neighbours are Li at 2.44, Cu at 2.50, Na at 3.19, Na at 3.20, Na at 3.43, Br at 3.63 Å. The tries that converged had saddles at 0.952, 0.954 and 0.953 eV.

| Path (Å) | x | y | z | Energy (eV) |
| --- | --- | --- | --- | --- |
| 0.00 | 0.220 | 0.347 | 1.038 | 0.533 |
| 0.96 | 0.210 | 0.362 | 1.031 | 0.575 |
| 1.90 | 0.190 | 0.383 | 1.014 | 0.736 |
| 2.84 | 0.157 | 0.404 | 0.976 | 0.872 |
| 3.77 | 0.127 | 0.434 | 0.943 | 0.952 |
| 4.49 | 0.108 | 0.462 | 0.918 | 0.844 |
| 5.21 | 0.093 | 0.484 | 0.897 | 0.599 |
| 5.92 | 0.085 | 0.492 | 0.880 | 0.470 |
| 6.62 | 0.081 | 0.493 | 0.867 | 0.447 |

Hop 36 takes the ion from the site of atom 53 in cell [0 1 0] to that of atom 50. At the highest image its neighbours are Cu at 2.33, Li at 2.45, Na at 2.89, Br at 3.53, Li at 3.70, Br at 3.87 Å. The tries that converged had saddles at 0.498, 0.503 and 0.500 eV.

| Path (Å) | x | y | z | Energy (eV) |
| --- | --- | --- | --- | --- |
| 0.00 | 0.530 | 1.018 | 0.315 | 0.268 |
| 0.69 | 0.518 | 1.008 | 0.305 | 0.265 |
| 1.36 | 0.497 | 0.970 | 0.276 | 0.340 |
| 2.04 | 0.473 | 0.918 | 0.241 | 0.460 |
| 2.70 | 0.452 | 0.864 | 0.204 | 0.498 |
| 3.39 | 0.434 | 0.814 | 0.171 | 0.481 |
| 4.09 | 0.424 | 0.772 | 0.140 | 0.470 |
| 4.79 | 0.427 | 0.740 | 0.112 | 0.465 |
| 5.50 | 0.431 | 0.723 | 0.103 | 0.467 |

Hop 37 takes the ion from the site of atom 52 in cell [−1 0 0] to that of atom 34. At the highest image its neighbours are Li at 2.41, Ga at 2.63, Ga at 3.10, Cu at 3.23, Br at 3.65, Br at 3.81 Å. The tries that converged had saddles at 0.928, 0.928 and 0.928 eV.

| Path (Å) | x | y | z | Energy (eV) |
| --- | --- | --- | --- | --- |
| 0.00 | -0.204 | 0.384 | 0.377 | 0.515 |
| 0.68 | -0.189 | 0.394 | 0.384 | 0.523 |
| 1.37 | -0.151 | 0.429 | 0.404 | 0.639 |
| 2.06 | -0.100 | 0.475 | 0.431 | 0.823 |
| 2.75 | -0.043 | 0.521 | 0.462 | 0.928 |
| 3.43 | 0.011 | 0.553 | 0.489 | 0.808 |
| 4.11 | 0.068 | 0.568 | 0.517 | 0.672 |
| 4.79 | 0.115 | 0.579 | 0.542 | 0.562 |
| 5.47 | 0.141 | 0.585 | 0.558 | 0.538 |

Hop 38 takes the ion from the site of atom 59 in cell [−1 0 −1] to that of atom 41. At the highest image its neighbours are Li at 2.48, Ga at 2.69, Na at 3.45, Na at 3.64, Ga at 3.68, Br at 3.69 Å. The tries that converged had saddles at 0.992, 0.994 and 0.993 eV.

| Path (Å) | x | y | z | Energy (eV) |
| --- | --- | --- | --- | --- |
| 0.00 | -0.236 | 0.600 | -0.034 | 0.646 |
| 0.58 | -0.212 | 0.617 | -0.019 | 0.684 |
| 1.16 | -0.167 | 0.641 | 0.000 | 0.798 |
| 1.74 | -0.116 | 0.667 | 0.021 | 0.924 |
| 2.31 | -0.064 | 0.698 | 0.045 | 0.992 |
| 2.95 | -0.005 | 0.731 | 0.072 | 0.916 |
| 3.61 | 0.050 | 0.755 | 0.096 | 0.771 |
| 4.27 | 0.090 | 0.773 | 0.114 | 0.695 |
| 4.94 | 0.111 | 0.780 | 0.117 | 0.682 |

Hop 39 takes the ion from the site of atom 41 in cell [0 0 1] to that of atom 37. At the highest image its neighbours are Ga at 2.47, Li at 2.51, Ga at 3.56, Br at 3.59, Br at 3.67, Na at 3.69 Å. The tries that converged had saddles at 1.149, 1.151 and 1.150 eV.

| Path (Å) | x | y | z | Energy (eV) |
| --- | --- | --- | --- | --- |
| 0.00 | 0.148 | 0.812 | 1.119 | 0.716 |
| 0.76 | 0.169 | 0.825 | 1.103 | 0.747 |
| 1.52 | 0.191 | 0.838 | 1.073 | 0.886 |
| 2.26 | 0.215 | 0.851 | 1.032 | 1.071 |
| 2.98 | 0.245 | 0.856 | 0.989 | 1.149 |
| 3.63 | 0.276 | 0.852 | 0.954 | 1.071 |
| 4.27 | 0.307 | 0.844 | 0.925 | 0.905 |
| 4.92 | 0.332 | 0.838 | 0.904 | 0.683 |
| 5.56 | 0.336 | 0.843 | 0.895 | 0.659 |

Hop 40 takes the ion from the site of atom 43 in cell [0 0 0] to that of atom 40. At the highest image its neighbours are Li at 2.39, Na at 2.69, Na at 3.01, Na at 3.39, Br at 3.63, Br at 3.74 Å. The tries that converged had saddles at 0.739, 0.736 and 0.738 eV.

| Path (Å) | x | y | z | Energy (eV) |
| --- | --- | --- | --- | --- |
| 0.00 | 0.470 | 0.413 | 0.457 | 0.383 |
| 0.75 | 0.475 | 0.414 | 0.451 | 0.459 |
| 1.51 | 0.466 | 0.393 | 0.428 | 0.538 |
| 2.29 | 0.443 | 0.347 | 0.379 | 0.666 |
| 3.08 | 0.421 | 0.294 | 0.322 | 0.736 |
| 3.76 | 0.421 | 0.263 | 0.280 | 0.675 |
| 4.45 | 0.418 | 0.237 | 0.244 | 0.549 |
| 5.16 | 0.404 | 0.211 | 0.213 | 0.471 |
| 5.88 | 0.393 | 0.190 | 0.190 | 0.446 |

Hop 41 takes the ion from the site of atom 54 in cell [0 0 0] to that of atom 50. At the highest image its neighbours are Cu at 2.55, Cu at 2.59, Li at 2.72, Na at 2.86, Na at 3.09, Br at 3.64 Å. The tries that converged had saddles at 0.472, 0.441 and 0.479 eV.

| Path (Å) | x | y | z | Energy (eV) |
| --- | --- | --- | --- | --- |
| 0.00 | 0.293 | 0.641 | 0.324 | 0.268 |
| 0.97 | 0.324 | 0.661 | 0.314 | 0.347 |
| 1.92 | 0.364 | 0.684 | 0.302 | 0.441 |
| 2.79 | 0.357 | 0.678 | 0.276 | 0.385 |
| 3.65 | 0.359 | 0.674 | 0.252 | 0.347 |
| 4.50 | 0.371 | 0.674 | 0.224 | 0.383 |
| 5.35 | 0.389 | 0.682 | 0.179 | 0.430 |
| 6.20 | 0.406 | 0.690 | 0.129 | 0.405 |
| 7.05 | 0.417 | 0.691 | 0.102 | 0.394 |

Hop 42 takes the ion from the site of atom 53 in cell [0 0 0] to that of atom 49. At the highest image its neighbours are Li at 2.45, Li at 2.50, Cu at 2.75, Ga at 3.07, Br at 3.57, Br at 3.70 Å. The tries that converged had saddles at 0.803, 0.800 and 0.804 eV.

| Path (Å) | x | y | z | Energy (eV) |
| --- | --- | --- | --- | --- |
| 0.00 | 0.547 | 0.031 | 0.323 | 0.494 |
| 0.75 | 0.559 | 0.032 | 0.304 | 0.522 |
| 1.51 | 0.582 | 0.037 | 0.278 | 0.600 |
| 2.27 | 0.609 | 0.036 | 0.238 | 0.730 |
| 3.02 | 0.638 | 0.031 | 0.196 | 0.800 |
| 3.83 | 0.656 | 0.047 | 0.161 | 0.692 |
| 4.63 | 0.676 | 0.069 | 0.131 | 0.563 |
| 5.42 | 0.682 | 0.083 | 0.108 | 0.492 |
| 6.21 | 0.682 | 0.090 | 0.090 | 0.467 |

Hop 43 takes the ion from the site of atom 56 in cell [0 0 0] to that of atom 43. At the highest image its neighbours are Li at 2.49, Ga at 2.53, Na at 3.03, Br at 3.46, Br at 3.63, Cu at 3.66 Å. The tries that converged had saddles at 0.704, 0.896 and 0.701 eV.

| Path (Å) | x | y | z | Energy (eV) |
| --- | --- | --- | --- | --- |
| 0.00 | 0.616 | 0.315 | 0.659 | 0.446 |
| 1.46 | 0.608 | 0.320 | 0.655 | 0.389 |
| 2.92 | 0.555 | 0.320 | 0.604 | 0.568 |
| 4.38 | 0.509 | 0.351 | 0.553 | 0.701 |
| 6.13 | 0.481 | 0.420 | 0.494 | 0.514 |
| 7.89 | 0.488 | 0.434 | 0.489 | 0.415 |
| 9.67 | 0.486 | 0.426 | 0.473 | 0.463 |
| 11.44 | 0.486 | 0.433 | 0.472 | 0.419 |
| 13.22 | 0.478 | 0.422 | 0.478 | 0.338 |

Hop 44 takes the ion from the site of atom 51 in cell [1 0 0] to that of atom 42. At the highest image its neighbours are Li at 2.40, Na at 2.67, Na at 3.03, Br at 3.49, Na at 3.49, Li at 3.50 Å. The tries that converged had saddles at 0.954, 0.954 and 0.955 eV.

| Path (Å) | x | y | z | Energy (eV) |
| --- | --- | --- | --- | --- |
| 0.00 | 1.215 | 0.355 | 0.044 | 0.586 |
| 0.64 | 1.205 | 0.365 | 0.046 | 0.602 |
| 1.31 | 1.184 | 0.379 | 0.052 | 0.681 |
| 1.98 | 1.149 | 0.394 | 0.064 | 0.847 |
| 2.67 | 1.105 | 0.409 | 0.080 | 0.954 |
| 3.49 | 1.049 | 0.429 | 0.098 | 0.818 |
| 4.31 | 0.997 | 0.445 | 0.112 | 0.601 |
| 5.15 | 0.960 | 0.456 | 0.119 | 0.497 |
| 6.00 | 0.950 | 0.456 | 0.121 | 0.448 |

Hop 45 takes the ion from the site of atom 50 in cell [0 0 0] to that of atom 32. At the highest image its neighbours are Cu at 2.31, Ga at 2.69, Na at 3.17, Br at 3.48, Li at 3.65, Br at 3.76 Å. The tries that converged had saddles at 0.779, 0.783 and 0.781 eV.

| Path (Å) | x | y | z | Energy (eV) |
| --- | --- | --- | --- | --- |
| 0.00 | 0.450 | 0.711 | 0.082 | 0.493 |
| 0.59 | 0.482 | 0.729 | 0.090 | 0.526 |
| 1.19 | 0.526 | 0.746 | 0.099 | 0.620 |
| 1.78 | 0.575 | 0.757 | 0.111 | 0.728 |
| 2.36 | 0.628 | 0.771 | 0.127 | 0.779 |
| 3.07 | 0.694 | 0.798 | 0.151 | 0.694 |
| 3.78 | 0.756 | 0.835 | 0.175 | 0.484 |
| 4.50 | 0.805 | 0.873 | 0.197 | 0.300 |
| 5.24 | 0.826 | 0.902 | 0.211 | 0.268 |

Hop 46 takes the ion from the site of atom 59 in cell [0 0 −1] to that of atom 32. At the highest image its neighbours are Li at 2.49, Ga at 2.65, Cu at 3.22, Na at 3.41, Na at 3.53, Br at 3.69 Å. The tries that converged had saddles at 0.866, 0.857 and 0.860 eV.

| Path (Å) | x | y | z | Energy (eV) |
| --- | --- | --- | --- | --- |
| 0.00 | 0.744 | 0.596 | -0.031 | 0.493 |
| 0.68 | 0.755 | 0.619 | -0.011 | 0.534 |
| 1.35 | 0.762 | 0.660 | 0.024 | 0.656 |
| 2.02 | 0.771 | 0.706 | 0.065 | 0.794 |
| 2.68 | 0.785 | 0.755 | 0.108 | 0.857 |
| 3.32 | 0.800 | 0.796 | 0.143 | 0.789 |
| 3.94 | 0.817 | 0.832 | 0.169 | 0.715 |
| 4.56 | 0.820 | 0.854 | 0.183 | 0.689 |
| 5.18 | 0.824 | 0.876 | 0.198 | 0.682 |

Hop 47 takes the ion from the site of atom 50 in cell [0 0 1] to that of atom 37. At the highest image its neighbours are Cu at 2.40, Li at 2.53, Li at 2.85, Na at 3.48, Br at 3.60, Ga at 3.60 Å. The tries that converged had saddles at 0.929, 0.930 and 0.931 eV.

| Path (Å) | x | y | z | Energy (eV) |
| --- | --- | --- | --- | --- |
| 0.00 | 0.431 | 0.712 | 1.086 | 0.714 |
| 1.26 | 0.423 | 0.721 | 1.089 | 0.792 |
| 2.53 | 0.422 | 0.708 | 1.088 | 0.758 |
| 3.80 | 0.426 | 0.735 | 1.093 | 0.821 |
| 5.07 | 0.398 | 0.737 | 1.051 | 0.929 |
| 6.11 | 0.363 | 0.759 | 1.005 | 0.832 |
| 7.16 | 0.338 | 0.791 | 0.959 | 0.518 |
| 8.21 | 0.331 | 0.825 | 0.918 | 0.297 |
| 9.26 | 0.331 | 0.837 | 0.894 | 0.268 |

Hop 48 takes the ion from the site of atom 46 in cell [0 0 0] to that of atom 43. At the highest image its neighbours are Cu at 2.36, Cu at 2.43, Na at 3.16, Br at 3.47, Br at 3.49, Ga at 3.64 Å. The tries that converged had saddles at 0.526, 0.522 and 0.525 eV.

| Path (Å) | x | y | z | Energy (eV) |
| --- | --- | --- | --- | --- |
| 0.00 | 0.558 | 0.773 | 0.680 | 0.445 |
| 0.94 | 0.551 | 0.768 | 0.676 | 0.391 |
| 1.89 | 0.519 | 0.727 | 0.647 | 0.425 |
| 2.84 | 0.480 | 0.657 | 0.594 | 0.522 |
| 3.70 | 0.461 | 0.600 | 0.541 | 0.439 |
| 4.57 | 0.454 | 0.562 | 0.514 | 0.365 |
| 5.44 | 0.457 | 0.516 | 0.493 | 0.402 |
| 6.31 | 0.464 | 0.459 | 0.476 | 0.265 |
| 7.18 | 0.470 | 0.434 | 0.472 | 0.209 |

Hop 49 takes the ion from the site of atom 46 in cell [0 −1 0] to that of atom 39. At the highest image its neighbours are Cu at 2.34, Na at 2.73, Ga at 3.43, Br at 3.59, Cu at 3.63, Br at 3.82 Å. The tries that converged had saddles at 0.741, 0.762 and 0.741 eV.

| Path (Å) | x | y | z | Energy (eV) |
| --- | --- | --- | --- | --- |
| 0.00 | 0.587 | -0.200 | 0.699 | 0.534 |
| 1.06 | 0.587 | -0.200 | 0.694 | 0.482 |
| 2.13 | 0.611 | -0.180 | 0.705 | 0.490 |
| 3.20 | 0.650 | -0.155 | 0.729 | 0.557 |
| 4.27 | 0.684 | -0.104 | 0.759 | 0.741 |
| 5.87 | 0.756 | 0.028 | 0.787 | 0.475 |
| 7.46 | 0.811 | 0.118 | 0.787 | 0.243 |
| 9.04 | 0.817 | 0.119 | 0.797 | 0.330 |
| 10.61 | 0.831 | 0.128 | 0.803 | 0.212 |

A hop's forward barrier is its saddle less its start, and its backward one the saddle less its end. The last column is the furthest that any other atom ends from where it began, which is large when the hop rearranges its surroundings.

| Hop | Length (Å) | Start (eV) | Saddle (eV) | End (eV) | Forward (eV) | Back (eV) | Steps | Others move (Å) |
| --- | --- | --- | --- | --- | --- | --- | --- | --- |
| 1 | 3.54 | 0.542 | 0.687 | 0.166 | 0.144 | 0.521 | 76 | 1.06 |
| 2 | 3.59 | 0.166 | 0.565 | 0.448 | 0.399 | 0.117 | 59 | 1.05 |
| 3 | 3.63 | 0.460 | 0.766 | 0.342 | 0.306 | 0.424 | 70 | 1.41 |
| 4 | 3.64 | 0.514 | 0.588 | 0.393 | 0.074 | 0.195 | 147 | 1.34 |
| 5 | 3.65 | 0.543 | 1.044 | 0.681 | 0.501 | 0.363 | 56 | 1.33 |
| 6 | 3.67 | 0.132 | 0.493 | 0.211 | 0.361 | 0.282 | 163 | 1.38 |
| 7 | 3.69 | 0.495 | 0.871 | 0.341 | 0.376 | 0.530 | 60 | 0.87 |
| 8 | 3.69 | 0.472 | 0.722 | 0.593 | 0.251 | 0.130 | 53 | 0.56 |
| 9 | 3.70 | 0.447 | 0.770 | 0.478 | 0.322 | 0.292 | 56 | 1.11 |
| 10 | 3.72 | 0.589 | 0.895 | 0.457 | 0.306 | 0.438 | 51 | 1.29 |
| 11 | 3.72 | 0.584 | 0.719 | 0.394 | 0.135 | 0.325 | 49 | 1.22 |
| 12 | 3.74 | 0.654 | 0.794 | 0.269 | 0.140 | 0.525 | 49 | 1.06 |
| 13 | 3.75 | 0.543 | 1.019 | 0.338 | 0.476 | 0.681 | 60 | 1.59 |
| 14 | 3.75 | 0.385 | 0.621 | 0.467 | 0.237 | 0.154 | 35 | 1.01 |
| 15 | 3.75 | 0.587 | 0.924 | 0.589 | 0.337 | 0.335 | 44 | 1.09 |
| 16 | 3.76 | 0.555 | 0.922 | 0.539 | 0.367 | 0.382 | 56 | 1.43 |
| 17 | 3.76 | 0.533 | 1.028 | 0.648 | 0.494 | 0.380 | 50 | 0.82 |
| 18 | 3.77 | 0.492 | 0.843 | 0.538 | 0.351 | 0.305 | 50 | 0.55 |
| 19 | 3.77 | 0.535 | 0.967 | 0.269 | 0.432 | 0.698 | 78 | 1.15 |
| 20 | 3.77 | 0.168 | 0.615 | 0.508 | 0.446 | 0.106 | 59 | 0.98 |
| 21 | 3.78 | 0.210 | 0.868 | 0.544 | 0.659 | 0.324 | 71 | 1.20 |
| 22 | 3.78 | 0.571 | 0.942 | 0.539 | 0.370 | 0.403 | 48 | 0.68 |
| 23 | 3.78 | 0.469 | 0.891 | 0.508 | 0.422 | 0.383 | 45 | 0.80 |
| 24 | 3.79 | 0.715 | 0.994 | 0.495 | 0.279 | 0.499 | 48 | 1.08 |
| 25 | 3.79 | 0.135 | 0.466 | 0.466 | 0.331 | 0.000 | 273 | 1.01 |
| 26 | 3.79 | 0.382 | 1.087 | 0.493 | 0.705 | 0.594 | 42 | 0.95 |
| 27 | 3.80 | 0.212 | 0.712 | 0.687 | 0.500 | 0.024 | 125 | 1.11 |
| 28 | 3.80 | 0.446 | 1.179 | 0.545 | 0.733 | 0.634 | 55 | 1.28 |
| 29 | 3.80 | 0.495 | 0.639 | 0.509 | 0.144 | 0.130 | 39 | 0.49 |
| 30 | 3.81 | 0.470 | 0.891 | 0.539 | 0.421 | 0.352 | 51 | 0.81 |
| 31 | 3.82 | 0.493 | 0.834 | 0.493 | 0.341 | 0.341 | 53 | 0.74 |
| 32 | 3.83 | 0.469 | 0.469 | 0.133 | 0.000 | 0.335 | 339 | 0.88 |
| 33 | 3.83 | 0.133 | 0.392 | 0.392 | 0.259 | 0.000 | 169 | 1.77 |
| 34 | 3.83 | 0.339 | 0.994 | 0.688 | 0.655 | 0.306 | 129 | 1.56 |
| 35 | 3.83 | 0.533 | 0.952 | 0.447 | 0.419 | 0.505 | 54 | 0.93 |
| 36 | 3.84 | 0.268 | 0.498 | 0.467 | 0.230 | 0.032 | 57 | 1.28 |
| 37 | 3.84 | 0.515 | 0.928 | 0.538 | 0.413 | 0.389 | 51 | 1.00 |
| 38 | 3.84 | 0.646 | 0.992 | 0.682 | 0.346 | 0.309 | 45 | 0.67 |
| 39 | 3.85 | 0.716 | 1.149 | 0.659 | 0.434 | 0.490 | 54 | 1.05 |
| 40 | 3.85 | 0.383 | 0.736 | 0.446 | 0.353 | 0.290 | 46 | 0.91 |
| 41 | 3.86 | 0.268 | 0.441 | 0.394 | 0.173 | 0.047 | 64 | 1.19 |
| 42 | 3.86 | 0.494 | 0.800 | 0.467 | 0.307 | 0.334 | 55 | 0.60 |
| 43 | 3.88 | 0.446 | 0.701 | 0.338 | 0.255 | 0.363 | 220 | 1.29 |
| 44 | 3.88 | 0.586 | 0.954 | 0.448 | 0.368 | 0.506 | 60 | 1.05 |
| 45 | 3.88 | 0.493 | 0.779 | 0.268 | 0.285 | 0.510 | 57 | 1.39 |
| 46 | 3.89 | 0.493 | 0.857 | 0.682 | 0.364 | 0.175 | 51 | 0.69 |
| 47 | 3.89 | 0.714 | 0.929 | 0.268 | 0.215 | 0.661 | 121 | 1.19 |
| 48 | 3.89 | 0.445 | 0.522 | 0.209 | 0.077 | 0.313 | 57 | 1.28 |
| 49 | 3.92 | 0.534 | 0.741 | 0.212 | 0.207 | 0.530 | 123 | 1.16 |

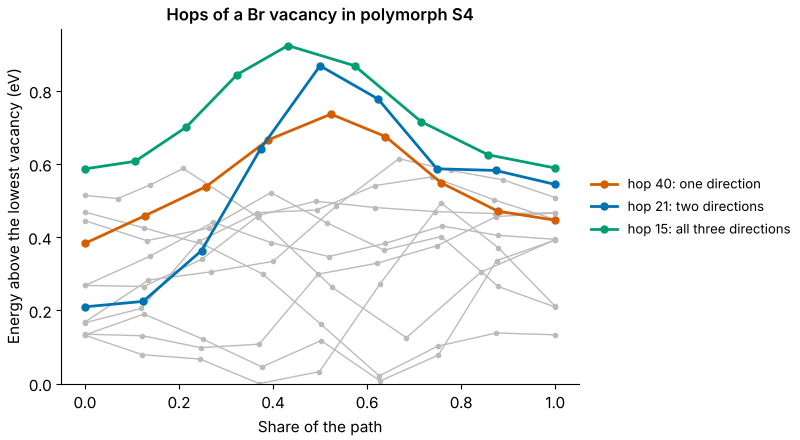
The energy along the ten lowest hops of a Br vacancy in polymorph S4, and 3 more that open a way across, with a point for each image of the band. The coloured ones are those that first open a way across the crystal.

The ends also give a vacancy's energy on each kind of site. Where the lowest and highest differ, the vacancy can relax in more than one way.

| Atoms | Lowest end (eV) | Highest end (eV) |
| --- | --- | --- |
| 36 | 0.132 | 0.135 |
| 48 | 0.166 | 0.168 |
| 46 | 0.209 | 0.212 |
| 50 | 0.268 | 0.269 |
| 56 | 0.338 | 0.339 |
| 58 | 0.341 | 0.342 |
| 40 | 0.382 | 0.385 |
| 54 | 0.392 | 0.394 |
| 43 | 0.445 | 0.447 |
| 51 | 0.447 | 0.448 |
| 55 | 0.457 | 0.460 |
| 53 | 0.466 | 0.467 |
| 33 | 0.469 | 0.472 |
| 44 | 0.478 | 0.478 |
| 49 | 0.492 | 0.495 |
| 32 | 0.493 | 0.495 |
| 60 | 0.508 | 0.509 |
| 34 | 0.514 | 0.515 |
| 38 | 0.533 | 0.535 |
| 39 | 0.534 | 0.534 |
| 52 | 0.538 | 0.539 |
| 47 | 0.542 | 0.545 |
| 35 | 0.555 | 0.555 |
| 31 | 0.571 | 0.571 |
| 42 | 0.584 | 0.587 |
| 45 | 0.589 | 0.593 |
| 41 | 0.646 | 0.659 |
| 59 | 0.681 | 0.688 |
| 57 | 0.687 | 0.687 |
| 37 | 0.714 | 0.716 |

An easy hop may only rattle a vacancy between two sites. So the hops and their copies under the symmetry were added in order of their saddles, until they joined a site to its own image in another cell. That saddle, measured from the lowest vacancy, is the barrier to crossing the crystal.

| Crosses | Barrier (eV) | Set by hop |
| --- | --- | --- |
| along [0 1 0] | 0.736 | 40 |
| within the (1 0 0) planes | 0.868 | 21 |
| in all three directions | 0.924 | 15 |

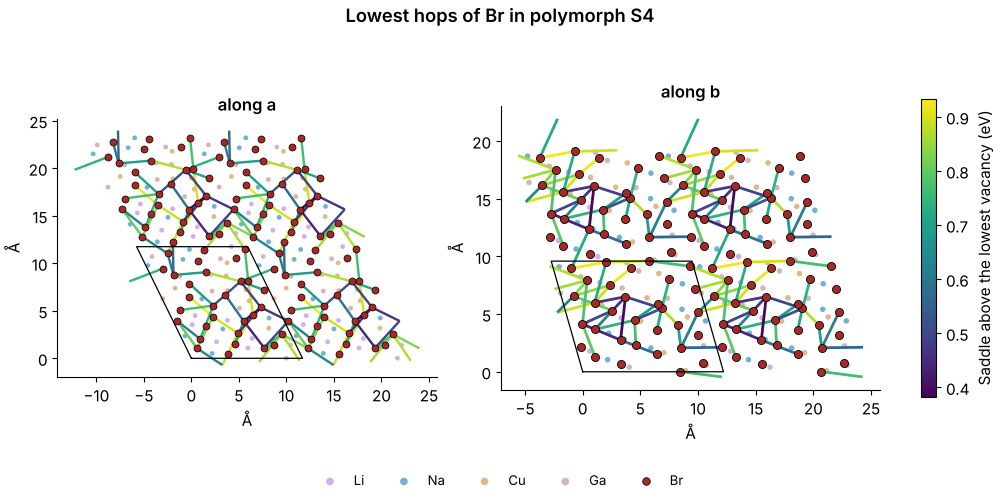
The Br sites of polymorph S4 (outlined) and the hops between them whose saddles lie at most 0.92 eV above the lowest vacancy, drawn as straight lines and coloured by that height. They cross the crystal in all three directions. The black outline is the smallest cell (a, b, c = 10.66, 12.50, 13.16 Å; α, β, γ = 112°, 96°, 111°), whose axes needn't be the conventional cell's. Hops that overlap in projection may lie at different depths.

A vacancy's strain and charge reach its images, so the limiting hops were found again in 2×2×2 cells (480 sites, 19.2 Å wide). The largest of the changes in a hop's forward barrier, its backward barrier and its saddle's height above the band's lowest point is taken as the error, or 0.01 eV if it's less.

| Hop | The band's energies in the larger box (eV) | Forward and back there (eV) | In the first box (eV) |
| --- | --- | --- | --- |
| 15 | 0.000, 0.021, 0.143, 0.267, 0.143, -0.073, -0.099, -0.106, -0.082 | 0.267, 0.349 | 0.337, 0.335 |
| 21 | 0.000, 0.012, 0.168, 0.440, 0.613, 0.542, 0.352, 0.278, 0.251 | 0.613, 0.362 | 0.659, 0.324 |
| 40 | 0.000, 0.052, 0.180, 0.317, 0.354, 0.222, 0.052, -0.022, -0.014 | 0.354, 0.368 | 0.353, 0.290 |

In hop 15 the difference between the ends, or the band's dip below its start, changes by over 0.1 eV, so the vacancy relaxed differently in the larger box.

A Br vacancy crosses the crystal along [0 1 0] over 0.74 ± 0.08 eV, within the (1 0 0) planes over 0.87 ± 0.05 eV and in all three directions over 0.92 ± 0.07 eV. The error is the change in the limiting hop's own barrier in a larger box,
  though a way in more directions may need an earlier row's hop too, and share its error. It leaves out any change in that hop's height above the lowest vacancy, and the potential's own error.

With no vacancies put in, no diffusion of Br through the framework was resolved in 40 ps at up to 575 K.

### Hops of an Na vacancy

Taking out one Na ion leaves a cell of charge -1, by the nominal charges, and that was given to the potential. The box was 2×2×1 cells, with 240 sites and a width of 11.7 Å. All energies are differences at one charge. In P1 the cell's 8 Na sites are of 8 kinds, with 18 distinct hops of up to 6.5 Å. All were calculated. A longer hop, or a way through another element's sites, can be easier, so the barriers below are upper bounds in that respect.

For each hop both ends were relaxed, and a band of seven images between them was relaxed with its highest image climbing to the saddle, until no nudged force was over 0.03 eV/Å. Each band follows, with the moving ion's fractional coordinates. Energies are measured from the lowest point of all the bands, which is the vacancy's lowest form and can lie between two sites. A band can settle on a ridge or fail to converge, so those that failed, and those within 0.25 eV of the highest crossing, were tried twice more from other starts. The lowest is kept.

Hop 1 takes the ion from the site of atom 11 in cell [0 0 0] to that of atom 10. At the highest image its neighbours are Br at 2.73, Br at 2.74, Br at 2.81, Cu at 3.61, Br at 3.63, Cu at 3.78 Å. The tries that converged had saddles at 0.227, 0.225 and 0.225 eV.

| Path (Å) | x | y | z | Energy (eV) |
| --- | --- | --- | --- | --- |
| 0.00 | 0.580 | 0.034 | 0.822 | 0.057 |
| 0.65 | 0.589 | 0.046 | 0.809 | 0.065 |
| 1.30 | 0.603 | 0.070 | 0.783 | 0.100 |
| 1.95 | 0.618 | 0.108 | 0.765 | 0.125 |
| 2.60 | 0.631 | 0.134 | 0.762 | 0.134 |
| 3.26 | 0.659 | 0.179 | 0.778 | 0.174 |
| 3.93 | 0.704 | 0.236 | 0.809 | 0.225 |
| 4.65 | 0.751 | 0.296 | 0.845 | 0.131 |
| 5.35 | 0.785 | 0.340 | 0.874 | 0.068 |

Hop 2 takes the ion from the site of atom 14 in cell [0 0 1] to that of atom 10. At the highest image its neighbours are Br at 2.70, Br at 2.72, Br at 3.02, Cu at 3.23, Br at 3.24, Br at 3.26 Å. The tries that converged had saddles at 0.397, 0.398 and 0.398 eV.

| Path (Å) | x | y | z | Energy (eV) |
| --- | --- | --- | --- | --- |
| 0.00 | 0.948 | 0.210 | 1.038 | 0.062 |
| 1.06 | 0.949 | 0.213 | 1.032 | 0.057 |
| 2.13 | 0.952 | 0.213 | 1.036 | 0.012 |
| 3.20 | 0.938 | 0.220 | 1.014 | 0.068 |
| 4.28 | 0.914 | 0.251 | 0.981 | 0.271 |
| 5.37 | 0.879 | 0.298 | 0.945 | 0.397 |
| 6.42 | 0.831 | 0.332 | 0.909 | 0.258 |
| 7.47 | 0.804 | 0.352 | 0.882 | 0.165 |
| 8.52 | 0.805 | 0.353 | 0.885 | 0.242 |

Hop 3 takes the ion from the site of atom 14 in cell [0 0 1] to that of atom 11. At the highest image its neighbours are Br at 2.71, Br at 2.80, Br at 2.86, Br at 3.26, Ga at 3.46, Br at 3.64 Å. The tries that converged had saddles at 0.383, 0.380 and 0.381 eV.

| Path (Å) | x | y | z | Energy (eV) |
| --- | --- | --- | --- | --- |
| 0.00 | 0.934 | 0.196 | 1.027 | 0.069 |
| 0.75 | 0.898 | 0.171 | 0.994 | 0.130 |
| 1.49 | 0.839 | 0.128 | 0.957 | 0.306 |
| 2.21 | 0.778 | 0.076 | 0.919 | 0.380 |
| 2.76 | 0.733 | 0.044 | 0.894 | 0.361 |
| 3.30 | 0.690 | 0.041 | 0.884 | 0.341 |
| 3.84 | 0.648 | 0.035 | 0.867 | 0.301 |
| 4.41 | 0.612 | 0.027 | 0.850 | 0.256 |
| 4.97 | 0.590 | 0.023 | 0.837 | 0.242 |

Hop 4 takes the ion from the site of atom 14 in cell [−1 0 0] to that of atom 12. At the highest image its neighbours are Br at 2.68, Br at 2.68, Br at 2.84, Br at 3.16, Na at 3.44, Ga at 3.46 Å. The tries that converged had saddles at 0.636, 0.631 and 0.630 eV.

| Path (Å) | x | y | z | Energy (eV) |
| --- | --- | --- | --- | --- |
| 0.00 | -0.047 | 0.206 | 0.048 | 0.147 |
| 0.81 | -0.042 | 0.203 | 0.049 | 0.140 |
| 1.62 | -0.026 | 0.188 | 0.058 | 0.243 |
| 2.43 | 0.008 | 0.167 | 0.082 | 0.484 |
| 3.24 | 0.060 | 0.148 | 0.105 | 0.630 |
| 3.98 | 0.086 | 0.121 | 0.128 | 0.600 |
| 4.73 | 0.088 | 0.083 | 0.155 | 0.470 |
| 5.50 | 0.097 | 0.055 | 0.182 | 0.294 |
| 6.27 | 0.105 | 0.044 | 0.199 | 0.242 |

Hop 5 takes the ion from the site of atom 12 in cell [0 0 0] to that of atom 9. At the highest image its neighbours are Br at 2.65, Br at 2.66, Br at 2.97, Br at 3.12, Br at 3.15, Br at 3.41 Å. The tries that converged had saddles at 0.524, 0.526 and 0.527 eV.

| Path (Å) | x | y | z | Energy (eV) |
| --- | --- | --- | --- | --- |
| 0.00 | 0.110 | 0.046 | 0.203 | 0.221 |
| 0.71 | 0.121 | 0.060 | 0.206 | 0.240 |
| 1.43 | 0.147 | 0.102 | 0.213 | 0.341 |
| 2.15 | 0.181 | 0.155 | 0.218 | 0.471 |
| 2.88 | 0.217 | 0.213 | 0.219 | 0.524 |
| 3.61 | 0.257 | 0.271 | 0.231 | 0.488 |
| 4.34 | 0.293 | 0.325 | 0.242 | 0.348 |
| 5.09 | 0.325 | 0.375 | 0.253 | 0.191 |
| 5.83 | 0.341 | 0.401 | 0.260 | 0.147 |

Hop 6 takes the ion from the site of atom 14 in cell [−1 0 0] to that of atom 9. At the highest image its neighbours are Br at 2.60, Br at 2.64, Br at 2.92, Br at 2.97, Na at 3.22, Ga at 3.46 Å. The tries that converged had saddles at 0.957, 0.955 and 0.958 eV.

| Path (Å) | x | y | z | Energy (eV) |
| --- | --- | --- | --- | --- |
| 0.00 | -0.043 | 0.210 | 0.048 | 0.220 |
| 0.88 | -0.032 | 0.211 | 0.055 | 0.242 |
| 1.76 | 0.008 | 0.221 | 0.080 | 0.440 |
| 2.63 | 0.078 | 0.234 | 0.112 | 0.826 |
| 3.50 | 0.155 | 0.248 | 0.144 | 0.955 |
| 4.28 | 0.219 | 0.301 | 0.188 | 0.829 |
| 5.07 | 0.279 | 0.353 | 0.229 | 0.478 |
| 5.85 | 0.323 | 0.390 | 0.252 | 0.278 |
| 6.62 | 0.341 | 0.407 | 0.260 | 0.243 |

Hop 7 takes the ion from the site of atom 13 in cell [0 0 0] to that of atom 9. At the highest image its neighbours are Br at 2.65, Br at 2.77, Br at 2.82, Br at 2.84, Li at 3.20, Cu at 3.39 Å. The tries that converged had saddles at 0.588, 0.587 and 0.586 eV.

| Path (Å) | x | y | z | Energy (eV) |
| --- | --- | --- | --- | --- |
| 0.00 | 0.217 | 0.359 | 0.523 | 0.224 |
| 0.82 | 0.229 | 0.385 | 0.516 | 0.273 |
| 1.65 | 0.254 | 0.428 | 0.497 | 0.473 |
| 2.48 | 0.282 | 0.469 | 0.466 | 0.585 |
| 3.33 | 0.298 | 0.475 | 0.424 | 0.586 |
| 4.05 | 0.307 | 0.459 | 0.375 | 0.562 |
| 4.77 | 0.321 | 0.437 | 0.324 | 0.363 |
| 5.49 | 0.337 | 0.417 | 0.286 | 0.176 |
| 6.21 | 0.344 | 0.410 | 0.270 | 0.141 |

Hop 8 takes the ion from the site of atom 15 in cell [0 −1 0] to that of atom 12. At the highest image its neighbours are Br at 2.65, Br at 2.69, Br at 2.77, Br at 3.34, Li at 3.55, Ga at 3.87 Å. The tries that converged had saddles at 0.668, 0.668 and 0.670 eV.

| Path (Å) | x | y | z | Energy (eV) |
| --- | --- | --- | --- | --- |
| 0.00 | 0.287 | -0.121 | 0.360 | 0.146 |
| 0.84 | 0.256 | -0.119 | 0.353 | 0.189 |
| 1.68 | 0.197 | -0.113 | 0.332 | 0.469 |
| 2.51 | 0.133 | -0.103 | 0.308 | 0.668 |
| 3.26 | 0.088 | -0.090 | 0.283 | 0.572 |
| 4.01 | 0.079 | -0.061 | 0.253 | 0.489 |
| 4.75 | 0.093 | -0.022 | 0.227 | 0.266 |
| 5.47 | 0.106 | 0.017 | 0.211 | 0.051 |
| 6.19 | 0.108 | 0.036 | 0.202 | 0.001 |

Hop 9 takes the ion from the site of atom 9 in cell [0 0 1] to that of atom 8. At the highest image its neighbours are Br at 2.64, Br at 2.67, Br at 2.73, Li at 3.21, Cu at 3.28, Br at 3.36 Å. The tries that converged had saddles at 0.790, 0.795 and 0.797 eV.

| Path (Å) | x | y | z | Energy (eV) |
| --- | --- | --- | --- | --- |
| 0.00 | 0.347 | 0.410 | 1.258 | 0.298 |
| 0.89 | 0.366 | 0.433 | 1.253 | 0.341 |
| 1.77 | 0.401 | 0.485 | 1.250 | 0.495 |
| 2.65 | 0.431 | 0.539 | 1.233 | 0.601 |
| 3.51 | 0.445 | 0.553 | 1.193 | 0.684 |
| 4.37 | 0.459 | 0.538 | 1.134 | 0.790 |
| 5.32 | 0.474 | 0.511 | 1.065 | 0.536 |
| 6.27 | 0.468 | 0.480 | 1.006 | 0.271 |
| 7.22 | 0.455 | 0.463 | 0.977 | 0.223 |

Hop 10 takes the ion from the site of atom 13 in cell [0 0 0] to that of atom 12. At the highest image its neighbours are Br at 2.64, Br at 2.65, Br at 2.89, Br at 3.21, Li at 3.35, Br at 3.65 Å. The tries that converged had saddles at 0.702, 0.700 and 0.684 eV.

| Path (Å) | x | y | z | Energy (eV) |
| --- | --- | --- | --- | --- |
| 0.00 | 0.210 | 0.351 | 0.524 | 0.148 |
| 0.92 | 0.200 | 0.333 | 0.512 | 0.156 |
| 1.86 | 0.171 | 0.280 | 0.469 | 0.318 |
| 2.80 | 0.134 | 0.216 | 0.413 | 0.561 |
| 3.75 | 0.096 | 0.146 | 0.346 | 0.684 |
| 4.49 | 0.106 | 0.115 | 0.293 | 0.564 |
| 5.24 | 0.109 | 0.081 | 0.243 | 0.289 |
| 6.01 | 0.108 | 0.053 | 0.213 | 0.156 |
| 6.79 | 0.108 | 0.046 | 0.203 | 0.141 |

Hop 11 takes the ion from the site of atom 10 in cell [0 0 0] to that of atom 8. At the highest image its neighbours are Br at 2.60, Br at 2.67, Br at 2.81, Ga at 3.49, Li at 3.53, Br at 3.60 Å. The tries that converged had saddles at 0.961, 0.960 and 0.952 eV.

| Path (Å) | x | y | z | Energy (eV) |
| --- | --- | --- | --- | --- |
| 0.00 | 0.791 | 0.362 | 0.886 | 0.299 |
| 0.84 | 0.782 | 0.361 | 0.890 | 0.336 |
| 1.67 | 0.760 | 0.366 | 0.897 | 0.470 |
| 2.51 | 0.710 | 0.380 | 0.904 | 0.753 |
| 3.35 | 0.642 | 0.391 | 0.902 | 0.952 |
| 4.28 | 0.564 | 0.401 | 0.900 | 0.725 |
| 5.21 | 0.504 | 0.421 | 0.928 | 0.383 |
| 6.13 | 0.471 | 0.452 | 0.964 | 0.100 |
| 7.06 | 0.464 | 0.466 | 0.976 | 0.059 |

Hop 12 takes the ion from the site of atom 13 in cell [0 0 0] to that of atom 8. At the highest image its neighbours are Br at 2.68, Br at 2.70, Br at 2.93, Br at 2.93, Br at 3.29, Br at 3.56 Å. The tries that converged had saddles at 0.668 and 0.677 eV.

| Path (Å) | x | y | z | Energy (eV) |
| --- | --- | --- | --- | --- |
| 0.00 | 0.218 | 0.360 | 0.540 | 0.300 |
| 1.50 | 0.223 | 0.360 | 0.554 | 0.372 |
| 3.00 | 0.219 | 0.354 | 0.557 | 0.314 |
| 4.49 | 0.201 | 0.377 | 0.633 | 0.424 |
| 5.98 | 0.158 | 0.364 | 0.715 | 0.637 |
| 7.46 | 0.161 | 0.343 | 0.797 | 0.668 |
| 9.38 | 0.307 | 0.426 | 0.891 | 0.521 |
| 11.31 | 0.447 | 0.458 | 0.962 | 0.217 |
| 13.23 | 0.461 | 0.466 | 0.976 | 0.141 |

Hop 13 takes the ion from the site of atom 14 in cell [−1 0 1] to that of atom 8. At the highest image its neighbours are Br at 2.67, Br at 2.67, Br at 2.80, Br at 3.05, Ga at 3.45, Li at 3.60 Å. The tries that converged had saddles at 0.745, 0.744 and 0.744 eV.

| Path (Å) | x | y | z | Energy (eV) |
| --- | --- | --- | --- | --- |
| 0.00 | -0.046 | 0.210 | 1.042 | 0.300 |
| 2.07 | -0.034 | 0.219 | 1.048 | 0.302 |
| 4.13 | -0.027 | 0.211 | 0.983 | 0.393 |
| 6.19 | 0.042 | 0.235 | 0.859 | 0.744 |
| 8.06 | 0.090 | 0.295 | 0.804 | 0.711 |
| 9.93 | 0.254 | 0.398 | 0.873 | 0.664 |
| 11.80 | 0.412 | 0.442 | 0.947 | 0.201 |
| 13.68 | 0.452 | 0.461 | 0.975 | 0.221 |
| 15.56 | 0.452 | 0.460 | 0.974 | 0.242 |

Hop 14 takes the ion from the site of atom 11 in cell [0 0 0] to that of atom 8. At the highest image its neighbours are Br at 2.59, Br at 2.78, Cu at 2.82, Br at 2.85, Br at 3.10, Ga at 3.17 Å.

| Path (Å) | x | y | z | Energy (eV) |
| --- | --- | --- | --- | --- |
| 0.00 | 0.563 | 0.020 | 0.832 | 0.299 |
| 1.32 | 0.563 | 0.035 | 0.799 | 0.416 |
| 2.65 | 0.547 | 0.091 | 0.768 | 0.873 |
| 3.99 | 0.468 | 0.134 | 0.775 | 1.377 |
| 5.33 | 0.437 | 0.176 | 0.810 | 1.445 |
| 6.49 | 0.452 | 0.271 | 0.856 | 1.184 |
| 7.66 | 0.457 | 0.352 | 0.900 | 0.579 |
| 8.84 | 0.457 | 0.415 | 0.945 | 0.183 |
| 10.01 | 0.461 | 0.459 | 0.973 | 0.066 |

Hop 15 takes the ion from the site of atom 15 in cell [0 0 0] to that of atom 9. At the highest image its neighbours are Br at 2.69, Br at 2.72, Br at 2.75, Br at 2.84, Cu at 3.11, Cu at 3.51 Å. The tries that converged had saddles at 0.751, 0.751 and 0.751 eV.

| Path (Å) | x | y | z | Energy (eV) |
| --- | --- | --- | --- | --- |
| 0.00 | 0.295 | 0.880 | 0.366 | 0.220 |
| 2.03 | 0.387 | 0.875 | 0.393 | 0.353 |
| 4.07 | 0.422 | 0.849 | 0.373 | 0.633 |
| 6.10 | 0.487 | 0.800 | 0.316 | 0.751 |
| 7.65 | 0.547 | 0.751 | 0.279 | 0.655 |
| 9.21 | 0.495 | 0.657 | 0.269 | 0.658 |
| 10.76 | 0.452 | 0.589 | 0.273 | 0.473 |
| 12.32 | 0.397 | 0.501 | 0.280 | 0.136 |
| 13.87 | 0.347 | 0.417 | 0.265 | 0.003 |

Hop 16 takes the ion from the site of atom 15 in cell [0 −1 0] to that of atom 11. At the highest image its neighbours are Br at 2.67, Br at 2.70, Br at 2.94, Cu at 3.15, Br at 3.25, Br at 3.47 Å. The tries that converged had saddles at 0.336, 0.336 and 0.335 eV.

| Path (Å) | x | y | z | Energy (eV) |
| --- | --- | --- | --- | --- |
| 0.00 | 0.295 | -0.121 | 0.366 | 0.066 |
| 1.30 | 0.349 | -0.105 | 0.394 | 0.135 |
| 2.60 | 0.446 | -0.077 | 0.453 | 0.223 |
| 3.89 | 0.548 | -0.007 | 0.529 | 0.261 |
| 5.17 | 0.636 | 0.060 | 0.575 | 0.071 |
| 6.45 | 0.638 | 0.052 | 0.617 | 0.193 |
| 7.71 | 0.615 | 0.037 | 0.688 | 0.335 |
| 9.07 | 0.581 | 0.031 | 0.773 | 0.134 |
| 10.42 | 0.567 | 0.020 | 0.834 | 0.003 |

Hop 17 takes the ion from the site of atom 15 in cell [0 −1 0] to that of atom 13. At the highest image its neighbours are Br at 2.64, Br at 2.66, Br at 2.92, Br at 3.07, Na at 3.28, Li at 3.52 Å.

| Path (Å) | x | y | z | Energy (eV) |
| --- | --- | --- | --- | --- |
| 0.00 | 0.297 | -0.125 | 0.360 | 0.141 |
| 1.73 | 0.297 | -0.121 | 0.365 | 0.260 |
| 3.45 | 0.201 | -0.119 | 0.367 | 0.577 |
| 5.19 | 0.059 | -0.096 | 0.348 | 1.066 |
| 7.41 | -0.013 | -0.018 | 0.428 | 0.819 |
| 9.63 | -0.007 | 0.022 | 0.467 | 0.583 |
| 11.84 | 0.103 | 0.186 | 0.489 | 0.619 |
| 14.05 | 0.196 | 0.309 | 0.525 | 0.247 |
| 16.26 | 0.215 | 0.351 | 0.530 | 0.000 |

Hop 18 takes the ion from the site of atom 14 in cell [−1 0 0] to that of atom 13. At the highest image its neighbours are Br at 2.58, Br at 2.61, Br at 2.97, Br at 3.10, Na at 3.29, Li at 3.30 Å.

| Path (Å) | x | y | z | Energy (eV) |
| --- | --- | --- | --- | --- |
| 0.00 | -0.050 | 0.209 | 0.043 | 0.140 |
| 2.23 | -0.014 | 0.214 | 0.066 | 0.507 |
| 4.45 | 0.146 | 0.230 | 0.141 | 1.415 |
| 6.66 | 0.289 | 0.349 | 0.266 | 1.349 |
| 8.85 | 0.271 | 0.331 | 0.352 | 1.590 |
| 10.15 | 0.240 | 0.356 | 0.440 | 1.085 |
| 11.46 | 0.224 | 0.360 | 0.500 | 0.611 |
| 12.78 | 0.220 | 0.358 | 0.519 | 0.354 |
| 14.11 | 0.216 | 0.353 | 0.531 | 0.242 |

A hop's forward barrier is its saddle less its start, and its backward one the saddle less its end. The last column is the furthest that any other atom ends from where it began, which is large when the hop rearranges its surroundings.

| Hop | Length (Å) | Start (eV) | Saddle (eV) | End (eV) | Forward (eV) | Back (eV) | Steps | Others move (Å) |
| --- | --- | --- | --- | --- | --- | --- | --- | --- |
| 1 | 3.85 | 0.057 | 0.225 | 0.068 | 0.167 | 0.157 | 58 | 1.11 |
| 2 | 3.88 | 0.062 | 0.397 | 0.242 | 0.335 | 0.155 | 108 | 1.04 |
| 3 | 3.99 | 0.069 | 0.380 | 0.242 | 0.311 | 0.138 | 48 | 0.53 |
| 4 | 4.07 | 0.147 | 0.630 | 0.242 | 0.483 | 0.388 | 51 | 0.77 |
| 5 | 4.13 | 0.221 | 0.524 | 0.147 | 0.304 | 0.377 | 49 | 0.31 |
| 6 | 4.16 | 0.220 | 0.955 | 0.243 | 0.735 | 0.712 | 54 | 0.55 |
| 7 | 4.16 | 0.224 | 0.586 | 0.141 | 0.362 | 0.445 | 61 | 0.38 |
| 8 | 4.20 | 0.146 | 0.668 | 0.001 | 0.522 | 0.667 | 50 | 0.40 |
| 9 | 4.28 | 0.298 | 0.790 | 0.223 | 0.492 | 0.567 | 58 | 0.31 |
| 10 | 4.33 | 0.148 | 0.684 | 0.141 | 0.537 | 0.543 | 75 | 0.25 |
| 11 | 4.34 | 0.299 | 0.952 | 0.059 | 0.653 | 0.893 | 74 | 0.99 |
| 12 | 5.57 | 0.300 | 0.668 | 0.141 | 0.369 | 0.527 | 305 | 0.30 |
| 13 | 5.62 | 0.300 | 0.744 | 0.242 | 0.444 | 0.502 | 180 | 0.69 |
| 14 | 5.72 | 0.299 | 1.445 | 0.066 | 1.146 | 1.379 | 92 | 0.59 |
| 15 | 5.73 | 0.220 | 0.751 | 0.003 | 0.532 | 0.748 | 135 | 0.62 |
| 16 | 5.85 | 0.066 | 0.335 | 0.003 | 0.269 | 0.332 | 71 | 0.60 |
| 17 | 5.96 | 0.141 | 1.066 | 0.000 | 0.925 | 1.066 | 121 | 0.39 |
| 18 | 6.03 | 0.140 | 1.590 | 0.242 | 1.450 | 1.348 | 87 | 0.94 |

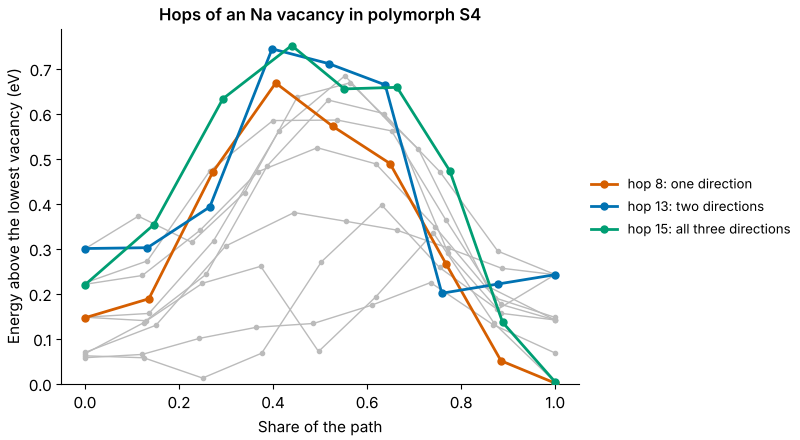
The energy along the ten lowest hops of an Na vacancy in polymorph S4, and 2 more that open a way across, with a point for each image of the band. The coloured ones are those that first open a way across the crystal.

The ends also give a vacancy's energy on each kind of site. Where the lowest and highest differ, the vacancy can relax in more than one way.

| Atoms | Lowest end (eV) | Highest end (eV) |
| --- | --- | --- |
| 15 | 0.000 | 0.003 |
| 10 | 0.057 | 0.062 |
| 11 | 0.066 | 0.069 |
| 13 | 0.140 | 0.141 |
| 12 | 0.146 | 0.148 |
| 9 | 0.220 | 0.224 |
| 14 | 0.242 | 0.243 |
| 8 | 0.298 | 0.300 |

An easy hop may only rattle a vacancy between two sites. So the hops and their copies under the symmetry were added in order of their saddles, until they joined a site to its own image in another cell. That saddle, measured from the lowest vacancy, is the barrier to crossing the crystal.

| Crosses | Barrier (eV) | Set by hop |
| --- | --- | --- |
| along [1 0 1] | 0.668 | 8 |
| within the (0 1 0) planes | 0.744 | 13 |
| in all three directions | 0.751 | 15 |

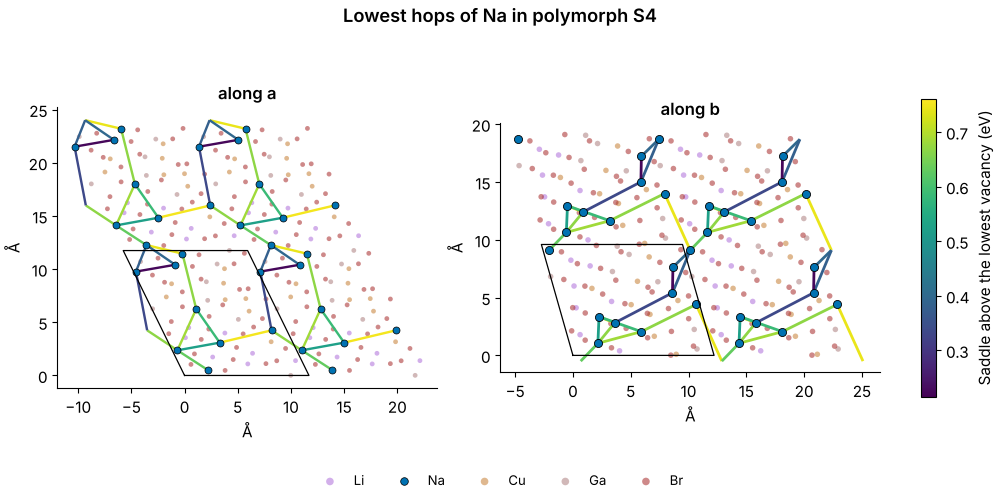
The Na sites of polymorph S4 (outlined) and the hops between them whose saddles lie at most 0.75 eV above the lowest vacancy, drawn as straight lines and coloured by that height. They cross the crystal in all three directions. The black outline is the smallest cell (a, b, c = 10.66, 12.50, 13.16 Å; α, β, γ = 112°, 96°, 111°), whose axes needn't be the conventional cell's. Hops that overlap in projection may lie at different depths.

A vacancy's strain and charge reach its images, so the limiting hops were found again in 2×2×2 cells (480 sites, 19.2 Å wide). The largest of the changes in a hop's forward barrier, its backward barrier and its saddle's height above the band's lowest point is taken as the error, or 0.01 eV if it's less.

| Hop | The band's energies in the larger box (eV) | Forward and back there (eV) | In the first box (eV) |
| --- | --- | --- | --- |
| 8 | 0.000, 0.002, 0.112, 0.357, 0.479, 0.395, 0.070, -0.096, -0.146 | 0.479, 0.625 | 0.522, 0.667 |
| 13 | 0.000, -0.017, 0.125, 0.439, 0.423, 0.311, -0.140, -0.026, -0.043 | 0.439, 0.482 | 0.444, 0.502 |
| 15 | 0.000, 0.170, 0.409, 0.519, 0.419, 0.465, 0.335, -0.050, -0.188 | 0.519, 0.707 | 0.532, 0.748 |

An Na vacancy crosses the crystal along [1 0 1] over 0.67 ± 0.04 eV, within the (0 1 0) planes over 0.74 ± 0.04 eV and in all three directions over 0.75 ± 0.04 eV. The error is the change in the limiting hop's own barrier in a larger box,
  though a way in more directions may need an earlier row's hop too, and share its error. It leaves out any change in that hop's height above the lowest vacancy, and the potential's own error.

With no vacancies put in, no diffusion of Na through the framework was resolved in 40 ps at up to 575 K.

### Hops of a Ga vacancy

Taking out one Ga ion leaves a cell of charge -1, by the nominal charges, and that was given to the potential. The box was 2×2×1 cells, with 240 sites and a width of 11.7 Å. All energies are differences at one charge. In P1 the cell's 7 Ga sites are of 7 kinds, with 15 distinct hops of up to 6.5 Å. All were calculated. A longer hop, or a way through another element's sites, can be easier, so the barriers below are upper bounds in that respect.

For each hop both ends were relaxed, and a band of seven images between them was relaxed with its highest image climbing to the saddle, until no nudged force was over 0.03 eV/Å. Each band follows, with the moving ion's fractional coordinates. Energies are measured from the lowest point of all the bands, which is the vacancy's lowest form and can lie between two sites. A band can settle on a ridge or fail to converge, so those that failed, and those within 0.25 eV of the highest crossing, were tried twice more from other starts. The lowest is kept.

Hop 1 takes the ion from the site of atom 28 in cell [1 0 0] to that of atom 26. At the highest image its neighbours are Cu at 2.39, Br at 2.53, Br at 2.60, Cu at 3.36, Br at 3.55, Ga at 3.64 Å. The tries that converged had saddles at 0.373, 0.375 and 0.371 eV.

| Path (Å) | x | y | z | Energy (eV) |
| --- | --- | --- | --- | --- |
| 0.00 | 1.058 | 0.661 | 0.792 | 0.103 |
| 0.51 | 1.056 | 0.655 | 0.788 | 0.111 |
| 1.00 | 1.056 | 0.646 | 0.785 | 0.158 |
| 1.48 | 1.052 | 0.634 | 0.777 | 0.217 |
| 1.93 | 1.041 | 0.617 | 0.763 | 0.284 |
| 2.38 | 1.023 | 0.591 | 0.739 | 0.339 |
| 2.82 | 1.003 | 0.561 | 0.714 | 0.371 |
| 3.38 | 0.979 | 0.523 | 0.685 | 0.328 |
| 3.93 | 0.965 | 0.501 | 0.664 | 0.295 |

Hop 2 takes the ion from the site of atom 30 in cell [0 0 0] to that of atom 26. At the highest image its neighbours are Cu at 2.38, Br at 2.53, Cu at 2.55, Br at 2.57, Br at 2.72, Br at 3.54 Å. The tries that converged had saddles at 0.696, 0.697 and 0.696 eV.

| Path (Å) | x | y | z | Energy (eV) |
| --- | --- | --- | --- | --- |
| 0.00 | 0.671 | 0.550 | 0.749 | 0.105 |
| 1.33 | 0.672 | 0.537 | 0.733 | 0.223 |
| 2.65 | 0.681 | 0.531 | 0.721 | 0.335 |
| 3.95 | 0.649 | 0.516 | 0.673 | 0.306 |
| 5.24 | 0.659 | 0.522 | 0.665 | 0.318 |
| 6.54 | 0.698 | 0.511 | 0.632 | 0.560 |
| 7.86 | 0.720 | 0.488 | 0.587 | 0.503 |
| 9.21 | 0.743 | 0.459 | 0.589 | 0.615 |
| 10.55 | 0.788 | 0.437 | 0.589 | 0.696 |

Hop 3 takes the ion from the site of atom 30 in cell [−1 0 0] to that of atom 28. At the highest image its neighbours are Cu at 2.62, Br at 2.83, Br at 2.84, Ga at 3.25, Br at 3.29, Br at 3.70 Å. The tries that converged had saddles at 1.225, 1.076 and 1.074 eV.

| Path (Å) | x | y | z | Energy (eV) |
| --- | --- | --- | --- | --- |
| 0.00 | -0.345 | 0.535 | 0.730 | 0.297 |
| 1.28 | -0.335 | 0.547 | 0.733 | 0.379 |
| 2.56 | -0.310 | 0.566 | 0.742 | 0.645 |
| 3.83 | -0.229 | 0.594 | 0.769 | 0.964 |
| 5.10 | -0.108 | 0.649 | 0.820 | 1.074 |
| 6.82 | 0.023 | 0.715 | 0.882 | 0.965 |
| 8.52 | 0.019 | 0.712 | 0.877 | 0.795 |
| 10.22 | 0.013 | 0.695 | 0.874 | 0.736 |
| 11.93 | 0.036 | 0.701 | 0.874 | 0.697 |

Hop 4 takes the ion from the site of atom 29 in cell [0 1 0] to that of atom 27. At the highest image its neighbours are Br at 2.84, Br at 2.93, Br at 3.08, Br at 3.09, Cu at 3.27, Li at 3.55 Å. The tries that converged had saddles at 0.612, 0.615 and 0.614 eV.

| Path (Å) | x | y | z | Energy (eV) |
| --- | --- | --- | --- | --- |
| 0.00 | 0.952 | 0.968 | 0.510 | 0.184 |
| 0.89 | 0.951 | 0.963 | 0.498 | 0.186 |
| 1.78 | 0.929 | 0.932 | 0.486 | 0.287 |
| 2.67 | 0.874 | 0.869 | 0.459 | 0.525 |
| 3.56 | 0.811 | 0.797 | 0.436 | 0.612 |
| 4.49 | 0.770 | 0.740 | 0.447 | 0.469 |
| 5.42 | 0.758 | 0.702 | 0.459 | 0.208 |
| 6.36 | 0.765 | 0.687 | 0.465 | 0.029 |
| 7.29 | 0.771 | 0.682 | 0.464 | 0.002 |

Hop 5 takes the ion from the site of atom 30 in cell [0 0 −1] to that of atom 24. At the highest image its neighbours are Br at 2.76, Br at 2.77, Cu at 3.13, Br at 3.23, Cu at 3.43, Br at 3.53 Å.

| Path (Å) | x | y | z | Energy (eV) |
| --- | --- | --- | --- | --- |
| 0.00 | 0.666 | 0.556 | -0.241 | 0.302 |
| 1.92 | 0.687 | 0.589 | -0.214 | 0.477 |
| 3.83 | 0.783 | 0.708 | -0.142 | 0.412 |
| 5.72 | 0.793 | 0.716 | -0.138 | 0.396 |
| 7.63 | 0.796 | 0.724 | -0.146 | 0.697 |
| 9.54 | 0.739 | 0.752 | -0.128 | 0.922 |
| 11.23 | 0.705 | 0.812 | -0.025 | 0.671 |
| 12.91 | 0.711 | 0.818 | -0.014 | 0.619 |
| 14.58 | 0.713 | 0.824 | -0.007 | 0.697 |

Hop 6 takes the ion from the site of atom 27 in cell [0 0 0] to that of atom 26. At the highest image its neighbours are Cu at 2.57, Br at 2.68, Br at 2.70, Cu at 2.93, Cu at 3.13, Br at 3.22 Å. The tries that converged had saddles at 0.456, 0.453 and 0.455 eV.

| Path (Å) | x | y | z | Energy (eV) |
| --- | --- | --- | --- | --- |
| 0.00 | 0.758 | 0.638 | 0.446 | 0.104 |
| 0.80 | 0.774 | 0.617 | 0.454 | 0.142 |
| 1.59 | 0.810 | 0.609 | 0.485 | 0.293 |
| 2.38 | 0.840 | 0.601 | 0.510 | 0.367 |
| 3.16 | 0.850 | 0.588 | 0.526 | 0.388 |
| 3.95 | 0.864 | 0.565 | 0.559 | 0.453 |
| 4.83 | 0.871 | 0.526 | 0.582 | 0.341 |
| 5.73 | 0.893 | 0.491 | 0.602 | 0.213 |
| 6.65 | 0.906 | 0.479 | 0.599 | 0.184 |

Hop 7 takes the ion from the site of atom 28 in cell [0 −1 0] to that of atom 25. At the highest image its neighbours are Br at 2.78, Br at 2.86, Br at 2.89, Br at 3.22, Na at 3.51, Li at 3.57 Å. The tries that converged had saddles at 1.001, 1.001 and 1.000 eV.

| Path (Å) | x | y | z | Energy (eV) |
| --- | --- | --- | --- | --- |
| 0.00 | 0.061 | -0.296 | 0.891 | 0.325 |
| 1.04 | 0.056 | -0.289 | 0.892 | 0.335 |
| 2.08 | 0.062 | -0.246 | 0.899 | 0.488 |
| 3.13 | 0.102 | -0.173 | 0.913 | 0.786 |
| 4.18 | 0.162 | -0.081 | 0.938 | 1.000 |
| 4.96 | 0.195 | -0.023 | 0.930 | 0.819 |
| 5.75 | 0.222 | 0.031 | 0.922 | 0.504 |
| 6.54 | 0.235 | 0.074 | 0.919 | 0.353 |
| 7.34 | 0.238 | 0.092 | 0.917 | 0.295 |

Hop 9 takes the ion from the site of atom 28 in cell [1 0 −1] to that of atom 24. At the highest image its neighbours are Cu at 2.51, Br at 2.54, Br at 2.76, Ga at 3.18, Br at 3.38, Br at 3.64 Å. The tries that converged had saddles at 0.880, 0.880 and 0.881 eV.

| Path (Å) | x | y | z | Energy (eV) |
| --- | --- | --- | --- | --- |
| 0.00 | 1.052 | 0.706 | -0.103 | 0.292 |
| 1.22 | 1.020 | 0.742 | -0.089 | 0.305 |
| 2.44 | 0.992 | 0.747 | -0.092 | 0.346 |
| 3.66 | 0.919 | 0.741 | -0.108 | 0.571 |
| 4.89 | 0.828 | 0.762 | -0.126 | 0.880 |
| 5.99 | 0.757 | 0.790 | -0.103 | 0.739 |
| 7.10 | 0.723 | 0.822 | -0.045 | 0.510 |
| 8.23 | 0.708 | 0.833 | -0.017 | 0.407 |
| 9.36 | 0.713 | 0.843 | -0.007 | 0.296 |

Hop 10 takes the ion from the site of atom 29 in cell [−1 0 0] to that of atom 25. At the highest image its neighbours are Br at 2.80, Br at 2.89, Br at 2.95, Br at 3.09, Cu at 3.18, Br at 3.64 Å. The tries that converged had saddles at 0.628, 0.627 and 0.631 eV.

| Path (Å) | x | y | z | Energy (eV) |
| --- | --- | --- | --- | --- |
| 0.00 | -0.003 | 0.010 | 0.563 | 0.321 |
| 1.12 | -0.030 | 0.003 | 0.611 | 0.347 |
| 2.24 | -0.058 | -0.017 | 0.655 | 0.415 |
| 3.36 | -0.068 | -0.020 | 0.707 | 0.479 |
| 4.46 | -0.001 | 0.034 | 0.776 | 0.627 |
| 5.40 | 0.070 | 0.075 | 0.824 | 0.492 |
| 6.33 | 0.148 | 0.093 | 0.860 | 0.271 |
| 7.24 | 0.206 | 0.098 | 0.888 | 0.055 |
| 8.14 | 0.227 | 0.095 | 0.901 | 0.003 |

Hop 11 takes the ion from the site of atom 25 in cell [1 1 −1] to that of atom 24. At the highest image its neighbours are Br at 2.61, Br at 2.81, Cu at 2.90, Cu at 3.07, Br at 3.09, Br at 3.18 Å. The tries that converged had saddles at 1.014, 1.014 and 1.015 eV.

| Path (Å) | x | y | z | Energy (eV) |
| --- | --- | --- | --- | --- |
| 0.00 | 1.208 | 1.071 | -0.090 | 0.303 |
| 1.50 | 1.141 | 1.065 | -0.122 | 0.537 |
| 3.00 | 1.018 | 1.038 | -0.188 | 0.911 |
| 4.49 | 0.915 | 0.960 | -0.269 | 0.831 |
| 5.99 | 0.867 | 0.912 | -0.254 | 0.876 |
| 7.47 | 0.848 | 0.894 | -0.200 | 1.014 |
| 9.44 | 0.797 | 0.855 | -0.100 | 0.802 |
| 11.41 | 0.717 | 0.841 | -0.014 | 0.498 |
| 13.38 | 0.716 | 0.856 | 0.000 | 0.325 |

Hop 12 takes the ion from the site of atom 29 in cell [0 0 0] to that of atom 26. At the highest image its neighbours are Br at 2.51, Br at 3.22, Br at 3.40, Br at 3.41, Cu at 3.56, Br at 3.62 Å. The tries that converged had saddles at 0.818, 0.818 and 0.818 eV.

| Path (Å) | x | y | z | Energy (eV) |
| --- | --- | --- | --- | --- |
| 0.00 | 0.988 | 0.012 | 0.528 | 0.103 |
| 1.69 | 0.950 | 0.037 | 0.564 | 0.274 |
| 3.38 | 0.857 | 0.061 | 0.598 | 0.579 |
| 5.07 | 0.722 | 0.087 | 0.582 | 0.432 |
| 6.77 | 0.739 | 0.131 | 0.578 | 0.483 |
| 8.46 | 0.839 | 0.265 | 0.604 | 0.818 |
| 10.19 | 0.872 | 0.386 | 0.598 | 0.498 |
| 11.91 | 0.885 | 0.439 | 0.602 | 0.224 |
| 13.64 | 0.910 | 0.481 | 0.604 | 0.000 |

Hop 13 takes the ion from the site of atom 28 in cell [1 0 0] to that of atom 27. At the highest image its neighbours are Br at 2.51, Cu at 2.53, Cu at 2.96, Ga at 3.00, Cu at 3.14, Br at 3.32 Å. The tries that converged had saddles at 1.655, 1.527 and 1.811 eV.

| Path (Å) | x | y | z | Energy (eV) |
| --- | --- | --- | --- | --- |
| 0.00 | 1.071 | 0.702 | 0.895 | 0.184 |
| 1.81 | 1.057 | 0.704 | 0.885 | 0.278 |
| 3.61 | 1.043 | 0.713 | 0.873 | 0.520 |
| 5.41 | 0.988 | 0.721 | 0.788 | 0.965 |
| 7.22 | 0.905 | 0.707 | 0.693 | 1.527 |
| 9.15 | 0.848 | 0.690 | 0.557 | 0.994 |
| 11.09 | 0.791 | 0.672 | 0.488 | 0.518 |
| 13.02 | 0.754 | 0.647 | 0.444 | 0.314 |
| 14.96 | 0.750 | 0.638 | 0.444 | 0.294 |

Hop 14 takes the ion from the site of atom 28 in cell [0 0 −1] to that of atom 24. At the highest image its neighbours are Cu at 2.52, Br at 2.68, Br at 2.71, Br at 3.02, Br at 3.10, Li at 3.53 Å. The tries that converged had saddles at 1.538, 1.544 and 1.538 eV.

| Path (Å) | x | y | z | Energy (eV) |
| --- | --- | --- | --- | --- |
| 0.00 | 0.047 | 0.702 | -0.104 | 0.304 |
| 1.63 | 0.068 | 0.694 | -0.107 | 0.564 |
| 3.28 | 0.191 | 0.695 | -0.074 | 1.354 |
| 4.93 | 0.298 | 0.674 | -0.083 | 1.538 |
| 6.51 | 0.329 | 0.684 | -0.112 | 1.401 |
| 8.08 | 0.462 | 0.755 | -0.080 | 1.344 |
| 9.65 | 0.580 | 0.791 | -0.046 | 0.782 |
| 11.23 | 0.695 | 0.840 | -0.005 | 0.375 |
| 12.82 | 0.711 | 0.858 | 0.000 | 0.296 |

Hop 15 takes the ion from the site of atom 27 in cell [−1 −1 0] to that of atom 25. At the highest image its neighbours are Br at 2.82, Br at 2.89, Br at 3.02, Br at 3.10, Ga at 3.28, Cu at 3.33 Å.

| Path (Å) | x | y | z | Energy (eV) |
| --- | --- | --- | --- | --- |
| 0.00 | -0.240 | -0.340 | 0.452 | 0.326 |
| 1.88 | -0.233 | -0.321 | 0.473 | 0.295 |
| 3.75 | -0.189 | -0.216 | 0.585 | 0.786 |
| 5.62 | -0.150 | -0.071 | 0.678 | 0.880 |
| 7.26 | -0.142 | -0.039 | 0.661 | 0.762 |
| 8.90 | -0.099 | -0.046 | 0.717 | 0.718 |
| 10.56 | 0.010 | 0.011 | 0.774 | 0.708 |
| 12.22 | 0.147 | 0.061 | 0.842 | 0.333 |
| 13.89 | 0.224 | 0.091 | 0.894 | 0.184 |

A hop's forward barrier is its saddle less its start, and its backward one the saddle less its end. The last column is the furthest that any other atom ends from where it began, which is large when the hop rearranges its surroundings.

| Hop | Length (Å) | Start (eV) | Saddle (eV) | End (eV) | Forward (eV) | Back (eV) | Steps | Others move (Å) |
| --- | --- | --- | --- | --- | --- | --- | --- | --- |
| 1 | 3.53 | 0.103 | 0.371 | 0.295 | 0.268 | 0.076 | 48 | 1.23 |
| 2 | 3.57 | 0.105 | 0.696 | 0.696 | 0.591 | 0.000 | 180 | 1.80 |
| 3 | 3.84 | 0.297 | 1.074 | 0.697 | 0.777 | 0.377 | 154 | 1.76 |
| 4 | 3.85 | 0.184 | 0.612 | 0.002 | 0.428 | 0.609 | 97 | 0.67 |
| 5 | 3.85 | 0.302 | 0.922 | 0.697 | 0.620 | 0.226 | 174 | 1.58 |
| 6 | 4.04 | 0.104 | 0.453 | 0.184 | 0.349 | 0.269 | 48 | 1.22 |
| 7 | 4.51 | 0.325 | 1.000 | 0.295 | 0.675 | 0.705 | 68 | 0.92 |
| 8 | 4.73 | did not converge |  |  |  |  |  |  |
| 9 | 4.84 | 0.292 | 0.880 | 0.296 | 0.588 | 0.584 | 70 | 1.51 |
| 10 | 4.90 | 0.321 | 0.627 | 0.003 | 0.306 | 0.624 | 66 | 0.66 |
| 11 | 5.81 | 0.303 | 1.014 | 0.325 | 0.711 | 0.689 | 84 | 1.53 |
| 12 | 6.03 | 0.103 | 0.818 | 0.000 | 0.715 | 0.818 | 94 | 1.22 |
| 13 | 6.06 | 0.184 | 1.527 | 0.294 | 1.343 | 1.233 | 228 | 1.63 |
| 14 | 6.38 | 0.304 | 1.538 | 0.296 | 1.234 | 1.242 | 113 | 1.40 |
| 15 | 6.48 | 0.326 | 0.880 | 0.184 | 0.554 | 0.696 | 176 | 0.75 |

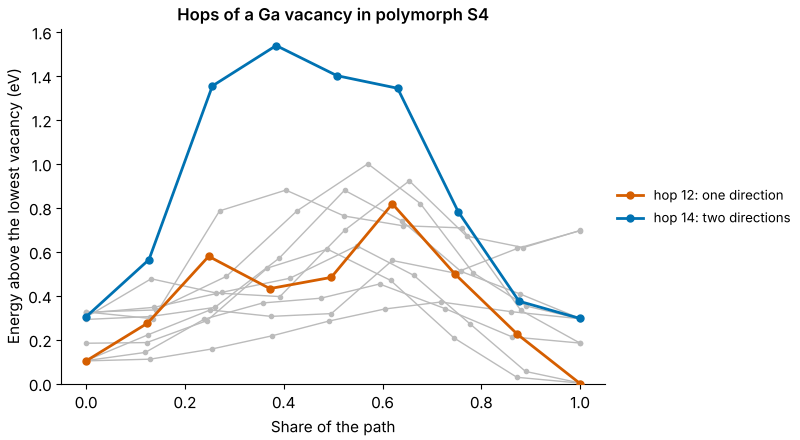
The energy along the ten lowest hops of a Ga vacancy in polymorph S4, and 1 more that opens a way across, with a point for each image of the band. The coloured ones are those that first open a way across the crystal.

The ends also give a vacancy's energy on each kind of site. Where the lowest and highest differ, the vacancy can relax in more than one way.

| Atoms | Lowest end (eV) | Highest end (eV) |
| --- | --- | --- |
| 29 | 0.000 | 0.003 |
| 26 | 0.103 | 0.105 |
| 27 | 0.184 | 0.184 |
| 24 | 0.292 | 0.304 |
| 28 | 0.294 | 0.297 |
| 25 | 0.321 | 0.326 |
| 30 | 0.696 | 0.697 |

An easy hop may only rattle a vacancy between two sites. So the hops and their copies under the symmetry were added in order of their saddles, until they joined a site to its own image in another cell. That saddle, measured from the lowest vacancy, is the barrier to crossing the crystal.

| Crosses | Barrier (eV) | Set by hop |
| --- | --- | --- |
| along [0 1 0] | 0.818 | 12 |
| within the (0 0 1) planes | 1.538 | 14 |

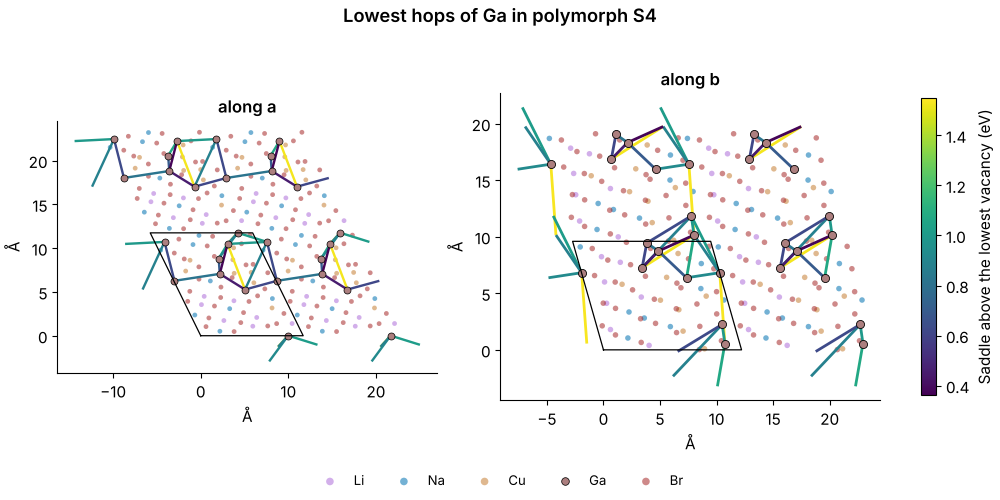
The Ga sites of polymorph S4 (outlined) and the hops between them whose saddles lie at most 1.54 eV above the lowest vacancy, drawn as straight lines and coloured by that height. They cross the crystal within the (0 0 1) planes. The black outline is the smallest cell (a, b, c = 10.66, 12.50, 13.16 Å; α, β, γ = 112°, 96°, 111°), whose axes needn't be the conventional cell's. Hops that overlap in projection may lie at different depths.

A vacancy's strain and charge reach its images, so the limiting hops were found again in 2×2×2 cells (480 sites, 19.2 Å wide). The largest of the changes in a hop's forward barrier, its backward barrier and its saddle's height above the band's lowest point is taken as the error, or 0.01 eV if it's less.

| Hop | The band's energies in the larger box (eV) | Forward and back there (eV) | In the first box (eV) |
| --- | --- | --- | --- |
| 12 | 0.000, 0.173, 0.513, 0.337, 0.372, 0.694, 0.371, 0.088, -0.117 | 0.694, 0.811 | 0.715, 0.818 |
| 14 | 0.000, 0.103, 0.944, 1.314, 1.062, 1.024, 0.860, 0.181, 0.061 | 1.314, 1.253 | 1.234, 1.242 |

A Ga vacancy crosses the crystal along [0 1 0] over 0.82 ± 0.02 eV and within the (0 0 1) planes over 1.54 ± 0.08 eV. The error is the change in the limiting hop's own barrier in a larger box,
  though a way in more directions may need an earlier row's hop too, and share its error. It leaves out any change in that hop's height above the lowest vacancy, and the potential's own error. No chain of the hops tried crosses it in the third direction. Of the 15 bands, 1 did not converge and is left out, so an easier way may exist.

With no vacancies put in, no diffusion of Ga through the framework was resolved in 40 ps at up to 575 K.

### Hops of a Cu vacancy

Taking out one Cu ion leaves a cell of charge -1, by the nominal charges, and that was given to the potential. The box was 2×2×1 cells, with 240 sites and a width of 11.7 Å. All energies are differences at one charge. In P1 the cell's 8 Cu sites are of 8 kinds, with 28 distinct hops of up to 6.5 Å. The shortest, and any others needed to join the sites, were calculated, 24 in all. A longer hop, or a way through another element's sites, can be easier, so the barriers below are upper bounds in that respect.

For each hop both ends were relaxed, and a band of seven images between them was relaxed with its highest image climbing to the saddle, until no nudged force was over 0.03 eV/Å. Each band follows, with the moving ion's fractional coordinates. Energies are measured from the lowest point of all the bands, which is the vacancy's lowest form and can lie between two sites. A band can settle on a ridge or fail to converge, so those that failed, and those within 0.25 eV of the highest crossing, were tried twice more from other starts. The lowest is kept.

Hop 1 takes the ion from the site of atom 21 in cell [0 0 0] to that of atom 18. At the highest image its neighbours are Ga at 2.33, Br at 2.35, Ga at 2.86, Br at 2.90, Ga at 3.20, Ga at 3.25 Å. The tries that converged had saddles at 0.260, 0.260 and 0.252 eV.

| Path (Å) | x | y | z | Energy (eV) |
| --- | --- | --- | --- | --- |
| 0.00 | 0.882 | 0.670 | 0.729 | 0.094 |
| 0.34 | 0.881 | 0.670 | 0.728 | 0.087 |
| 0.67 | 0.875 | 0.670 | 0.724 | 0.096 |
| 1.00 | 0.863 | 0.674 | 0.718 | 0.125 |
| 1.33 | 0.847 | 0.682 | 0.711 | 0.178 |
| 1.68 | 0.827 | 0.692 | 0.704 | 0.231 |
| 2.03 | 0.806 | 0.704 | 0.697 | 0.252 |
| 2.53 | 0.777 | 0.716 | 0.684 | 0.237 |
| 3.05 | 0.771 | 0.712 | 0.671 | 0.242 |

Hop 2 takes the ion from the site of atom 23 in cell [0 0 0] to that of atom 17. At the highest image its neighbours are Br at 2.30, Br at 2.31, Br at 2.92, Br at 3.21, Na at 3.57, Na at 3.60 Å. The tries that converged had saddles at 0.418, 0.420 and 0.419 eV.

| Path (Å) | x | y | z | Energy (eV) |
| --- | --- | --- | --- | --- |
| 0.00 | 0.177 | 0.800 | 0.619 | 0.181 |
| 0.62 | 0.211 | 0.796 | 0.619 | 0.216 |
| 1.23 | 0.252 | 0.785 | 0.604 | 0.361 |
| 1.83 | 0.295 | 0.772 | 0.590 | 0.418 |
| 2.35 | 0.324 | 0.758 | 0.569 | 0.379 |
| 2.87 | 0.349 | 0.747 | 0.551 | 0.307 |
| 3.39 | 0.376 | 0.747 | 0.543 | 0.292 |
| 3.90 | 0.415 | 0.767 | 0.533 | 0.318 |
| 4.41 | 0.451 | 0.790 | 0.522 | 0.312 |

Hop 3 takes the ion from the site of atom 23 in cell [1 0 0] to that of atom 21. At the highest image its neighbours are Br at 2.38, Ga at 2.41, Br at 2.44, Ga at 2.62, Cu at 2.87, Br at 3.38 Å. The tries that converged had saddles at 0.485 and 0.483 eV.

| Path (Å) | x | y | z | Energy (eV) |
| --- | --- | --- | --- | --- |
| 0.00 | 1.143 | 0.789 | 0.589 | 0.241 |
| 1.51 | 1.203 | 0.808 | 0.679 | 0.256 |
| 3.02 | 1.157 | 0.771 | 0.717 | 0.310 |
| 4.55 | 1.031 | 0.699 | 0.706 | 0.483 |
| 5.68 | 0.942 | 0.669 | 0.716 | 0.332 |
| 6.82 | 0.899 | 0.652 | 0.720 | 0.109 |
| 7.95 | 0.892 | 0.651 | 0.729 | 0.129 |
| 9.08 | 0.898 | 0.662 | 0.738 | 0.308 |
| 10.21 | 0.889 | 0.680 | 0.738 | 0.312 |

Hop 4 takes the ion from the site of atom 18 in cell [0 0 0] to that of atom 17. At the highest image its neighbours are Br at 2.36, Br at 2.42, Ga at 2.43, Br at 2.77, Cu at 3.07, Ga at 3.10 Å. The tries that converged had saddles at 0.450, 0.454 and 0.453 eV.

| Path (Å) | x | y | z | Energy (eV) |
| --- | --- | --- | --- | --- |
| 0.00 | 0.661 | 0.631 | 0.615 | 0.179 |
| 0.69 | 0.659 | 0.633 | 0.611 | 0.187 |
| 1.39 | 0.651 | 0.645 | 0.595 | 0.305 |
| 2.09 | 0.629 | 0.666 | 0.567 | 0.450 |
| 2.86 | 0.586 | 0.680 | 0.542 | 0.356 |
| 3.63 | 0.538 | 0.682 | 0.525 | 0.311 |
| 4.41 | 0.481 | 0.681 | 0.508 | 0.205 |
| 5.21 | 0.458 | 0.725 | 0.520 | 0.110 |
| 6.00 | 0.453 | 0.757 | 0.525 | 0.093 |

Hop 5 takes the ion from the site of atom 17 in cell [0 0 0] to that of atom 16. At the highest image its neighbours are Br at 2.24, Br at 2.25, Na at 3.27, Br at 3.52, Ga at 3.53, Na at 3.58 Å. The tries that converged had saddles at 0.699, 0.700 and 0.697 eV.

| Path (Å) | x | y | z | Energy (eV) |
| --- | --- | --- | --- | --- |
| 0.00 | 0.475 | 0.774 | 0.511 | 0.406 |
| 0.68 | 0.478 | 0.764 | 0.489 | 0.450 |
| 1.34 | 0.481 | 0.754 | 0.450 | 0.628 |
| 2.01 | 0.485 | 0.748 | 0.403 | 0.697 |
| 2.69 | 0.493 | 0.741 | 0.354 | 0.627 |
| 3.37 | 0.505 | 0.738 | 0.309 | 0.368 |
| 4.06 | 0.526 | 0.742 | 0.287 | 0.258 |
| 4.76 | 0.572 | 0.783 | 0.278 | 0.217 |
| 5.47 | 0.611 | 0.824 | 0.272 | 0.181 |

Hop 6 takes the ion from the site of atom 19 in cell [0 0 0] to that of atom 18. At the highest image its neighbours are Br at 2.29, Br at 2.29, Ga at 2.51, Br at 2.57, Na at 3.31, Cu at 3.60 Å. The tries that converged had saddles at 0.616, 0.589 and 0.616 eV.

| Path (Å) | x | y | z | Energy (eV) |
| --- | --- | --- | --- | --- |
| 0.00 | 0.490 | 0.740 | 0.852 | 0.089 |
| 0.77 | 0.477 | 0.720 | 0.819 | 0.154 |
| 1.53 | 0.491 | 0.684 | 0.778 | 0.424 |
| 2.30 | 0.496 | 0.645 | 0.731 | 0.547 |
| 3.05 | 0.506 | 0.608 | 0.683 | 0.589 |
| 3.82 | 0.548 | 0.606 | 0.668 | 0.575 |
| 4.59 | 0.608 | 0.622 | 0.655 | 0.419 |
| 5.36 | 0.650 | 0.631 | 0.629 | 0.242 |
| 6.13 | 0.665 | 0.632 | 0.608 | 0.214 |

Hop 7 takes the ion from the site of atom 23 in cell [0 −1 0] to that of atom 22. At the highest image its neighbours are Br at 2.27, Br at 2.29, Ga at 3.03, Br at 3.09, Br at 3.23, Ga at 3.29 Å. The tries that converged had saddles at 0.483, 0.483 and 0.483 eV.

| Path (Å) | x | y | z | Energy (eV) |
| --- | --- | --- | --- | --- |
| 0.00 | 0.178 | -0.205 | 0.619 | 0.074 |
| 0.99 | 0.170 | -0.197 | 0.619 | 0.100 |
| 2.00 | 0.175 | -0.119 | 0.641 | 0.241 |
| 3.00 | 0.182 | -0.044 | 0.676 | 0.308 |
| 4.00 | 0.210 | 0.005 | 0.679 | 0.336 |
| 4.97 | 0.261 | 0.055 | 0.659 | 0.483 |
| 6.13 | 0.293 | 0.101 | 0.613 | 0.352 |
| 7.28 | 0.377 | 0.165 | 0.631 | 0.292 |
| 8.42 | 0.374 | 0.158 | 0.627 | 0.313 |

Hop 8 takes the ion from the site of atom 22 in cell [0 0 0] to that of atom 20. At the highest image its neighbours are Br at 2.27, Br at 2.30, Ga at 2.51, Na at 3.05, Br at 3.09, Br at 3.87 Å. The tries that converged had saddles at 0.616, 0.614 and 0.613 eV.

| Path (Å) | x | y | z | Energy (eV) |
| --- | --- | --- | --- | --- |
| 0.00 | 0.374 | 0.161 | 0.629 | 0.068 |
| 0.98 | 0.287 | 0.109 | 0.606 | 0.153 |
| 1.96 | 0.208 | 0.108 | 0.585 | 0.383 |
| 2.94 | 0.129 | 0.103 | 0.571 | 0.525 |
| 3.94 | 0.105 | 0.149 | 0.569 | 0.545 |
| 4.96 | 0.090 | 0.196 | 0.627 | 0.613 |
| 6.08 | 0.080 | 0.261 | 0.691 | 0.515 |
| 7.21 | 0.037 | 0.265 | 0.733 | 0.196 |
| 8.34 | 0.012 | 0.255 | 0.740 | 0.074 |

Hop 9 takes the ion from the site of atom 19 in cell [0 0 0] to that of atom 17. At the highest image its neighbours are Br at 2.29, Br at 2.32, Cu at 2.76, Br at 2.98, Br at 3.28, Na at 3.55 Å. The tries that converged had saddles at 0.460, 0.461 and 0.461 eV.

| Path (Å) | x | y | z | Energy (eV) |
| --- | --- | --- | --- | --- |
| 0.00 | 0.496 | 0.742 | 0.843 | 0.181 |
| 0.87 | 0.451 | 0.726 | 0.811 | 0.208 |
| 1.73 | 0.387 | 0.697 | 0.760 | 0.236 |
| 2.59 | 0.376 | 0.705 | 0.712 | 0.308 |
| 3.46 | 0.385 | 0.698 | 0.651 | 0.412 |
| 4.33 | 0.380 | 0.717 | 0.601 | 0.460 |
| 5.03 | 0.381 | 0.715 | 0.557 | 0.335 |
| 5.74 | 0.418 | 0.732 | 0.530 | 0.250 |
| 6.45 | 0.458 | 0.760 | 0.514 | 0.206 |

Hop 10 takes the ion from the site of atom 23 in cell [0 0 0] to that of atom 19. At the highest image its neighbours are Br at 2.38, Br at 2.44, Br at 2.55, Br at 2.67, Cu at 2.82, Na at 3.12 Å. The tries that converged had saddles at 0.446, 0.445 and 0.445 eV.

| Path (Å) | x | y | z | Energy (eV) |
| --- | --- | --- | --- | --- |
| 0.00 | 0.172 | 0.801 | 0.618 | 0.215 |
| 0.73 | 0.195 | 0.811 | 0.662 | 0.232 |
| 1.47 | 0.219 | 0.808 | 0.685 | 0.227 |
| 2.22 | 0.270 | 0.792 | 0.687 | 0.377 |
| 2.98 | 0.322 | 0.770 | 0.692 | 0.445 |
| 3.91 | 0.344 | 0.724 | 0.720 | 0.377 |
| 4.85 | 0.369 | 0.687 | 0.750 | 0.299 |
| 5.81 | 0.441 | 0.721 | 0.809 | 0.359 |
| 6.77 | 0.493 | 0.742 | 0.850 | 0.311 |

Hop 12 takes the ion from the site of atom 22 in cell [0 1 0] to that of atom 17. At the highest image its neighbours are Br at 2.34, Br at 2.35, Br at 2.70, Na at 3.02, Br at 3.37, Li at 3.44 Å. The tries that converged had saddles at 0.697, 0.699 and 0.697 eV.

| Path (Å) | x | y | z | Energy (eV) |
| --- | --- | --- | --- | --- |
| 0.00 | 0.367 | 1.158 | 0.632 | 0.181 |
| 1.12 | 0.420 | 1.140 | 0.590 | 0.389 |
| 2.24 | 0.477 | 1.110 | 0.538 | 0.609 |
| 3.36 | 0.538 | 1.067 | 0.542 | 0.697 |
| 4.48 | 0.548 | 0.985 | 0.516 | 0.488 |
| 5.61 | 0.536 | 0.919 | 0.546 | 0.331 |
| 6.74 | 0.595 | 0.939 | 0.609 | 0.197 |
| 7.88 | 0.516 | 0.855 | 0.559 | 0.151 |
| 9.02 | 0.453 | 0.786 | 0.521 | 0.078 |

Hop 14 takes the ion from the site of atom 19 in cell [0 0 −1] to that of atom 16. At the highest image its neighbours are Br at 2.32, Ga at 2.33, Br at 2.40, Na at 3.02, Br at 3.08, Br at 3.08 Å. The tries that converged had saddles at 0.861, 0.944 and 0.945 eV.

| Path (Å) | x | y | z | Energy (eV) |
| --- | --- | --- | --- | --- |
| 0.00 | 0.499 | 0.743 | -0.135 | 0.406 |
| 1.11 | 0.476 | 0.729 | -0.073 | 0.285 |
| 2.21 | 0.487 | 0.726 | -0.057 | 0.313 |
| 3.32 | 0.547 | 0.702 | -0.032 | 0.607 |
| 4.43 | 0.617 | 0.714 | 0.029 | 0.861 |
| 5.47 | 0.667 | 0.756 | 0.097 | 0.616 |
| 6.51 | 0.655 | 0.798 | 0.157 | 0.562 |
| 7.54 | 0.632 | 0.814 | 0.228 | 0.323 |
| 8.57 | 0.611 | 0.832 | 0.271 | 0.206 |

Hop 15 takes the ion from the site of atom 22 in cell [0 0 0] to that of atom 18. At the highest image its neighbours are Br at 2.35, Br at 2.43, Br at 2.60, Br at 2.61, Ga at 2.79, Na at 3.04 Å. The tries that converged had saddles at 0.622 and 0.622 eV.

| Path (Å) | x | y | z | Energy (eV) |
| --- | --- | --- | --- | --- |
| 0.00 | 0.372 | 0.166 | 0.629 | 0.091 |
| 1.50 | 0.392 | 0.262 | 0.647 | 0.279 |
| 3.00 | 0.459 | 0.350 | 0.621 | 0.622 |
| 4.59 | 0.526 | 0.426 | 0.662 | 0.476 |
| 6.18 | 0.642 | 0.472 | 0.641 | 0.410 |
| 7.75 | 0.691 | 0.471 | 0.633 | 0.214 |
| 9.31 | 0.688 | 0.473 | 0.601 | 0.442 |
| 10.85 | 0.694 | 0.568 | 0.587 | 0.272 |
| 12.40 | 0.668 | 0.628 | 0.609 | 0.074 |

Hop 16 takes the ion from the site of atom 21 in cell [−1 0 0] to that of atom 20. At the highest image its neighbours are Ga at 2.30, Br at 2.38, Br at 2.43, Na at 2.96, Ga at 2.96, Ga at 2.98 Å. The tries that converged had saddles at 0.952, 0.952 and 0.953 eV.

| Path (Å) | x | y | z | Energy (eV) |
| --- | --- | --- | --- | --- |
| 0.00 | -0.110 | 0.671 | 0.732 | 0.068 |
| 2.59 | -0.110 | 0.679 | 0.742 | 0.055 |
| 5.18 | -0.103 | 0.656 | 0.728 | 0.000 |
| 7.77 | -0.115 | 0.634 | 0.727 | 0.142 |
| 10.36 | -0.149 | 0.445 | 0.726 | 0.952 |
| 11.68 | -0.138 | 0.374 | 0.680 | 0.561 |
| 13.00 | -0.139 | 0.297 | 0.699 | 0.540 |
| 14.31 | -0.065 | 0.273 | 0.720 | 0.347 |
| 15.62 | 0.011 | 0.264 | 0.737 | 0.241 |

Hop 18 takes the ion from the site of atom 20 in cell [0 0 0] to that of atom 19. At the highest image its neighbours are Br at 2.39, Br at 2.44, Br at 2.46, Br at 2.89, Na at 2.92, Ga at 3.28 Å. The tries that converged had saddles at 0.746, 0.749 and 0.745 eV.

| Path (Å) | x | y | z | Energy (eV) |
| --- | --- | --- | --- | --- |
| 0.00 | 0.011 | 0.262 | 0.736 | 0.207 |
| 1.02 | 0.036 | 0.283 | 0.744 | 0.247 |
| 2.03 | 0.105 | 0.333 | 0.742 | 0.377 |
| 3.04 | 0.166 | 0.397 | 0.740 | 0.519 |
| 4.06 | 0.167 | 0.463 | 0.723 | 0.745 |
| 5.27 | 0.219 | 0.565 | 0.756 | 0.537 |
| 6.48 | 0.316 | 0.648 | 0.762 | 0.294 |
| 7.70 | 0.426 | 0.714 | 0.802 | 0.142 |
| 8.91 | 0.495 | 0.744 | 0.851 | 0.069 |

Hop 19 takes the ion from the site of atom 18 in cell [0 0 0] to that of atom 16. At the highest image its neighbours are Br at 2.39, Br at 2.52, Br at 2.53, Br at 2.61, Ga at 2.65, Cu at 2.86 Å. The tries that converged had saddles at 0.694 and 0.693 eV.

| Path (Å) | x | y | z | Energy (eV) |
| --- | --- | --- | --- | --- |
| 0.00 | 0.666 | 0.625 | 0.604 | 0.406 |
| 1.90 | 0.660 | 0.637 | 0.607 | 0.372 |
| 3.79 | 0.601 | 0.681 | 0.536 | 0.627 |
| 5.67 | 0.591 | 0.684 | 0.526 | 0.569 |
| 7.53 | 0.583 | 0.676 | 0.529 | 0.610 |
| 9.41 | 0.552 | 0.627 | 0.411 | 0.693 |
| 11.11 | 0.540 | 0.671 | 0.320 | 0.495 |
| 12.82 | 0.567 | 0.724 | 0.279 | 0.163 |
| 14.53 | 0.610 | 0.822 | 0.277 | 0.089 |

Hop 20 takes the ion from the site of atom 20 in cell [1 1 0] to that of atom 17. At the highest image its neighbours are Br at 2.27, Br at 2.28, Ga at 3.10, Br at 3.20, Na at 3.53, Br at 3.58 Å. The tries that converged had saddles at 0.322, 0.320 and 0.321 eV.

| Path (Å) | x | y | z | Energy (eV) |
| --- | --- | --- | --- | --- |
| 0.00 | 1.011 | 1.255 | 0.731 | 0.180 |
| 0.98 | 0.947 | 1.201 | 0.692 | 0.256 |
| 1.97 | 0.858 | 1.157 | 0.652 | 0.320 |
| 3.15 | 0.805 | 1.079 | 0.601 | 0.218 |
| 4.33 | 0.753 | 1.004 | 0.617 | 0.224 |
| 5.52 | 0.687 | 0.948 | 0.635 | 0.149 |
| 6.70 | 0.607 | 0.934 | 0.615 | 0.162 |
| 7.88 | 0.519 | 0.854 | 0.556 | 0.186 |
| 9.06 | 0.455 | 0.771 | 0.511 | 0.069 |

Hop 22 takes the ion from the site of atom 20 in cell [1 1 0] to that of atom 16. At the highest image its neighbours are Br at 2.32, Br at 2.33, Ga at 2.64, Br at 3.06, Br at 3.11, Li at 3.56 Å. The tries that converged had saddles at 0.624, 0.626 and 0.624 eV.

| Path (Å) | x | y | z | Energy (eV) |
| --- | --- | --- | --- | --- |
| 0.00 | 1.013 | 1.256 | 0.734 | 0.408 |
| 1.89 | 0.989 | 1.208 | 0.703 | 0.290 |
| 3.79 | 0.836 | 1.103 | 0.622 | 0.360 |
| 5.67 | 0.805 | 1.068 | 0.598 | 0.279 |
| 7.54 | 0.773 | 1.061 | 0.526 | 0.624 |
| 8.84 | 0.738 | 1.040 | 0.445 | 0.481 |
| 10.13 | 0.737 | 1.003 | 0.380 | 0.439 |
| 11.41 | 0.655 | 0.906 | 0.307 | 0.272 |
| 12.69 | 0.602 | 0.830 | 0.264 | 0.069 |

Hop 23 takes the ion from the site of atom 22 in cell [0 0 0] to that of atom 19. At the highest image its neighbours are Br at 2.26, Br at 2.26, Cu at 2.86, Br at 3.07, Br at 3.16, Na at 3.18 Å. The tries that converged had saddles at 0.789 and 0.786 eV.

| Path (Å) | x | y | z | Energy (eV) |
| --- | --- | --- | --- | --- |
| 0.00 | 0.372 | 0.166 | 0.630 | 0.207 |
| 1.48 | 0.374 | 0.254 | 0.662 | 0.291 |
| 2.97 | 0.329 | 0.317 | 0.736 | 0.586 |
| 4.46 | 0.239 | 0.367 | 0.788 | 0.602 |
| 5.96 | 0.220 | 0.409 | 0.813 | 0.546 |
| 7.47 | 0.253 | 0.503 | 0.838 | 0.786 |
| 8.97 | 0.316 | 0.630 | 0.883 | 0.334 |
| 10.48 | 0.457 | 0.718 | 0.924 | 0.048 |
| 11.99 | 0.493 | 0.741 | 0.852 | 0.075 |

Hop 24 takes the ion from the site of atom 23 in cell [0 −1 0] to that of atom 20. At the highest image its neighbours are Br at 2.30, Br at 2.33, Ga at 2.56, Ga at 2.83, Br at 3.07, Br at 3.64 Å. The tries that converged had saddles at 0.590, 0.589 and 0.590 eV.

| Path (Å) | x | y | z | Energy (eV) |
| --- | --- | --- | --- | --- |
| 0.00 | 0.169 | -0.204 | 0.608 | 0.068 |
| 0.97 | 0.173 | -0.143 | 0.621 | 0.195 |
| 1.95 | 0.196 | -0.064 | 0.668 | 0.346 |
| 2.95 | 0.201 | 0.005 | 0.712 | 0.401 |
| 3.96 | 0.164 | 0.031 | 0.748 | 0.528 |
| 4.97 | 0.094 | 0.046 | 0.763 | 0.589 |
| 7.40 | -0.110 | -0.045 | 0.775 | 0.180 |
| 9.80 | -0.004 | 0.076 | 0.731 | 0.394 |
| 12.21 | 0.014 | 0.256 | 0.733 | 0.312 |

A hop's forward barrier is its saddle less its start, and its backward one the saddle less its end. The last column is the furthest that any other atom ends from where it began, which is large when the hop rearranges its surroundings.

| Hop | Length (Å) | Start (eV) | Saddle (eV) | End (eV) | Forward (eV) | Back (eV) | Steps | Others move (Å) |
| --- | --- | --- | --- | --- | --- | --- | --- | --- |
| 1 | 2.48 | 0.094 | 0.252 | 0.242 | 0.158 | 0.010 | 62 | 0.62 |
| 2 | 3.50 | 0.181 | 0.418 | 0.312 | 0.237 | 0.106 | 59 | 0.31 |
| 3 | 3.70 | 0.241 | 0.483 | 0.312 | 0.241 | 0.171 | 193 | 1.14 |
| 4 | 3.72 | 0.179 | 0.450 | 0.093 | 0.271 | 0.358 | 77 | 0.66 |
| 5 | 3.91 | 0.406 | 0.697 | 0.181 | 0.291 | 0.517 | 46 | 0.39 |
| 6 | 3.98 | 0.089 | 0.589 | 0.214 | 0.500 | 0.376 | 53 | 0.55 |
| 7 | 4.25 | 0.074 | 0.483 | 0.313 | 0.408 | 0.170 | 138 | 0.49 |
| 8 | 4.60 | 0.068 | 0.613 | 0.074 | 0.545 | 0.539 | 73 | 1.40 |
| 9 | 4.61 | 0.181 | 0.460 | 0.206 | 0.280 | 0.254 | 88 | 0.32 |
| 10 | 4.81 | 0.215 | 0.445 | 0.311 | 0.230 | 0.134 | 68 | 0.42 |
| 11 | 4.83 | did not converge |  |  |  |  |  |  |
| 12 | 5.00 | 0.181 | 0.697 | 0.078 | 0.516 | 0.619 | 95 | 0.28 |
| 13 | 5.01 | did not converge |  |  |  |  |  |  |
| 14 | 5.07 | 0.406 | 0.861 | 0.206 | 0.455 | 0.655 | 170 | 0.50 |
| 15 | 5.66 | 0.091 | 0.622 | 0.074 | 0.531 | 0.548 | 69 | 0.61 |
| 16 | 5.82 | 0.068 | 0.952 | 0.241 | 0.883 | 0.710 | 141 | 1.20 |
| 17 | 5.89 | did not converge |  |  |  |  |  |  |
| 18 | 5.91 | 0.207 | 0.745 | 0.069 | 0.537 | 0.675 | 91 | 1.25 |
| 19 | 5.96 | 0.406 | 0.693 | 0.089 | 0.287 | 0.604 | 326 | 0.57 |
| 20 | 6.16 | 0.180 | 0.320 | 0.069 | 0.139 | 0.251 | 133 | 1.34 |
| 21 | 6.18 | did not converge |  |  |  |  |  |  |
| 22 | 6.19 | 0.408 | 0.624 | 0.069 | 0.216 | 0.555 | 124 | 1.15 |
| 23 | 6.27 | 0.207 | 0.786 | 0.075 | 0.579 | 0.711 | 110 | 0.45 |
| 24 | 6.30 | 0.068 | 0.589 | 0.312 | 0.520 | 0.277 | 209 | 1.19 |

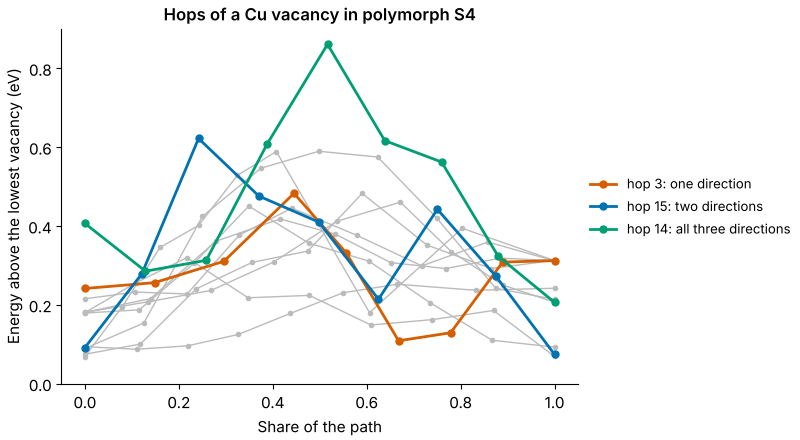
The energy along the ten lowest hops of a Cu vacancy in polymorph S4, and 2 more that open a way across, with a point for each image of the band. The coloured ones are those that first open a way across the crystal.

The ends also give a vacancy's energy on each kind of site. Where the lowest and highest differ, the vacancy can relax in more than one way.

| Atoms | Lowest end (eV) | Highest end (eV) |
| --- | --- | --- |
| 20 | 0.068 | 0.069 |
| 22 | 0.074 | 0.078 |
| 18 | 0.089 | 0.094 |
| 17 | 0.179 | 0.181 |
| 19 | 0.206 | 0.215 |
| 21 | 0.241 | 0.242 |
| 23 | 0.311 | 0.313 |
| 16 | 0.406 | 0.408 |

An easy hop may only rattle a vacancy between two sites. So the hops and their copies under the symmetry were added in order of their saddles, until they joined a site to its own image in another cell. That saddle, measured from the lowest vacancy, is the barrier to crossing the crystal.

| Crosses | Barrier (eV) | Set by hop |
| --- | --- | --- |
| along [1 0 0] | 0.483 | 3 |
| within the (0 0 1) planes | 0.622 | 15 |
| in all three directions | 0.861 | 14 |

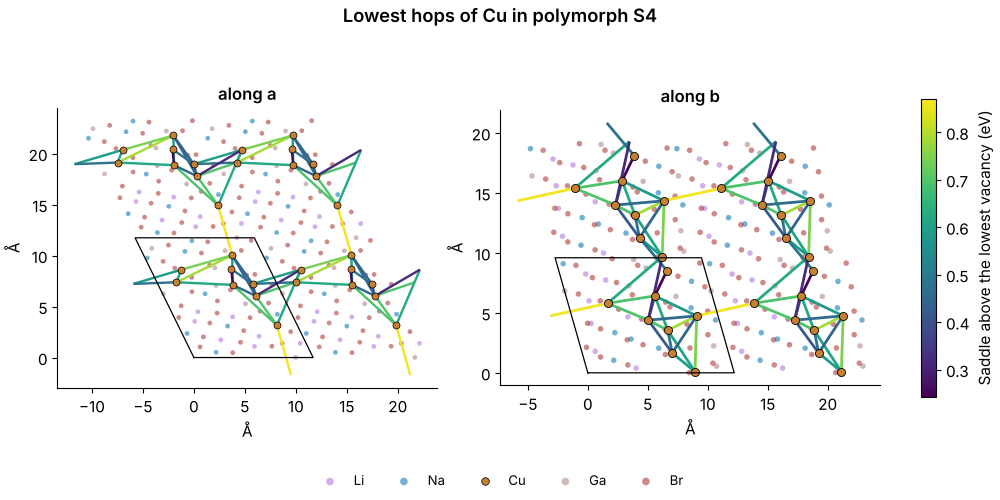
The Cu sites of polymorph S4 (outlined) and the hops between them whose saddles lie at most 0.86 eV above the lowest vacancy, drawn as straight lines and coloured by that height. They cross the crystal in all three directions. The black outline is the smallest cell (a, b, c = 10.66, 12.50, 13.16 Å; α, β, γ = 112°, 96°, 111°), whose axes needn't be the conventional cell's. Hops that overlap in projection may lie at different depths.

A vacancy's strain and charge reach its images, so the limiting hops were found again in 2×2×2 cells (480 sites, 19.2 Å wide). The largest of the changes in a hop's forward barrier, its backward barrier and its saddle's height above the band's lowest point is taken as the error, or 0.01 eV if it's less.

| Hop | The band's energies in the larger box (eV) | Forward and back there (eV) | In the first box (eV) |
| --- | --- | --- | --- |
| 3 | 0.000, 0.030, 0.102, 0.260, -0.012, -0.229, -0.173, 0.024, 0.019 | 0.260, 0.241 | 0.241, 0.171 |
| 14 | 0.000, -0.121, 0.127, 0.484, 0.257, 0.195, 0.135, -0.129, -0.203 | 0.484, 0.687 | 0.455, 0.655 |
| 15 | 0.000, 0.225, 0.502, 0.350, 0.257, 0.056, 0.322, 0.148, -0.060 | 0.502, 0.562 | 0.531, 0.548 |

A Cu vacancy crosses the crystal along [1 0 0] over 0.48 ± 0.11 eV, within the (0 0 1) planes over 0.62 ± 0.03 eV and in all three directions over 0.86 ± 0.03 eV. The error is the change in the limiting hop's own barrier in a larger box,
  though a way in more directions may need an earlier row's hop too, and share its error. It leaves out any change in that hop's height above the lowest vacancy, and the potential's own error. Of the 24 bands, 4 did not converge and are left out, so an easier way may exist.

With no vacancies put in, the molecular dynamics of the perfect crystal resolved a D for Cu at 375, 450, 500 and 575 K (only as an upper limit at 375 K). At 575 K it was 9.2 × 10⁻⁶ cm²/s, with 46 of 64 atoms beyond 2 Å and 12 beyond 6 Å. Of the other atoms 5% went beyond 2 Å.

### Diffusion of Li with vacancies

A perfect crystal this small has no vacancies, so 1 of its 56 Li ions was taken out, at random, and the cell was given a charge of -1. That stands for a doped sample whose dopants don't trap the vacancies. Each run had the lattice of the perfect crystal at its temperature, settled for 10 ps and was followed for 120 ps. D is a sixth of the slope of the mean squared displacement, between a tenth and four tenths of the run, with an error from resampling the ions. A hop is a move of over 1.8 Å in 2 ps. A run counts if under a tenth of the other atoms ended over 2 Å from where they began, and either D is over three times its error with ten ions beyond 2 Å, or over twice its error with five beyond 6 Å.

| Time (ps) | 410 K (Å²) | 450 K (Å²) | 490 K (Å²) | 530 K (Å²) | 580 K (Å²) |
| --- | --- | --- | --- | --- | --- |
| 0.1 | 0.385 | 0.436 | 0.466 | 0.504 | 0.546 |
| 0.2 | 0.465 | 0.533 | 0.590 | 0.659 | 0.736 |
| 0.3 | 0.534 | 0.619 | 0.694 | 0.790 | 0.890 |
| 0.6 | 0.586 | 0.702 | 0.815 | 0.964 | 1.134 |
| 1.1 | 0.593 | 0.729 | 0.878 | 1.085 | 1.325 |
| 2.0 | 0.603 | 0.750 | 0.961 | 1.202 | 1.545 |
| 3.6 | 0.632 | 0.812 | 1.086 | 1.403 | 1.937 |
| 6.6 | 0.660 | 0.884 | 1.304 | 1.692 | 2.525 |
| 12.0 | 0.710 | 0.962 | 1.604 | 2.226 | 3.559 |
| 18.0 | 0.766 | 1.051 | 1.911 | 2.847 | 4.556 |
| 24.0 | 0.804 | 1.132 | 2.273 | 3.263 | 5.600 |
| 30.0 | 0.847 | 1.228 | 2.580 | 3.808 | 6.828 |
| 36.0 | 0.903 | 1.294 | 2.918 | 4.360 | 7.665 |
| 42.0 | 0.965 | 1.317 | 3.183 | 4.857 | 8.780 |
| 48.0 | 1.048 | 1.259 | 3.336 | 4.925 | 9.502 |

| T (K) | Hops | Ions beyond 2 Å | Beyond 6 Å | Other atoms moved (%) | D (cm²/s) |
| --- | --- | --- | --- | --- | --- |
| 410 | 11 | 2 | 0 | 6 | not resolved |
| 450 | 20 | 6 | 0 | 12 | not given |
| 490 | 64 | 15 | 4 | 13 | not given |
| 530 | 85 | 21 | 2 | 17 | not given |
| 580 | 149 | 34 | 7 | 24 | not given |

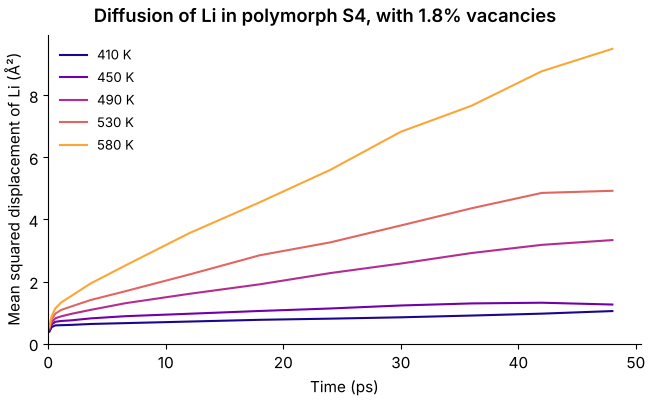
The mean squared displacement of Li in polymorph S4 with 1.8% of its sites empty.

With 1 vacancy on 56 Li sites (1.8%), no run gave a diffusion coefficient. At 410 K too little motion was seen in 120 ps. At 450, 490, 530 and 580 K a tenth or more of the other atoms moved too. The number of vacancies was chosen and not calculated.

Further known sources of error: forms, sites, paths or phases that the search missed.

## NMR shieldings of Na8Li7Ga7Cu8Br30, polymorph S4

A magnetic field drives currents in the electrons, whose own field at a nucleus is −σB. The shielding tensor σ has principal values σ₁₁ ≤ σ₂₂ ≤ σ₃₃. Their mean is the isotropic shielding, which places a line under fast spinning. The span σ₃₃ − σ₁₁ and the skew, 3(mean − σ₂₂)/span, give the shape of a powder's line at rest. A spectrum shows shifts and not shieldings, δ = σ(reference) − σ, so each reference here is calculated too.

VASP finds the currents by linear response with gauge-including projectors (GIPAW), at a cutoff of 600 eV and with scalar relativity. It has that response neither for hybrids nor with the kinetic-energy density, so the functional is r²SCAN-L, the form of r²SCAN that takes the density's Laplacian in its place, on the structures as r²SCAN+rVV10 relaxed them. Its gaps are too narrow, which tends to stretch the differences between sites. The k-meshes are moved off Γ, which makes them converge faster, and each crystal is run on two. Their difference is the error bar, which leaves out the functional's error, vibrations and spin–orbit coupling. That last omission matters at and beside Br.

VASP lists each atom's tensor without and with the field of the sample's own magnetisation. The first is used here, and that field is added for a sphere from the valence electrons' susceptibility, since spherical cores add nothing to another nucleus's isotropic shielding. VASP has two approximations to that susceptibility, and this is the one called vGv, whereas its own second column takes pGv. The tensors are then averaged over the crystal's symmetry, of which VASP may use only a part.

Polymorph S4 has the space group P1 and 60 atoms in its cell. Taken as metals: GaCu5, GaCu3.

For reference, NaGaBr4, LiBr, NaBr, GaCu5 and GaCu3 are relaxed in the same way and put through the same calculation. They made up the lowest mixture of competing phases at 0 K in the learned potential of the structure search. DFT may favour another mixture, so a sample that split could hold other phases, with other spectra.

### Na8Li7Ga7Cu8Br30, polymorph S4

Within 0.02 Å its space group is P1, and its cell of 60 atoms has these vectors in Å, which fix x, y and z: a₁ = (10.6054, 0.0000, 0.0000); a₂ = (-4.3575, 11.6603, 0.0000); a₃ = (-1.3501, -5.7354, 11.7430). Each atom's number in VASP's tables for this cell (a supercell has its own), its site and its fractional coordinates are:

```
  1 Li1   0.80770 0.15405 0.30577
  2 Li2   0.86346 0.64511 0.17625
  3 Li3   0.62991 0.30239 0.15232
  4 Li4   0.42276 0.93643 0.11681
  5 Li5   0.18242 0.55865 0.08914
  6 Li6   0.47899 0.22313 0.39069
  7 Li7   0.03997 0.49634 0.33928
  8 Na1   0.45995 0.46519 0.97289
  9 Na2   0.34765 0.41083 0.26252
 10 Na3   0.79425 0.36004 0.87960
 11 Na4   0.56415 0.01663 0.83581
 12 Na5   0.10790 0.03941 0.20097
 13 Na6   0.21143 0.35528 0.53502
 14 Na7   0.94955 0.20920 0.04558
 15 Na8   0.28557 0.87658 0.36314
 16 Cu1   0.60533 0.84033 0.27219
 17 Cu2   0.45735 0.77367 0.51508
 18 Cu3   0.67466 0.62450 0.60246
 19 Cu4   0.50372 0.74732 0.85236
 20 Cu5   0.00963 0.23005 0.71542
 21 Cu6   0.88833 0.67304 0.73288
 22 Cu7   0.36677 0.15987 0.62429
 23 Cu8   0.18117 0.79838 0.61762
 24 Ga1   0.71185 0.85569 0.99715
 25 Ga2   0.24427 0.10487 0.92120
 26 Ga3   0.90952 0.48629 0.59904
 27 Ga4   0.75506 0.65665 0.44796
 28 Ga5   0.05579 0.69357 0.88414
 29 Ga6   0.97726 0.00641 0.55942
 30 Ga7   0.66338 0.54884 0.74746
 31 Br1   0.06838 0.27634 0.28934
 32 Br2   0.82274 0.91007 0.21203
 33 Br3   0.62418 0.53254 0.22730
 34 Br4   0.16084 0.58691 0.56567
 35 Br5   0.92856 0.25526 0.55072
 36 Br6   0.67700 0.85189 0.45412
 37 Br7   0.32984 0.83447 0.89060
 38 Br8   0.08049 0.48675 0.86487
 39 Br9   0.84161 0.13561 0.80102
 40 Br10  0.38163 0.16386 0.17470
 41 Br11  0.13175 0.79245 0.11689
 42 Br12  0.93033 0.45282 0.12505
 43 Br13  0.46390 0.43594 0.47435
 44 Br14  0.23609 0.10625 0.43374
 45 Br15  0.99200 0.74552 0.38975
 46 Br16  0.57688 0.78404 0.68637
 47 Br17  0.41890 0.51796 0.77080
 48 Br18  0.23157 0.21659 0.75394
 49 Br19  0.68530 0.09341 0.09043
 50 Br20  0.43315 0.70375 0.09618
 51 Br21  0.22216 0.34724 0.04121
 52 Br22  0.78371 0.37814 0.37305
 53 Br23  0.54836 0.03629 0.33771
 54 Br24  0.29070 0.63716 0.33360
 55 Br25  0.01225 0.85710 0.69859
 56 Br26  0.60886 0.30938 0.66358
 57 Br27  0.38352 0.95955 0.61384
 58 Br28  0.95573 0.96360 0.97766
 59 Br29  0.74585 0.59006 0.96218
 60 Br30  0.53965 0.25063 0.94157
```

| Site | Atoms in the cell | Neighbours (within 1.2 times either atom's nearest, as they are or scaled by covalent radii, with no atom but hydrogen between; a cation among anions lists only those) |
| --- | --- | --- |
| Li1 | 1 | 6 Br at 2.69–2.93 Å |
| Li2 | 1 | 4 Br at 2.59–2.72 Å; 1 Br at 3.15 Å |
| Li3 | 1 | 5 Br at 2.59–2.81 Å |
| Li4 | 1 | 6 Br at 2.66–2.98 Å |
| Li5 | 1 | 6 Br at 2.61–3.04 Å |
| Li6 | 1 | 4 Br at 2.53–2.71 Å; 1 Br at 3.22 Å |
| Li7 | 1 | 5 Br at 2.65–2.77 Å; 1 Br at 3.16 Å |
| Na1 | 1 | 7 Br at 2.86–3.26 Å |
| Na2 | 1 | 6 Br at 2.76–3.02 Å |
| Na3 | 1 | 6 Br at 2.84–2.99 Å |
| Na4 | 1 | 6 Br at 2.84–3.10 Å |
| Na5 | 1 | 6 Br at 2.83–2.97 Å |
| Na6 | 1 | 6 Br at 2.82–3.06 Å |
| Na7 | 1 | 6 Br at 2.82–3.00 Å |
| Na8 | 1 | 6 Br at 2.88–3.09 Å |
| Cu1 | 1 | 4 Br at 2.37–2.57 Å |
| Cu2 | 1 | 4 Br at 2.39–2.62 Å |
| Cu3 | 1 | 2 Br at 2.44–2.51 Å |
| Cu4 | 1 | 3 Br at 2.41–2.53 Å |
| Cu5 | 1 | 3 Br at 2.40–2.43 Å; 1 Br at 2.82 Å |
| Cu6 | 1 | 1 Br at 2.44 Å |
| Cu7 | 1 | 4 Br at 2.40–2.52 Å |
| Cu8 | 1 | 3 Br at 2.37–2.39 Å; 1 Br at 3.13 Å |
| Ga1 | 1 | 3 Br at 2.55–2.88 Å |
| Ga2 | 1 | 6 Br at 2.94–3.27 Å |
| Ga3 | 1 | 3 Br at 2.68–2.79 Å |
| Ga4 | 1 | 3 Br at 2.66–2.81 Å |
| Ga5 | 1 | 3 Br at 2.60–2.79 Å |
| Ga6 | 1 | 3 Br at 2.93–3.13 Å |
| Ga7 | 1 | 3 Br at 2.55–2.66 Å |
| Br1 | 1 | 2 Li at 2.70–2.73 Å; 4 Na at 2.94–3.04 Å |
| Br2 | 1 | 1 Cu at 2.49 Å; 1 Ga at 2.67 Å; 1 Li at 2.89 Å; 1 Na at 2.94 Å |
| Br3 | 1 | 1 Ga at 2.66 Å; 2 Li at 2.69–2.72 Å; 2 Na at 2.97–3.26 Å |
| Br4 | 1 | 1 Cu at 2.38 Å; 1 Ga at 2.68 Å; 1 Li at 2.73 Å; 1 Na at 3.00 Å |
| Br5 | 1 | 1 Cu at 2.42 Å; 1 Ga at 2.79 Å; 1 Na at 2.88 Å; 1 Li at 2.93 Å |
| Br6 | 1 | 2 Cu at 2.37–2.53 Å; 2 Ga at 2.81–2.93 Å |
| Br7 | 1 | 1 Cu at 2.45 Å; 1 Li at 2.67 Å; 1 Ga at 2.79 Å; 1 Na at 3.08 Å |
| Br8 | 1 | 1 Ga at 2.60 Å; 1 Li at 2.71 Å; 1 Cu at 2.82 Å; 1 Na at 2.96 Å |
| Br9 | 1 | 1 Cu at 2.40 Å; 3 Na at 2.84–2.97 Å |
| Br10 | 1 | 3 Li at 2.64–2.85 Å; 2 Na at 2.90–3.02 Å; 1 Ga at 3.19 Å |
| Br11 | 1 | 1 Ga at 2.74 Å; 2 Na at 2.97–3.07 Å; 3 Li at 2.98–3.15 Å |
| Br12 | 1 | 3 Li at 2.60–2.71 Å; 2 Na at 2.91–2.99 Å |
| Br13 | 1 | 1 Cu at 2.44 Å; 1 Li at 2.53 Å; 2 Na at 2.78–2.82 Å |
| Br14 | 1 | 1 Cu at 2.45 Å; 1 Li at 2.71 Å; 3 Na at 2.89–3.00 Å |
| Br15 | 1 | 1 Li at 2.59 Å; 1 Ga at 2.68 Å; 1 Na at 3.09 Å; 1 Cu at 3.13 Å; 1 Li at 3.16 Å |
| Br16 | 1 | 3 Cu at 2.40–2.53 Å; 1 Na at 2.89 Å |
| Br17 | 1 | 1 Cu at 2.41 Å; 1 Ga at 2.55 Å; 2 Na at 2.99–3.06 Å |
| Br18 | 1 | 2 Cu at 2.40–2.43 Å; 2 Ga at 3.02–3.05 Å; 1 Na at 3.22 Å |
| Br19 | 1 | 3 Li at 2.69–2.93 Å; 1 Ga at 2.88 Å; 2 Na at 2.90–3.10 Å |
| Br20 | 1 | 1 Cu at 2.37 Å; 2 Li at 2.61–2.85 Å; 1 Na at 2.94 Å |
| Br21 | 1 | 1 Li at 2.66 Å; 3 Na at 2.76–2.86 Å; 1 Ga at 2.94 Å |
| Br22 | 1 | 3 Li at 2.71–2.81 Å; 1 Ga at 2.71 Å; 1 Li at 3.22 Å |
| Br23 | 1 | 3 Li at 2.56–2.79 Å; 1 Cu at 2.57 Å; 1 Na at 2.94 Å |
| Br24 | 1 | 1 Cu at 2.39 Å; 2 Li at 2.65–2.95 Å; 2 Na at 2.88–2.92 Å |
| Br25 | 1 | 2 Cu at 2.37–2.44 Å; 2 Ga at 3.13–3.26 Å |
| Br26 | 1 | 1 Cu at 2.45 Å; 1 Ga at 2.58 Å; 1 Na at 2.99 Å |
| Br27 | 1 | 3 Cu at 2.39–2.62 Å; 2 Na at 3.00–3.01 Å |
| Br28 | 1 | 1 Ga at 2.55 Å; 2 Na at 2.83–2.87 Å; 1 Ga at 3.27 Å |
| Br29 | 1 | 1 Ga at 2.66 Å; 1 Li at 2.68 Å; 2 Na at 2.91–2.93 Å |
| Br30 | 1 | 1 Li at 2.59 Å; 3 Na at 2.84–2.97 Å; 1 Ga at 2.94 Å |

The main mesh makes the crystal repeat after at least 12.4 Å, with 2 k-points. On it r²SCAN-L's least direct gap is 1.64 eV. VASP's susceptibility, in 10⁻⁶ cm³ per mole of cells, and its tensors, in ppm, are:

```
Approximate magnetic susceptibility, vGv (10^-6 cm^3/mole)
     1       -821.475795        -17.289526        -24.646905
     2        -17.613030       -761.110076         -3.007536
     3        -25.463873        -14.833421       -819.635455

CSA tensor (J. Mason, Solid State Nucl. Magn. Reson. 2, 285 (1993))
  for chemical shielding  (including the isotropic core contribution)
  BDIR labels direction of applied magnetic field (i.e. B0)
  For BDIR==1, B0 along x-axis, etc.
  Induced field listed along cartesian directions for each BDIR
 ------------------------------------------------------------------------------------------
                 EXCLUDING G=0 CONTRIBUTION              INCLUDING G=0 CONTRIBUTION
 ------------------------------------------------------------------------------------------
  ion  BDIR            X           Y           Z                X           Y           Z
          (   iso_shield        span        skew ) (   iso_shield        span        skew )
 ------------------------------------------------------------------------------------------
    1     1      80.5027      2.2297     -0.2097          91.1553      2.2646      0.0274
          2       2.0575     81.1960      0.9660           2.1968     91.1650      0.9625
          3       0.2880      1.3072     81.1752           0.4248      1.4661     91.7170
          (      80.9580      4.9165     -0.0246 ) (      91.3458      5.1393     -0.0282 )
    2     1      79.7067     -0.7377     -0.0741          90.3593     -0.7028      0.1630
          2      -1.2937     78.3302     -1.6596          -1.1545     88.2992     -1.6631
          3       0.5692     -0.9963     83.4493           0.7060     -0.8375     93.9911
          (      80.4954      6.2399      0.2079 ) (      90.8832      6.5802      0.1623 )
    3     1      78.7097     -1.1494      0.2791          89.3623     -1.1145      0.5162
          2      -1.3785     80.4756     -0.0328          -1.2393     90.4446     -0.0364
          3       0.0315     -0.0228     82.1394           0.1682      0.1361     92.6812
          (      80.4416      4.1053     -0.4997 ) (      90.8294      4.1349     -0.2584 )
    4     1      78.2433     -0.9591      1.0094          88.8959     -0.9243      1.2465
          2      -0.5826     80.0420      0.0748          -0.4434     90.0110      0.0713
          3       1.3319      0.2169     84.5201           1.4687      0.3758     95.0619
          (      80.9351      6.9693      0.2682 ) (      91.3229      7.0393      0.4314 )
    5     1      81.2138      2.1724     -0.1531          91.8664      2.2073      0.0841
          2       2.1619     80.6079     -0.7607           2.3011     90.5768     -0.7642
          3       0.3297     -0.4702     79.5082           0.4665     -0.3113     90.0500
          (      80.4433      4.6740      0.4501 ) (      90.8311      4.9417      0.3247 )
    6     1      78.8416     -3.0233     -2.3394          89.4942     -2.9884     -2.1023
          2      -2.9184     82.1926      1.8551          -2.7791     92.1616      1.8515
          3      -2.4647      1.8046     79.6381          -2.3280      1.9635     90.1799
          (      80.2241      8.8564      0.4628 ) (      90.6119      8.2511      0.5570 )
    7     1      80.5468      1.2417      0.3733          91.1994      1.2765      0.6105
          2       0.9762     81.0154     -0.2428           1.1154     90.9844     -0.2464
          3       0.3665      0.0865     81.4655           0.5033      0.2454     92.0073
          (      81.0092      2.3914     -0.5684 ) (      91.3970      2.7788     -0.3961 )
    8     1     560.3536      1.7407     -5.8795         571.0062      1.7756     -5.6424
          2       0.0259    559.0454     -1.4143           0.1652    569.0144     -1.4179
          3      -5.2975     -1.7403    548.3016          -5.1607     -1.5814    558.8434
          (     555.9002     17.0373     -0.4839 ) (     566.2880     16.8260     -0.4193 )
    9     1     536.0461     -0.7939      6.1524         546.6987     -0.7590      6.3895
          2      -0.9805    532.8278     -7.8905          -0.8413    542.7967     -7.8940
          3       4.9328     -7.6748    551.5534           5.0696     -7.5159    562.0952
          (     540.1424     26.1045      0.6219 ) (     550.5302     26.5647      0.5909 )
   10     1     552.1073     -3.9675     -2.0432         562.7600     -3.9327     -1.8060
          2      -3.5749    549.7714      1.2866          -3.4356    559.7404      1.2831
          3      -0.9922      0.8947    542.8910          -0.8554      1.0536    553.4327
          (     548.2566     12.5652      0.3020 ) (     558.6444     12.3231      0.3319 )
   11     1     555.2067     -2.2510     -3.7573         565.8593     -2.2161     -3.5201
          2      -3.1389    557.0905      7.7101          -2.9996    567.0595      7.7065
          3      -3.1260      4.5929    553.6859          -2.9892      4.7518    564.2277
          (     555.3277     15.0941      0.3908 ) (     565.7155     14.9614      0.3478 )
   12     1     548.5549     -1.1033      2.9444         559.2075     -1.0684      3.1816
          2      -1.4329    544.7770      2.2171          -1.2936    554.7460      2.2136
          3       2.6276      1.9081    549.5481           2.7644      2.0670    560.0899
          (     547.6267      8.9267     -0.0772 ) (     558.0145      9.5941     -0.0353 )
   13     1     564.9526      5.7451     -2.5027         575.6052      5.7800     -2.2656
          2       4.4770    552.0188      0.8791           4.6162    561.9878      0.8755
          3      -2.0996      1.8399    546.7512          -1.9628      1.9988    557.2930
          (     554.5742     21.1838      0.4850 ) (     564.9620     21.3221      0.5231 )
   14     1     548.8310      4.7253      0.1916         559.4836      4.7601      0.4287
          2       3.2909    548.7215      0.3137           3.4302    558.6905      0.3101
          3       2.6881      2.4977    543.4354           2.8249      2.6566    553.9772
          (     546.9960     10.1787      0.6567 ) (     557.3838     10.2212      0.7076 )
   15     1     551.7757      2.9156     -0.1802         562.4283      2.9505      0.0569
          2       0.4282    557.1554     -1.6169           0.5674    567.1244     -1.6205
          3       2.4629     -3.1180    549.9412           2.5997     -2.9591    560.4830
          (     552.9575      9.6808      0.2062 ) (     563.3452      9.3161      0.0923 )
   16     1     567.5314      1.5361    103.0961         578.1841      1.5710    103.3332
          2     170.0609    211.7299   -217.0471         170.2001    221.6988   -217.0507
          3     112.2752   -182.5925    805.7210         112.4119   -182.4336    816.2628
          (     528.3274    765.4612     -0.1900 ) (     538.7152    765.9757     -0.1905 )
   17     1     547.6162   -269.1346    140.1736         558.2688   -269.0998    140.4107
          2    -143.9168    166.9610   -126.4278        -143.7775    176.9299   -126.4313
          3     168.6224    -81.6951    896.1444         168.7592    -81.5362    906.6862
          (     536.9072    917.1695     -0.0219 ) (     547.2950    917.6467     -0.0219 )
   18     1     282.4726    148.5815    225.2024         293.1253    148.6164    225.4395
          2     208.0111    311.5899   -370.3090         208.1504    321.5589   -370.3125
          3     181.4996   -404.5054    719.1811         181.6364   -404.3465    729.7229
          (     437.7479   1063.4966     -0.0300 ) (     448.1357   1063.6826     -0.0305 )
   19     1     518.3978    -80.7545     37.9563         529.0505    -80.7196     38.1935
          2      -5.9626    395.6203    147.7301          -5.8233    405.5893    147.7266
          3       6.5830     74.1554    257.0885           6.7198     74.3143    267.6303
          (     390.3689    342.4414     -0.5016 ) (     400.7567    342.6276     -0.5011 )
   20     1     378.8593    -49.2117    -79.8377         389.5119    -49.1768    -79.6006
          2     -80.4028    332.1354   -107.7539         -80.2635    342.1044   -107.7574
          3    -126.1412   -139.6743    448.4866        -126.0044   -139.5154    459.0284
          (     386.4938    360.6046     -0.3085 ) (     396.8816    360.4157     -0.3080 )
   21     1     670.6032    165.9459    206.7099         681.2558    165.9807    206.9470
          2      79.8977    593.4205    -99.3414          80.0370    603.3895    -99.3450
          3     206.7964    -36.6943    238.7834         206.9332    -36.5354    249.3252
          (     500.9357    666.8549     -0.3423 ) (     511.3235    667.1278     -0.3407 )
   22     1     633.4124    191.1004    -23.1985         644.0650    191.1353    -22.9613
          2     164.8375    397.3580     28.6426         164.9767    407.3269     28.6390
          3     -74.8134     -7.5546    499.6277         -74.6766     -7.3957    510.1695
          (     510.1327    438.6341      0.0785 ) (     520.5205    439.0714      0.0772 )
   23     1     826.9521    166.7000   -342.3712         837.6047    166.7348   -342.1341
          2     137.8547    969.0045    244.5590         137.9940    978.9735    244.5554
          3    -383.7798    309.3283   -402.1159        -383.6430    309.4872   -391.5741
          (     464.6136   1630.8742     -0.7811 ) (     475.0014   1630.5095     -0.7812 )
   24     1    1771.2661    154.5705    208.0093        1781.9187    154.6053    208.2465
          2     134.6002   1567.0278     65.7796         134.7394   1576.9967     65.7761
          3     211.0787     67.2377   1715.1213         211.2154     67.3966   1725.6631
          (    1684.4717    528.7148      0.6709 ) (    1694.8595    529.3309      0.6710 )
   25     1    2134.3055     18.4141      1.7638        2144.9581     18.4490      2.0010
          2      18.0534   2157.6627     32.2529          18.1927   2167.6316     32.2493
          3       5.1314     28.5111   2078.5709           5.2682     28.6700   2089.1127
          (    2123.5130    107.9397     -0.0780 ) (    2133.9008    107.7681     -0.0798 )
   26     1    1805.3402    -54.2051   -125.5111        1815.9928    -54.1702   -125.2740
          2     -46.3840   1713.7091     53.8109         -46.2447   1723.6781     53.8074
          3    -125.6698     20.6139   1849.1516        -125.5330     20.7728   1859.6934
          (    1789.4003    283.9547      0.8006 ) (    1799.7881    283.8407      0.8020 )
   27     1    1742.0676     60.2437    -93.0416        1752.7202     60.2786    -92.8044
          2      62.3712   1766.7921   -139.9264          62.5104   1776.7611   -139.9299
          3     -76.9771   -147.7759   1884.0210         -76.8403   -147.6170   1894.5628
          (    1797.6269    350.4477      0.8107 ) (    1808.0147    350.5412      0.8075 )
   28     1    1751.6860   -121.3020    190.6699        1762.3387   -121.2671    190.9071
          2    -128.5185   1713.7727    -48.7568        -128.3793   1723.7417    -48.7603
          3     129.7847    -97.4760   1710.7933         129.9215    -97.3172   1721.3351
          (    1725.4173    410.2749      0.6006 ) (    1735.8051    410.3848      0.6013 )
   29     1    1996.0974    -16.1400     -1.0058        2006.7500    -16.1051     -0.7686
          2      20.8938   2050.1536    147.1195          21.0331   2060.1226    147.1159
          3     -19.6143    142.6217   2031.2210         -19.4775    142.7806   2041.7628
          (    2025.8240    291.3341      0.2991 ) (    2036.2118    291.4243      0.2964 )
   30     1    1549.5711    105.9219    -33.8243        1560.2237    105.9567    -33.5872
          2     102.6455   1740.5421   -125.3210         102.7848   1750.5111   -125.3245
          3      35.6621    -87.4664   1520.0003          35.7989    -87.3075   1530.5421
          (    1603.3712    365.0350      0.5379 ) (    1613.7589    364.7849      0.5352 )
   31     1    2771.4058     47.1747    -30.5703        2782.0584     47.2096    -30.3332
          2      21.0802   2721.8215     31.0943          21.2195   2731.7905     31.0908
          3     -17.5837     11.0863   2728.1624         -17.4469     11.2452   2738.7042
          (    2740.4632    107.5863     -0.1565 ) (    2750.8510    107.8562     -0.1560 )
   32     1    2008.1761    427.7156    257.8439        2018.8287    427.7504    258.0811
          2     431.0040   1609.0728   -209.4786         431.1432   1619.0418   -209.4821
          3     236.3433   -306.8510   2534.3602         236.4801   -306.6921   2544.9019
          (    2050.5363   1401.9237     -0.4694 ) (    2060.9241   1402.4391     -0.4693 )
   33     1    2583.3400    -11.8357     69.2901        2593.9926    -11.8008     69.5272
          2     -89.4214   2376.9028    130.5035         -89.2822   2386.8717    130.5000
          3      53.2719    105.2316   2588.3274          53.4086    105.3904   2598.8692
          (    2516.1900    355.1354     -0.5551 ) (    2526.5778    355.8191     -0.5538 )
   34     1    2469.6793    200.4732     15.6164        2480.3319    200.5081     15.8535
          2     204.6542   2202.5097    -94.2711         204.7935   2212.4787    -94.2747
          3      39.7129    -94.9845   2364.6453          39.8497    -94.8256   2375.1871
          (    2345.6114    518.2927     -0.2765 ) (    2355.9992    518.7334     -0.2773 )
   35     1    2817.1478    103.1677    -20.6941        2827.8004    103.2026    -20.4570
          2      10.7091   2665.6954    160.1743          10.8484   2675.6644    160.1708
          3      10.6487     83.6023   2556.8675          10.7855     83.7612   2567.4092
          (    2679.9036    367.4105     -0.3608 ) (    2690.2913    367.7597     -0.3588 )
   36     1    2251.4051    161.7557    129.4763        2262.0578    161.7906    129.7135
          2      13.1976   2220.7623     52.1692          13.3368   2230.7313     52.1656
          3     147.0515     65.7215   2151.8286         147.1883     65.8803   2162.3704
          (    2207.9987    353.3553      0.3958 ) (    2218.3865    353.6456      0.3982 )
   37     1    2491.9328    149.9190     60.6254        2502.5854    149.9538     60.8625
          2     184.9730   2399.8139     25.7608         185.1122   2409.7828     25.7573
          3      21.1326    -78.7207   2351.4323          21.2694    -78.5618   2361.9740
          (    2414.3930    369.4600      0.3483 ) (    2424.7808    369.8004      0.3473 )
   38     1    2047.7024   -236.5825     51.7235        2058.3550   -236.5477     51.9607
          2    -203.9325   2352.6517    121.7099        -203.7933   2362.6207    121.7063
          3     -13.5985     50.0374   2091.7731         -13.4617     50.1963   2102.3149
          (    2164.0424    566.4998      0.3452 ) (    2174.4302    566.1113      0.3438 )
   39     1    2805.9164     -5.5502     12.0398        2816.5691     -5.5153     12.2769
          2     -58.7417   2798.8876     30.8267         -58.6025   2808.8566     30.8232
          3      92.5883     -7.1227   2718.3706          92.7251     -6.9638   2728.9124
          (    2774.3916    155.9882     -0.3090 ) (    2784.7794    156.0804     -0.3074 )
   40     1    2519.5414      4.2127     12.1110        2530.1940      4.2475     12.3481
          2      37.3653   2486.9629    -16.6599          37.5045   2496.9319    -16.6634
          3      79.5698    -22.5693   2637.7877          79.7066    -22.4104   2648.3295
          (    2548.0973    186.7789      0.4127 ) (    2558.4851    187.3224      0.4111 )
   41     1    2408.7412     10.0069    -32.9102        2419.3938     10.0418    -32.6730
          2      -4.1650   2099.3120      6.8727          -4.0258   2109.2810      6.8692
          3      34.3285    -85.9762   2673.5264          34.4653    -85.8173   2684.0682
          (    2393.8599    579.6665     -0.0772 ) (    2404.2477    580.2154     -0.0785 )
   42     1    2713.1972     49.8114      8.8342        2723.8498     49.8462      9.0713
          2       9.0322   2741.6386     70.7920           9.1714   2751.6076     70.7885
          3      71.4702     18.8671   2611.4402          71.6070     19.0260   2621.9820
          (    2688.7587    191.2003     -0.1056 ) (    2699.1465    191.2013     -0.1050 )
   43     1    2511.1607    185.1123     39.4967        2521.8133    185.1472     39.7339
          2     184.6164   2421.9458    -69.0948         184.7557   2431.9148    -69.0983
          3      21.3608    -47.8437   2625.4757          21.4976    -47.6848   2636.0174
          (    2519.5274    397.7338     -0.8435 ) (    2529.9152    397.8982     -0.8457 )
   44     1    2694.2161    -74.0712     69.3310        2704.8687    -74.0363     69.5681
          2      -9.5650   2690.9604     36.5714          -9.4258   2700.9294     36.5679
          3      -2.5486     20.8241   2560.4763          -2.4118     20.9830   2571.0181
          (    2648.5509    191.9359     -0.3115 ) (    2658.9387    191.7976     -0.3138 )
   45     1    1894.7486    213.7827   -376.2291        1905.4012    213.8175   -375.9920
          2    -108.8777   2227.5872   -197.9249        -108.7385   2237.5562   -197.9284
          3    -224.6426     36.2142   2077.3231        -224.5058     36.3731   2087.8649
          (    2066.5530    694.6425     -0.4082 ) (    2076.9408    694.0995     -0.4074 )
   46     1    2595.1858     65.6140    -89.7721        2605.8385     65.6489    -89.5350
          2      41.2066   2718.4936      0.1472          41.3459   2728.4626      0.1437
          3    -114.7661    -25.4611   2582.0667        -114.6294    -25.3022   2592.6084
          (    2631.9154    273.2955     -0.2731 ) (    2642.3032    272.7124     -0.2722 )
   47     1    2331.4129     74.0479     29.1481        2342.0656     74.0827     29.3853
          2      58.2590   2178.6921   -249.7301          58.3982   2188.6611   -249.7336
          3      -6.2150   -140.8223   2315.1464          -6.0782   -140.6634   2325.6882
          (    2275.0838    432.8220     -0.4266 ) (    2285.4716    432.8824     -0.4291 )
   48     1    2054.0375   -258.3351     64.4615        2064.6901   -258.3003     64.6987
          2    -178.8817   2277.9618      6.6902        -178.7425   2287.9308      6.6867
          3     229.0840    -46.5159   2259.7577         229.2208    -46.3570   2270.2995
          (    2197.2523    577.3713     -0.2584 ) (    2207.6401    577.1915     -0.2587 )
   49     1    2353.3273   -162.8188      7.4537        2363.9799   -162.7839      7.6909
          2     -97.6167   2453.1341    140.3152         -97.4775   2463.1031    140.3117
          3     -19.1029     93.0526   2447.8744         -18.9662     93.2115   2458.4162
          (    2418.1119    366.6239      0.1184 ) (    2428.4997    366.4705      0.1163 )
   50     1    2536.7845    144.7700    -17.9835        2547.4371    144.8049    -17.7463
          2       4.1923   2536.7335    -80.4277           4.3316   2546.7024    -80.4313
          3       6.8106    -28.6195   2532.8677           6.9474    -28.4606   2543.4095
          (    2535.4619    184.6545      0.1065 ) (    2545.8497    184.7146      0.1004 )
   51     1    2418.7881    -42.0351    -31.0541        2429.4407    -42.0002    -30.8170
          2     -82.7000   2546.2899    148.8810         -82.5607   2556.2588    148.8774
          3     -63.1713     63.8260   2435.2632         -63.0345     63.9848   2445.8050
          (    2466.7804    269.9954      0.8120 ) (    2477.1682    269.6649      0.8111 )
   52     1    2285.0803     26.9305     76.9208        2295.7329     26.9653     77.1579
          2      99.7974   2390.5372     -8.1973          99.9366   2400.5061     -8.2008
          3     130.9594     25.1221   2307.5334         131.0962     25.2810   2318.0752
          (    2327.7170    264.7119     -0.2800 ) (    2338.1048    264.8320     -0.2783 )
   53     1    2765.1117     49.1942    128.4644        2775.7643     49.2290    128.7016
          2     -31.1935   2663.3420     83.5133         -31.0543   2673.3110     83.5098
          3      95.4692     20.2182   2454.5609          95.6060     20.3771   2465.1026
          (    2627.6715    395.8731     -0.3023 ) (    2638.0593    396.2300     -0.2990 )
   54     1    2536.6646    213.4687    -34.7842        2547.3173    213.5036    -34.5471
          2     113.6831   2546.1788   -148.4223         113.8223   2556.1478   -148.4258
          3      20.8198     -9.9445   2582.3966          20.9565     -9.7856   2592.9384
          (    2555.0800    366.2496     -0.1051 ) (    2565.4678    366.3050     -0.1079 )
   55     1    3138.8014   -143.8609   -260.4267        3149.4540   -143.8261   -260.1896
          2     -27.6401   2319.0307    -91.7748         -27.5008   2328.9996    -91.7783
          3    -199.0529   -165.8218   2659.3516        -198.9161   -165.6629   2669.8934
          (    2705.7279    985.8018      0.2046 ) (    2716.1157    986.1204      0.2043 )
   56     1    2321.9839    -86.6583    -77.1395        2332.6365    -86.6235    -76.9024
          2     -89.4645   2505.3732    232.6126         -89.3253   2515.3422    232.6091
          3     -62.4373    128.5618   2198.6306         -62.3005    128.7207   2209.1724
          (    2341.9959    516.7460      0.3217 ) (    2352.3837    516.4003      0.3206 )
   57     1    2757.1190    -86.9651    147.1138        2767.7717    -86.9303    147.3509
          2     -82.9139   2598.0140     39.8813         -82.7746   2607.9830     39.8777
          3     150.5004     42.2512   2526.5548         150.6372     42.4101   2537.0966
          (    2627.2293    423.7089      0.0786 ) (    2637.6171    424.0624      0.0801 )
   58     1    2271.1792    243.3748   -115.3803        2281.8319    243.4096   -115.1432
          2     251.9003   2147.0164    -73.0337         252.0396   2156.9854    -73.0373
          3     -60.2675    -90.5738   2128.6604         -60.1307    -90.4149   2139.2022
          (    2182.2853    549.5886      0.4974 ) (    2192.6731    549.8288      0.4957 )
   59     1    2163.7835     30.5970    134.6995        2174.4362     30.6318    134.9366
          2      97.5037   2049.2901   -190.5781          97.6429   2059.2590   -190.5816
          3       9.9489   -275.3948   2498.4169          10.0857   -275.2359   2508.9587
          (    2237.1635    682.6254      0.2023 ) (    2247.5513    682.9749      0.2010 )
   60     1    2582.1785    118.1356     35.3643        2592.8311    118.1704     35.6014
          2      99.9836   2472.2401     66.0196         100.1228   2482.2090     66.0161
          3      87.9427     14.2558   2420.4701          88.0795     14.4147   2431.0119
          (    2491.6296    272.5310      0.9476 ) (    2502.0173    272.7947      0.9495 )
```

The susceptibility's mean is -800.7. For a cell of 1452.2 Å³ that is -0.916×10⁻⁶ by volume, so the sample's own field adds −(8π/3) × (-0.916) = 7.67 ppm. Atom 1's tensor without that term has the diagonal 80.50, 81.20, 81.18, whose mean is 80.96. With the term, and averaged over like atoms, Li1 has 88.63 ppm. Like atoms differ by at most 0.00 ppm before they are averaged.

| Site | σ₁₁ | σ₂₂ | σ₃₃ | Isotropic |
| --- | --- | --- | --- | --- |
| Li1 | 86.0 | 88.6 | 91.3 | 88.6 |
| Li2 | 85.1 | 87.7 | 91.7 | 88.2 |
| Li3 | 85.9 | 88.4 | 90.0 | 88.1 |
| Li4 | 85.6 | 87.6 | 92.7 | 88.6 |
| Li5 | 85.8 | 87.6 | 90.9 | 88.1 |
| Li6 | 84.6 | 86.4 | 92.7 | 87.9 |
| Li7 | 87.0 | 89.1 | 90.0 | 88.7 |
| Na1 | 554.0 | 565.9 | 570.8 | 563.6 |
| Na2 | 537.1 | 542.6 | 563.7 | 547.8 |
| Na3 | 550.5 | 554.6 | 562.7 | 555.9 |
| Na4 | 556.4 | 561.3 | 571.3 | 563.0 |
| Na5 | 550.5 | 555.3 | 560.1 | 555.3 |
| Na6 | 553.5 | 558.5 | 574.7 | 562.2 |
| Na7 | 550.8 | 552.2 | 561.1 | 554.7 |
| Na8 | 556.1 | 560.3 | 565.5 | 560.6 |
| Cu1 | 128.7 | 584.6 | 894.7 | 536.0 |
| Cu2 | 82.5 | 551.2 | 1000.1 | 544.6 |
| Cu3 | -91.9 | 456.3 | 971.9 | 445.4 |
| Cu4 | 198.1 | 455.4 | 540.6 | 398.0 |
| Cu5 | 195.6 | 431.1 | 555.9 | 394.2 |
| Cu6 | 137.1 | 584.4 | 804.3 | 508.6 |
| Cu7 | 303.9 | 506.5 | 743.0 | 517.8 |
| Cu8 | -555.2 | 896.8 | 1075.3 | 472.3 |
| Ga1 | 1486.6 | 1573.8 | 2016.1 | 1692.1 |
| Ga2 | 2075.9 | 2133.9 | 2183.7 | 2131.2 |
| Ga3 | 1693.2 | 1721.2 | 1976.8 | 1797.1 |
| Ga4 | 1677.2 | 1710.9 | 2027.8 | 1805.3 |
| Ga5 | 1569.0 | 1650.9 | 1979.4 | 1733.1 |
| Ga6 | 1902.2 | 2004.6 | 2193.6 | 2033.5 |
| Ga7 | 1461.1 | 1546.0 | 1826.0 | 1611.0 |
| Br1 | 2691.4 | 2753.8 | 2799.2 | 2748.1 |
| Br2 | 1247.2 | 2277.6 | 2649.8 | 2058.2 |
| Br3 | 2313.2 | 2589.4 | 2669.0 | 2523.9 |
| Br4 | 2069.9 | 2401.3 | 2588.7 | 2353.3 |
| Br5 | 2481.7 | 2731.5 | 2849.5 | 2687.6 |
| Br6 | 2062.3 | 2168.7 | 2416.0 | 2215.7 |
| Br7 | 2258.5 | 2379.3 | 2628.4 | 2422.1 |
| Br8 | 1921.1 | 2106.9 | 2487.2 | 2171.7 |
| Br9 | 2696.0 | 2798.2 | 2852.0 | 2782.1 |
| Br10 | 2474.9 | 2530.1 | 2662.3 | 2555.8 |
| Br11 | 2103.9 | 2416.6 | 2684.1 | 2401.5 |
| Br12 | 2597.5 | 2703.0 | 2788.8 | 2696.4 |
| Br13 | 2272.1 | 2639.4 | 2670.1 | 2527.2 |
| Br14 | 2550.3 | 2676.4 | 2742.0 | 2656.2 |
| Br15 | 1680.1 | 2168.4 | 2374.2 | 2074.2 |
| Br16 | 2490.9 | 2664.3 | 2763.6 | 2639.6 |
| Br17 | 2035.4 | 2344.7 | 2468.3 | 2282.8 |
| Br18 | 1891.4 | 2254.7 | 2468.6 | 2204.9 |
| Br19 | 2249.7 | 2411.6 | 2616.1 | 2425.8 |
| Br20 | 2453.8 | 2537.0 | 2638.6 | 2543.1 |
| Br21 | 2376.1 | 2401.5 | 2645.7 | 2474.5 |
| Br22 | 2190.6 | 2360.0 | 2455.6 | 2335.4 |
| Br23 | 2417.5 | 2674.8 | 2813.7 | 2635.3 |
| Br24 | 2372.9 | 2576.0 | 2739.4 | 2562.8 |
| Br25 | 2254.0 | 2646.3 | 3239.9 | 2713.4 |
| Br26 | 2119.1 | 2294.5 | 2635.4 | 2349.7 |
| Br27 | 2428.5 | 2623.6 | 2852.5 | 2634.9 |
| Br28 | 1960.4 | 2099.2 | 2510.3 | 2190.0 |
| Br29 | 1926.2 | 2199.1 | 2609.2 | 2244.8 |
| Br30 | 2406.1 | 2412.9 | 2678.9 | 2499.3 |

The coarser mesh makes the crystal repeat after at least 10.6 Å, with 1 k-points. On it r²SCAN-L's least direct gap is 1.67 eV. VASP's susceptibility, in 10⁻⁶ cm³ per mole of cells, and its tensors, in ppm, are:

```
Approximate magnetic susceptibility, vGv (10^-6 cm^3/mole)
     1       -792.261243        -21.250980        -19.599970
     2        -35.284457       -781.119083        -21.884602
     3         -4.514756        -31.324331       -787.261794

CSA tensor (J. Mason, Solid State Nucl. Magn. Reson. 2, 285 (1993))
  for chemical shielding  (including the isotropic core contribution)
  BDIR labels direction of applied magnetic field (i.e. B0)
  For BDIR==1, B0 along x-axis, etc.
  Induced field listed along cartesian directions for each BDIR
 ------------------------------------------------------------------------------------------
                 EXCLUDING G=0 CONTRIBUTION              INCLUDING G=0 CONTRIBUTION
 ------------------------------------------------------------------------------------------
  ion  BDIR            X           Y           Z                X           Y           Z
          (   iso_shield        span        skew ) (   iso_shield        span        skew )
 ------------------------------------------------------------------------------------------
    1     1      80.2245      2.3910     -0.4102          90.6265      2.4660     -0.2457
          2       2.1423     81.0783      0.7747           2.4659     90.9780      1.0377
          3       0.2997      1.4573     81.0708           0.2626      1.8300     91.0349
          (      80.7912      5.1411     -0.0934 ) (      90.8798      5.7217     -0.0235 )
    2     1      79.6454     -0.7510      0.1140          90.0474     -0.6759      0.2785
          2      -1.4617     78.1097     -1.7114          -1.1381     88.0095     -1.4483
          3       0.9886     -1.4494     83.5693           0.9515     -1.0766     93.5334
          (      80.4415      6.8442      0.2488 ) (      90.5301      6.4713      0.1918 )
    3     1      78.3777     -1.0370      0.0358          88.7797     -0.9619      0.2004
          2      -1.3769     80.3668      0.3521          -1.0533     90.2666      0.6152
          3       0.1342     -0.3070     81.8215           0.0971      0.0658     91.7857
          (      80.1887      4.0172     -0.5580 ) (      90.2773      3.6126     -0.3710 )
    4     1      78.3175     -0.8714      0.9596          88.7195     -0.7964      1.1241
          2      -0.6662     80.0244      0.1400          -0.3426     89.9242      0.4031
          3       1.3270     -0.2989     84.2991           1.2899      0.0739     94.2633
          (      80.8803      6.6685      0.2756 ) (      90.9690      6.2691      0.3964 )
    5     1      81.1624      1.9946      0.0367          91.5644      2.0696      0.2012
          2       1.8911     80.4363     -0.4143           2.2148     90.3360     -0.1512
          3       0.8309     -1.0085     79.7126           0.7938     -0.6357     89.6767
          (      80.4371      4.4508      0.1596 ) (      90.5257      4.7656      0.3497 )
    6     1      79.0143     -2.6332     -2.8633          89.4163     -2.5582     -2.6988
          2      -3.3926     81.5364      2.0102          -3.0690     91.4362      2.2732
          3      -2.3101      1.6363     78.8035          -2.3472      2.0090     88.7677
          (      79.7848      8.8538      0.5261 ) (      89.8734      8.5448      0.6473 )
    7     1      80.5076      1.3094      0.6819          90.9096      1.3844      0.8464
          2       0.7906     80.4336     -0.1151           1.1143     90.3334      0.1479
          3       0.6375      0.1175     82.0322           0.6004      0.4902     91.9964
          (      80.9912      3.0304     -0.2708 ) (      91.0798      3.3996     -0.1007 )
    8     1     558.9687      2.5148     -5.4736         569.3707      2.5898     -5.3091
          2      -0.1988    559.1639     -4.3189           0.1248    569.0636     -4.0558
          3      -4.0791     -4.1497    552.3524          -4.1162     -3.7769    562.3166
          (     556.8283     14.9961     -0.2189 ) (     566.9170     14.7820     -0.1901 )
    9     1     533.7753     -0.8596      6.5921         544.1773     -0.7845      6.7566
          2      -2.8511    532.8350    -11.4995          -2.5275    542.7347    -11.2364
          3       7.0117     -9.5133    556.1003           6.9746     -9.1406    566.0645
          (     540.9035     33.2426      0.7885 ) (     550.9922     32.9554      0.7658 )
   10     1     551.4500     -1.8762     -2.6564         561.8520     -1.8011     -2.4919
          2      -1.1820    546.5976      0.5770          -0.8584    556.4974      0.8400
          3      -3.6093      0.7932    539.3152          -3.6464      1.1660    549.2793
          (     545.7876     14.1171     -0.0794 ) (     555.8762     14.4119     -0.0662 )
   11     1     556.1429     -1.7691     -4.5488         566.5449     -1.6941     -4.3843
          2      -4.5876    555.9806     11.0300          -4.2640    565.8803     11.2931
          3       4.4640      0.9902    560.1017           4.4269      1.3630    570.0658
          (     557.4084     14.3520      0.1016 ) (     567.4970     14.6820      0.0701 )
   12     1     548.4442      0.1134      2.6935         558.8462      0.1884      2.8581
          2      -3.7936    545.1850     -1.0387          -3.4700    555.0847     -0.7756
          3       6.2963      0.2780    557.1950           6.2592      0.6508    567.1591
          (     550.2747     15.0530      0.5475 ) (     560.3633     14.9913      0.5403 )
   13     1     565.2846      5.9228     -1.4373         575.6866      5.9978     -1.2728
          2       4.5201    551.8185     -1.2593           4.8437    561.7183     -0.9963
          3       0.5042      1.3263    549.6743           0.4671      1.6991    559.6385
          (     555.5925     17.4943      0.9407 ) (     565.6811     18.2761      0.8957 )
   14     1     548.3110      5.6517     -0.3954         558.7130      5.7267     -0.2308
          2       3.4113    548.5554      0.1301           3.7350    558.4552      0.3932
          3       2.6614      0.8259    541.5275           2.6243      1.1987    551.4916
          (     546.1313     11.7495      0.5473 ) (     556.2199     12.1850      0.5765 )
   15     1     554.5421      1.1096      1.2985         564.9441      1.1847      1.4630
          2      -2.2842    556.8367     -3.2015          -1.9606    566.7364     -2.9384
          3       5.9714     -6.9891    557.5011           5.9343     -6.6163    567.4652
          (     556.2933     12.6978      0.3474 ) (     566.3819     12.2350      0.2706 )
   16     1     556.6496    -13.5463    108.4049         567.0516    -13.4713    108.5695
          2     191.0945    259.5124   -185.0830         191.4181    269.4121   -184.8200
          3      71.2432   -138.0353    767.9782          71.2061   -137.6625    777.9424
          (     528.0467    650.1565     -0.2146 ) (     538.1354    650.0077     -0.2162 )
   17     1     505.4938   -289.2383    109.7674         515.8958   -289.1633    109.9319
          2    -287.8956    -48.2152    -95.2674        -287.5720    -38.3154    -95.0044
          3     199.1441     19.4262   1045.1983         199.1070     19.7990   1055.1625
          (     500.8257   1269.9889     -0.1779 ) (     510.9143   1269.8412     -0.1781 )
   18     1     411.7001    110.1204    171.4267         422.1021    110.1954    171.5912
          2     109.4294    376.0484   -428.4483         109.7530    385.9481   -428.1853
          3     145.2477   -418.4231    819.6705         145.2106   -418.0504    829.6347
          (     535.8063   1049.3671      0.1431 ) (     545.8950   1048.9512      0.1419 )
   19     1     532.9775    -89.3364     40.3787         543.3795    -89.2613     40.5432
          2      57.8660    502.3616    147.4889          58.1896    512.2614    147.7519
          3      25.0851     80.5887    168.8061          25.0480     80.9615    178.7702
          (     401.3817    411.9535     -0.9477 ) (     411.4704    412.1616     -0.9501 )
   20     1     398.4176    -25.1480   -112.1855         408.8196    -25.0729   -112.0209
          2      -8.4939    355.4098   -111.5323          -8.1703    365.3095   -111.2692
          3     -61.7964    -70.4992    441.7966         -61.8334    -70.1265    451.7607
          (     398.5413    268.2860      0.0305 ) (     408.6300    267.7388      0.0322 )
   21     1     707.1729    116.6804    201.6976         717.5749    116.7555    201.8621
          2     111.8954    657.2480   -194.7867         112.2190    667.1477   -194.5236
          3     193.3114    -37.3347    138.5424         193.2744    -36.9619    148.5066
          (     500.9878    770.5333     -0.5732 ) (     511.0764    770.9627     -0.5714 )
   22     1     561.8837    185.0537    -95.4321         572.2857    185.1287    -95.2676
          2     189.0999    341.5158     38.7002         189.4236    351.4156     38.9633
          3    -113.6843     40.1117    266.6032        -113.7214     40.4844    276.5673
          (     390.0009    522.7267      0.3464 ) (     400.0895    523.3917      0.3454 )
   23     1     823.7261    168.4957   -421.6123         834.1281    168.5707   -421.4477
          2     168.2136    925.2810    296.7571         168.5372    935.1807    297.0201
          3    -427.8696    178.5263   -536.4799        -427.9067    178.8991   -526.5158
          (     404.1757   1759.2383     -0.7819 ) (     414.2644   1759.6090     -0.7817 )
   24     1    1766.8696    169.6904    219.7655        1777.2716    169.7654    219.9301
          2     145.7959   1555.5039     40.0977         146.1195   1565.4036     40.3608
          3     205.0394     68.3875   1759.1085         205.0023     68.7602   1769.0726
          (    1693.8273    568.0753      0.4964 ) (    1703.9159    568.5208      0.4975 )
   25     1    2139.7215      2.1189      0.0561        2150.1235      2.1940      0.2207
          2       5.7921   2172.9104     13.6949           6.1157   2182.8102     13.9579
          3      28.9593     28.9022   2119.6004          28.9222     29.2750   2129.5645
          (    2144.0774     74.9192      0.0516 ) (    2154.1661     75.2812      0.0478 )
   26     1    1812.1714    -45.4850   -121.4305        1822.5734    -45.4100   -121.2660
          2     -34.6977   1698.5502     60.6828         -34.3741   1708.4499     60.9459
          3    -137.8696     22.5251   1840.1814        -137.9067     22.8979   1850.1456
          (    1783.6343    283.0941      0.9269 ) (    1793.7230    283.2088      0.9262 )
   27     1    1744.4468     56.3525    -98.1145        1754.8488     56.4275    -97.9500
          2      60.0830   1761.6417   -156.2827          60.4066   1771.5414   -156.0197
          3     -75.3221   -152.9949   1879.4157         -75.3592   -152.6222   1889.3798
          (    1795.1681    369.8667      0.7266 ) (    1805.2567    369.4175      0.7261 )
   28     1    1751.2692   -111.9601    193.5168        1761.6712   -111.8851    193.6814
          2    -138.5553   1711.8030     -8.7244        -138.2317   1721.7027     -8.4613
          3     119.6967    -87.3948   1693.3870         119.6596    -87.0220   1703.3512
          (    1718.8197    403.4889      0.4460 ) (    1728.9084    403.3443      0.4448 )
   29     1    1994.8673     -8.9831      0.5996        2005.2693     -8.9081      0.7642
          2      12.6348   2052.2104    138.1774          12.9584   2062.1101    138.4405
          3     -34.1966    134.9707   2021.7784         -34.2337    135.3435   2031.7425
          (    2022.9520    277.3253      0.2886 ) (    2033.0406    277.9377      0.2843 )
   30     1    1555.5533     97.5208    -28.2479        1565.9553     97.5958    -28.0833
          2     106.2768   1712.6538   -134.7244         106.6004   1722.5535   -134.4613
          3      50.8435    -96.4470   1549.1398          50.8065    -96.0742   1559.1040
          (    1605.7823    352.9110      0.3554 ) (    1615.8709    352.6346      0.3541 )
   31     1    2764.8887     31.1456    -51.2664        2775.2907     31.2207    -51.1019
          2      30.8631   2921.1413     -4.7344          31.1867   2931.0410     -4.4713
          3     -30.7686    -74.5595   2771.3738         -30.8056    -74.1868   2781.3379
          (    2819.1346    213.5273      0.4077 ) (    2829.2232    213.0987      0.4078 )
   32     1    2064.4302    485.8547    274.4063        2074.8322    485.9298    274.5708
          2     385.9210   1800.8213   -466.7164         386.2447   1810.7210   -466.4533
          3     230.2906   -410.1345   2750.4064         230.2535   -409.7617   2760.3705
          (    2205.2193   1627.9693     -0.3270 ) (    2215.3079   1627.7119     -0.3278 )
   33     1    2595.0694     54.5153     68.8152        2605.4714     54.5903     68.9797
          2    -163.0450   2607.3659    -48.9837        -162.7214   2617.2656    -48.7206
          3      72.5816     23.4383   2679.4702          72.5446     23.8111   2689.4343
          (    2627.3018    201.3435      0.1219 ) (    2637.3904    201.0145      0.1218 )
   34     1    2506.0351    200.6978     93.5099        2516.4371    200.7728     93.6745
          2     113.3578   2613.1991   -105.7074         113.6814   2623.0988   -105.4444
          3     128.1632   -128.2010   2922.4592         128.1261   -127.8282   2932.4233
          (    2680.5645    619.9358     -0.2012 ) (    2690.6531    619.6590     -0.2025 )
   35     1    2726.8338    123.4026    -16.2423        2737.2358    123.4776    -16.0778
          2      51.7682   2985.1988    -37.0965          52.0918   2995.0986    -36.8335
          3      33.6680     18.5646   2672.2291          33.6310     18.9374   2682.1933
          (    2794.7539    343.9475      0.7934 ) (    2804.8425    343.9690      0.7923 )
   36     1    2356.3968     12.2500    119.0277        2366.7988     12.3250    119.1922
          2    -108.3177   2268.5095   -144.9225        -107.9941   2278.4093   -144.6594
          3     179.6611     -5.5846   2001.3981         179.6241     -5.2118   2011.3622
          (    2208.7681    503.3129     -0.2309 ) (    2218.8568    503.3549     -0.2312 )
   37     1    2404.1638    255.0245    191.5584        2414.5658    255.0995    191.7229
          2     149.9740   2694.8575   -224.9230         150.2976   2704.7572   -224.6599
          3     110.9752   -165.7672   2731.3623         110.9381   -165.3945   2741.3264
          (    2610.1278    708.8303     -0.4528 ) (    2620.2165    708.3127     -0.4549 )
   38     1    1994.1521   -223.2001      3.0391        2004.5541   -223.1251      3.2037
          2    -217.2359   2613.3152    307.6766        -216.9123   2623.2149    307.9397
          3      58.9221    109.0394   2585.1502          58.8850    109.4122   2595.1143
          (    2397.5392    923.2759     -0.1677 ) (    2407.6278    923.0372     -0.1664 )
   39     1    2781.5800     48.7480      6.3355        2791.9820     48.8231      6.5000
          2     -39.8700   2810.6259     27.6274         -39.5464   2820.5256     27.8905
          3      60.2020    -67.9327   2736.5717          60.1650    -67.5599   2746.5359
          (    2776.2592    101.6824     -0.6282 ) (    2786.3478    101.2872     -0.6432 )
   40     1    2552.7368     79.8710     13.1017        2563.1388     79.9461     13.2662
          2      15.2593   2600.1297   -124.1970          15.5829   2610.0295   -123.9340
          3      98.5524   -119.8120   2692.9201          98.5153   -119.4392   2702.8842
          (    2615.2622    318.0432      0.0850 ) (    2625.3508    317.5896      0.0811 )
   41     1    2454.1111      0.0587    -30.3748        2464.5131      0.1337    -30.2102
          2    -106.7307   2299.6983    -94.9604        -106.4071   2309.5980    -94.6973
          3     -20.9676   -139.4727   2769.2390         -21.0047   -139.0999   2779.2032
          (    2507.6828    542.1203      0.2060 ) (    2517.7715    541.7529      0.2052 )
   42     1    2665.5042     76.6831     13.3923        2675.9062     76.7582     13.5569
          2      43.7859   2791.0802     60.9302          44.1095   2800.9800     61.1932
          3      77.1757    -17.5245   2658.7730          77.1387    -17.1517   2668.7372
          (    2705.1192    211.6219      0.3687 ) (    2715.2078    211.7260      0.3721 )
   43     1    2598.5347     74.4720    110.6478        2608.9367     74.5471    110.8123
          2     309.8823   2700.3034   -370.2502         310.2059   2710.2031   -369.9871
          3      19.1671   -139.0954   2591.9362          19.1300   -138.7226   2601.9004
          (    2630.2581    660.5746     -0.1289 ) (    2640.3467    660.2548     -0.1301 )
   44     1    2690.5795     -8.5872     46.8101        2700.9815     -8.5121     46.9746
          2     -94.5586   2810.9278    -85.8671         -94.2350   2820.8276    -85.6040
          3      26.1303    -73.6429   2586.6559          26.0932    -73.2701   2596.6200
          (    2696.0544    300.0485      0.2423 ) (    2706.1430    299.6359      0.2386 )
   45     1    1971.5187    211.6835   -294.7528        1981.9207    211.7586   -294.5883
          2    -118.2023   2346.4156   -352.2021        -117.8787   2356.3153   -351.9391
          3    -194.9788    -85.3445   2276.7285        -195.0159    -84.9717   2286.6926
          (    2198.2209    772.4752      0.1085 ) (    2208.3095    771.8015      0.1086 )
   46     1    2641.9566      0.0543    -20.1950        2652.3586      0.1293    -20.0305
          2     282.5275   3080.4416     81.7430         282.8511   3090.3413     82.0061
          3    -252.2883   -255.6282   3124.1805        -252.3254   -255.2554   3134.1447
          (    2948.8596    675.3510     -0.2892 ) (    2958.9482    674.8302     -0.2902 )
   47     1    2311.3628    135.7720     29.6274        2321.7648    135.8470     29.7920
          2     128.7600   2367.9653    -33.8390         129.0836   2377.8650    -33.5759
          3     -57.6700    -92.6799   2533.5313         -57.7071    -92.3071   2543.4954
          (    2404.2864    369.0791     -0.2919 ) (    2414.3751    368.8159     -0.2952 )
   48     1    2097.7025   -257.0175    138.3280        2108.1045   -256.9425    138.4925
          2    -159.5575   2208.5000    171.0777        -159.2339   2218.3997    171.3407
          3     139.4392    206.5113   2611.9592         139.4021    206.8841   2621.9234
          (    2306.0539    823.6349     -0.1869 ) (    2316.1425    823.6026     -0.1861 )
   49     1    2341.9393   -139.6740    -21.0271        2352.3413   -139.5990    -20.8625
          2     -32.1020   2655.4936     40.4857         -31.7784   2665.3933     40.7487
          3     -25.7350     99.9653   2448.8693         -25.7721    100.3380   2458.8334
          (    2482.1007    379.5408      0.4329 ) (    2492.1893    379.0668      0.4358 )
   50     1    2551.3712    132.3860    -38.1759        2561.7732    132.4610    -38.0114
          2     -25.6054   2689.1465   -208.5290         -25.2818   2699.0462   -208.2659
          3      78.2091   -140.0995   2784.7658          78.1720   -139.7268   2794.7300
          (    2675.0945    419.6588      0.4795 ) (    2685.1831    419.1839      0.4770 )
   51     1    2407.6893     15.3502   -150.8589        2418.0913     15.4253   -150.6944
          2     -70.6203   2896.6361    -95.6929         -70.2967   2906.5359    -95.4299
          3     -46.9224   -142.8750   2704.5608         -46.9594   -142.5022   2714.5250
          (    2669.6287    584.1000     -0.0752 ) (    2679.7174    583.3133     -0.0756 )
   52     1    2469.5132     98.7889     43.1838        2479.9152     98.8639     43.3483
          2    -123.7773   2510.1611    -41.1115        -123.4536   2520.0608    -40.8484
          3     154.7642    -12.5212   2394.8807         154.7272    -12.1484   2404.8449
          (    2458.1850    228.2045     -0.4966 ) (    2468.2736    228.0275     -0.4999 )
   53     1    2798.4610    113.6507     36.4133        2808.8630    113.7257     36.5778
          2     -40.8669   2801.8795    -59.5620         -40.5433   2811.7792    -59.2990
          3      66.6865    -78.7882   2454.0983          66.6494    -78.4154   2464.0625
          (    2684.8129    405.5455     -0.7434 ) (    2694.9016    405.7634     -0.7418 )
   54     1    2576.6139    270.7216    -64.2216        2587.0159    270.7966    -64.0571
          2      59.2262   2618.8443   -252.3009          59.5499   2628.7440   -252.0379
          3     -12.5198   -145.4334   2724.9499         -12.5568   -145.0606   2734.9140
          (    2640.1360    540.0179      0.2197 ) (    2650.2246    539.7525      0.2179 )
   55     1    3153.4271   -134.8240   -178.7222        3163.8291   -134.7490   -178.5576
          2      37.1241   2154.5206    -99.3320          37.4477   2164.4203    -99.0689
          3    -247.4355     33.7975   2699.2843        -247.4726     34.1703   2709.2484
          (    2669.0773   1090.3085      0.1351 ) (    2679.1660   1090.6213      0.1353 )
   56     1    2316.4130   -112.3953    -88.2661        2326.8150   -112.3202    -88.1016
          2    -114.1916   2640.4912     72.9084        -113.8680   2650.3909     73.1714
          3      52.4203    -54.5783   2627.1200          52.3832    -54.2055   2637.0842
          (    2528.0081    399.8397     -0.7195 ) (    2538.0967    399.3400     -0.7182 )
   57     1    2795.9385   -112.6214    333.5057        2806.3405   -112.5463    333.6702
          2     -15.7382   2899.2941   -107.6490         -15.4146   2909.1938   -107.3859
          3     296.4921    -48.9480   3603.8537         296.4550    -48.5752   3613.8179
          (    3099.6954   1041.4070      0.5917 ) (    3109.7841   1041.0328      0.5923 )
   58     1    2266.6656    201.6620   -125.5921        2277.0676    201.7370   -125.4276
          2     353.2701   2358.1399   -203.0137         353.5937   2368.0397   -202.7506
          3      75.4407   -292.4637   2285.6418          75.4036   -292.0909   2295.6059
          (    2303.4824    746.6360      0.2051 ) (    2313.5711    746.4811      0.2046 )
   59     1    2088.1465     29.4304    112.7723        2098.5485     29.5055    112.9369
          2     162.5337   2223.9162   -167.1101         162.8573   2233.8159   -166.8471
          3     193.9914   -250.3409   3046.8056         193.9543   -249.9682   3056.7697
          (    2452.9561   1127.3032      0.5115 ) (    2463.0447   1127.0236      0.5110 )
   60     1    2607.7069     49.7946    126.3319        2618.1089     49.8697    126.4965
          2      -3.7258   3066.3440   -144.6017          -3.4022   3076.2437   -144.3387
          3     161.1945   -117.2302   2457.0711         161.1574   -116.8575   2467.0353
          (    2710.3740    744.8803      0.0851 ) (    2720.4626    744.5770      0.0837 )
```

The susceptibility's mean is -786.9. For a cell of 1452.2 Å³ that is -0.900×10⁻⁶ by volume, so the sample's own field adds −(8π/3) × (-0.900) = 7.54 ppm. Atom 1's tensor without that term has the diagonal 80.22, 81.08, 81.07, whose mean is 80.79. With the term, and averaged over like atoms, Li1 has 88.33 ppm. Like atoms differ by at most 0.00 ppm before they are averaged.

| Site | σ₁₁ | σ₂₂ | σ₃₃ | Isotropic |
| --- | --- | --- | --- | --- |
| Li1 | 85.4 | 88.4 | 91.2 | 88.3 |
| Li2 | 85.1 | 87.3 | 91.6 | 88.0 |
| Li3 | 85.6 | 88.2 | 89.4 | 87.7 |
| Li4 | 85.5 | 87.6 | 92.1 | 88.4 |
| Li5 | 85.8 | 87.6 | 90.6 | 88.0 |
| Li6 | 83.9 | 85.6 | 92.4 | 87.3 |
| Li7 | 86.6 | 88.7 | 90.2 | 88.5 |
| Na1 | 556.6 | 565.2 | 571.3 | 564.4 |
| Na2 | 536.2 | 539.8 | 569.3 | 548.4 |
| Na3 | 546.1 | 553.8 | 560.1 | 553.3 |
| Na4 | 557.9 | 564.4 | 572.5 | 564.9 |
| Na5 | 551.8 | 554.9 | 566.8 | 557.8 |
| Na6 | 556.9 | 557.7 | 574.8 | 563.1 |
| Na7 | 548.8 | 551.2 | 560.9 | 553.7 |
| Na8 | 558.2 | 562.7 | 570.6 | 563.8 |
| Cu1 | 187.2 | 582.2 | 837.3 | 535.6 |
| Cu2 | -164.1 | 583.5 | 1105.7 | 508.4 |
| Cu3 | 43.6 | 493.6 | 1092.8 | 543.3 |
| Cu4 | 137.7 | 539.4 | 549.6 | 408.9 |
| Cu5 | 273.7 | 403.1 | 541.4 | 406.1 |
| Cu6 | 49.7 | 655.4 | 820.5 | 508.5 |
| Cu7 | 166.1 | 337.3 | 689.3 | 397.5 |
| Cu8 | -697.2 | 870.1 | 1062.3 | 411.7 |
| Ga1 | 1464.1 | 1607.2 | 2032.8 | 1701.4 |
| Ga2 | 2114.7 | 2150.2 | 2190.0 | 2151.6 |
| Ga3 | 1693.4 | 1703.7 | 1976.4 | 1791.2 |
| Ga4 | 1662.8 | 1713.1 | 2032.3 | 1802.7 |
| Ga5 | 1554.5 | 1666.6 | 1957.9 | 1726.4 |
| Ga6 | 1904.9 | 2003.9 | 2182.7 | 2030.5 |
| Ga7 | 1457.7 | 1571.7 | 1810.6 | 1613.3 |
| Br1 | 2734.6 | 2797.6 | 2947.9 | 2826.7 |
| Br2 | 1309.9 | 2390.5 | 2937.9 | 2212.8 |
| Br3 | 2538.3 | 2626.7 | 2739.5 | 2634.8 |
| Br4 | 2357.1 | 2730.0 | 2977.2 | 2688.1 |
| Br5 | 2675.8 | 2711.3 | 3019.8 | 2802.3 |
| Br6 | 1945.3 | 2255.2 | 2448.4 | 2216.3 |
| Br7 | 2209.6 | 2725.1 | 2918.3 | 2617.7 |
| Br8 | 1917.8 | 2456.4 | 2841.0 | 2405.1 |
| Br9 | 2722.3 | 2805.4 | 2823.7 | 2783.8 |
| Br10 | 2468.2 | 2614.2 | 2786.1 | 2622.8 |
| Br11 | 2263.0 | 2477.9 | 2804.8 | 2515.2 |
| Br12 | 2619.8 | 2686.5 | 2831.8 | 2712.7 |
| Br13 | 2293.3 | 2666.4 | 2953.8 | 2637.8 |
| Br14 | 2565.8 | 2679.6 | 2865.4 | 2703.6 |
| Br15 | 1833.7 | 2177.8 | 2605.8 | 2205.8 |
| Br16 | 2586.1 | 3021.8 | 3261.3 | 2956.4 |
| Br17 | 2209.1 | 2448.2 | 2578.2 | 2411.8 |
| Br18 | 1876.2 | 2364.6 | 2699.9 | 2313.6 |
| Br19 | 2327.4 | 2434.7 | 2706.7 | 2489.6 |
| Br20 | 2506.2 | 2616.0 | 2925.7 | 2682.6 |
| Br21 | 2378.0 | 2691.9 | 2961.7 | 2677.2 |
| Br22 | 2332.7 | 2503.8 | 2560.7 | 2465.7 |
| Br23 | 2439.4 | 2792.6 | 2845.1 | 2692.4 |
| Br24 | 2397.3 | 2608.4 | 2937.3 | 2647.7 |
| Br25 | 2156.0 | 2627.5 | 3246.3 | 2676.6 |
| Br26 | 2287.9 | 2631.3 | 2687.4 | 2535.5 |
| Br27 | 2689.3 | 2901.8 | 3730.6 | 3107.2 |
| Br28 | 1963.1 | 2260.1 | 2709.8 | 2311.0 |
| Br29 | 1992.7 | 2268.6 | 3120.2 | 2460.5 |
| Br30 | 2356.0 | 2697.0 | 3100.8 | 2717.9 |

| Site | Atoms | Isotropic shielding (ppm) | Span (ppm) | Skew |
| --- | --- | --- | --- | --- |
| Li1 | 1 | 88.6 ± 0.3 | 5.3 ± 0.5 | -0.01 |
| Li2 | 1 | 88.2 ± 0.2 | 6.5 ± <0.1 | +0.22 |
| Li3 | 1 | 88.1 ± 0.4 | 4.1 ± 0.3 | -0.21 |
| Li4 | 1 | 88.6 ± 0.2 | 7.1 ± 0.5 | +0.44 |
| Li5 | 1 | 88.1 ± 0.1 | 5.1 ± 0.2 | +0.30 |
| Li6 | 1 | 87.9 ± 0.6 | 8.1 ± 0.3 | +0.56 |
| Li7 | 1 | 88.7 ± 0.2 | 3.0 ± 0.6 | -0.39 |
| Na1 | 1 | 563.6 ± 0.8 | 16.7 ± 2.0 | -0.42 |
| Na2 | 1 | 547.8 ± 0.6 | 26.6 ± 6.5 | +0.59 |
| Na3 | 1 | 555.9 ± 2.6 | 12.2 ± 1.8 | +0.32 |
| Na4 | 1 | 563.0 ± 1.9 | 14.9 ± 0.3 | +0.34 |
| Na5 | 1 | 555.3 ± 2.5 | 9.6 ± 5.4 | +0.00 |
| Na6 | 1 | 562.2 ± 0.9 | 21.3 ± 3.3 | +0.53 |
| Na7 | 1 | 554.7 ± 1.0 | 10.3 ± 1.8 | +0.73 |
| Na8 | 1 | 560.6 ± 3.2 | 9.4 ± 3.1 | +0.09 |
| Cu1 | 1 | 536.0 ± 0.4 | 766.0 ± 115.9 | -0.19 |
| Cu2 | 1 | 544.6 ± 36.2 | 917.6 ± 352.2 | -0.02 |
| Cu3 | 1 | 445.4 ± 97.9 | 1063.8 ± 14.6 | -0.03 |
| Cu4 | 1 | 398.0 ± 10.9 | 342.5 ± 69.4 | -0.50 |
| Cu5 | 1 | 394.2 ± 11.9 | 360.3 ± 92.6 | -0.31 |
| Cu6 | 1 | 508.6 ± 0.1 | 667.2 ± 103.6 | -0.34 |
| Cu7 | 1 | 517.8 ± 120.3 | 439.1 ± 84.1 | +0.08 |
| Cu8 | 1 | 472.3 ± 60.6 | 1630.6 ± 128.9 | -0.78 |
| Ga1 | 1 | 1692.1 ± 9.2 | 529.5 ± 39.1 | +0.67 |
| Ga2 | 1 | 2131.2 ± 20.4 | 107.8 ± 32.5 | -0.08 |
| Ga3 | 1 | 1797.1 ± 5.9 | 283.7 ± 0.7 | +0.80 |
| Ga4 | 1 | 1805.3 ± 2.6 | 350.5 ± 18.9 | +0.81 |
| Ga5 | 1 | 1733.1 ± 6.7 | 410.4 ± 7.1 | +0.60 |
| Ga6 | 1 | 2033.5 ± 3.0 | 291.4 ± 13.6 | +0.30 |
| Ga7 | 1 | 1611.0 ± 2.3 | 364.9 ± 12.0 | +0.53 |
| Br1 | 1 | 2748.1 ± 78.5 | 107.9 ± 105.4 | -0.16 |
| Br2 | 1 | 2058.2 ± 154.6 | 1402.6 ± 225.4 | -0.47 |
| Br3 | 1 | 2523.9 ± 111.0 | 355.8 ± 154.7 | -0.55 |
| Br4 | 1 | 2353.3 ± 334.8 | 518.8 ± 101.2 | -0.28 |
| Br5 | 1 | 2687.6 ± 114.7 | 367.8 ± 23.7 | -0.36 |
| Br6 | 1 | 2215.7 ± 0.6 | 353.8 ± 149.4 | +0.40 |
| Br7 | 1 | 2422.1 ± 195.6 | 369.9 ± 338.8 | +0.35 |
| Br8 | 1 | 2171.7 ± 233.4 | 566.1 ± 357.2 | +0.34 |
| Br9 | 1 | 2782.1 ± 1.7 | 156.0 ± 54.6 | -0.31 |
| Br10 | 1 | 2555.8 ± 67.0 | 187.4 ± 130.5 | +0.41 |
| Br11 | 1 | 2401.5 ± 113.7 | 580.2 ± 38.4 | -0.08 |
| Br12 | 1 | 2696.4 ± 16.2 | 191.3 ± 20.7 | -0.10 |
| Br13 | 1 | 2527.2 ± 110.6 | 398.0 ± 262.5 | -0.85 |
| Br14 | 1 | 2656.2 ± 47.4 | 191.7 ± 108.0 | -0.32 |
| Br15 | 1 | 2074.2 ± 131.5 | 694.1 ± 78.0 | -0.41 |
| Br16 | 1 | 2639.6 ± 316.8 | 272.7 ± 402.5 | -0.27 |
| Br17 | 1 | 2282.8 ± 129.1 | 432.9 ± 63.8 | -0.43 |
| Br18 | 1 | 2204.9 ± 108.7 | 577.2 ± 246.6 | -0.26 |
| Br19 | 1 | 2425.8 ± 63.9 | 366.4 ± 12.9 | +0.12 |
| Br20 | 1 | 2543.1 ± 139.5 | 184.8 ± 234.7 | +0.10 |
| Br21 | 1 | 2474.5 ± 202.7 | 269.6 ± 314.1 | +0.81 |
| Br22 | 1 | 2335.4 ± 130.3 | 265.0 ± 37.0 | -0.28 |
| Br23 | 1 | 2635.3 ± 57.0 | 396.2 ± 9.5 | -0.30 |
| Br24 | 1 | 2562.8 ± 84.9 | 366.4 ± 173.6 | -0.11 |
| Br25 | 1 | 2713.4 ± 36.8 | 986.0 ± 104.3 | +0.20 |
| Br26 | 1 | 2349.7 ± 185.9 | 516.3 ± 116.8 | +0.32 |
| Br27 | 1 | 2634.9 ± 472.3 | 424.0 ± 617.4 | +0.08 |
| Br28 | 1 | 2190.0 ± 121.1 | 549.9 ± 196.8 | +0.50 |
| Br29 | 1 | 2244.8 ± 215.7 | 683.0 ± 444.4 | +0.20 |
| Br30 | 1 | 2499.3 ± 218.6 | 272.8 ± 471.9 | +0.95 |

### NaGaBr4, a competing phase

Within 0.02 Å its space group is P21/c, and its cell of 24 atoms has these vectors in Å, which fix x, y and z: a₁ = (0.0000, -6.9637, 0.0000); a₂ = (-7.6643, 0.0000, 0.0000); a₃ = (0.4980, 0.0000, -13.9350). Each atom's number in VASP's tables for this cell (a supercell has its own), its site and its fractional coordinates are:

```
  1 Na1   0.00842 0.15898 0.36730
  2 Na1   0.99158 0.84102 0.63270
  3 Na1   0.50842 0.84102 0.13270
  4 Na1   0.49158 0.15898 0.86730
  5 Ga1   0.80253 0.29124 0.59841
  6 Ga1   0.69747 0.29124 0.09841
  7 Ga1   0.30253 0.70876 0.90159
  8 Ga1   0.19747 0.70876 0.40159
  9 Br1   0.16705 0.68002 0.05243
 10 Br2   0.37606 0.19798 0.07573
 11 Br2   0.12394 0.19798 0.57573
 12 Br2   0.62394 0.80202 0.92427
 13 Br2   0.87606 0.80202 0.42427
 14 Br3   0.85401 0.05929 0.17513
 15 Br3   0.64599 0.05929 0.67513
 16 Br3   0.14599 0.94071 0.82487
 17 Br4   0.21887 0.45894 0.30338
 18 Br4   0.71887 0.54106 0.19662
 19 Br4   0.78113 0.54106 0.69662
 20 Br4   0.28113 0.45894 0.80338
 21 Br1   0.66705 0.31998 0.44757
 22 Br1   0.83295 0.31998 0.94757
 23 Br1   0.33295 0.68002 0.55243
 24 Br3   0.35401 0.94071 0.32487
```

| Site | Atoms in the cell | Neighbours (within 1.2 times either atom's nearest, as they are or scaled by covalent radii, with no atom but hydrogen between; a cation among anions lists only those) |
| --- | --- | --- |
| Na1 | 4 | 6 Br at 2.89–3.02 Å |
| Ga1 | 4 | 4 Br at 2.32–2.37 Å |
| Br1 | 4 | 1 Ga at 2.32 Å; 1 Na at 2.89 Å |
| Br2 | 4 | 1 Ga at 2.37 Å; 2 Na at 3.02 Å |
| Br3 | 4 | 1 Ga at 2.37 Å; 2 Na at 2.96–2.98 Å |
| Br4 | 4 | 1 Ga at 2.32 Å; 1 Na at 2.89 Å |

The main mesh makes the crystal repeat after at least 27.9 Å, with 32 k-points. On it r²SCAN-L's least direct gap is 3.96 eV. The ground state ran out of cycles before it met its tolerance, and is used because its last five changed the energy by at most 2 μeV per atom. VASP's susceptibility, in 10⁻⁶ cm³ per mole of cells, and its tensors, in ppm, are:

```
Approximate magnetic susceptibility, vGv (10^-6 cm^3/mole)
     1       -411.512589          0.000000          2.635100
     2          0.000000       -416.230303          0.000000
     3          2.527662          0.000000       -411.120418

CSA tensor (J. Mason, Solid State Nucl. Magn. Reson. 2, 285 (1993))
  for chemical shielding  (including the isotropic core contribution)
  BDIR labels direction of applied magnetic field (i.e. B0)
  For BDIR==1, B0 along x-axis, etc.
  Induced field listed along cartesian directions for each BDIR
 ------------------------------------------------------------------------------------------
                 EXCLUDING G=0 CONTRIBUTION              INCLUDING G=0 CONTRIBUTION
 ------------------------------------------------------------------------------------------
  ion  BDIR            X           Y           Z                X           Y           Z
          (   iso_shield        span        skew ) (   iso_shield        span        skew )
 ------------------------------------------------------------------------------------------
    1     1     555.3710      0.2182      0.3140         565.3573      0.2182      0.2636
          2      -0.1266    552.2329     -3.4116          -0.1266    562.2884     -3.4116
          3       1.6045     -3.3978    553.2445           1.5623     -3.3978    563.2328
          (     553.6161      7.3722     -0.5741 ) (     563.6261      7.3152     -0.5839 )
    2     1     555.3710      0.2182      0.3140         565.3573      0.2182      0.2636
          2      -0.1266    552.2329     -3.4116          -0.1266    562.2884     -3.4116
          3       1.6045     -3.3978    553.2445           1.5623     -3.3978    563.2328
          (     553.6161      7.3722     -0.5741 ) (     563.6261      7.3152     -0.5839 )
    3     1     555.3710     -0.2182      0.3140         565.3573     -0.2182      0.2636
          2       0.1266    552.2329      3.4116           0.1266    562.2884      3.4116
          3       1.6045      3.3978    553.2445           1.5623      3.3978    563.2328
          (     553.6161      7.3722     -0.5741 ) (     563.6261      7.3152     -0.5839 )
    4     1     555.3710     -0.2182      0.3140         565.3573     -0.2182      0.2636
          2       0.1266    552.2329      3.4116           0.1266    562.2884      3.4116
          3       1.6045      3.3978    553.2445           1.5623      3.3978    563.2328
          (     553.6161      7.3722     -0.5741 ) (     563.6261      7.3152     -0.5839 )
    5     1    1407.9668    -12.1511     41.7091        1417.9531    -12.1511     41.6587
          2      -8.5259   1362.6679     27.6378          -8.5259   1372.7234     27.6378
          3      34.8320     25.8858   1437.9922          34.7898     25.8858   1447.9805
          (    1402.8757    121.5907      0.1548 ) (    1412.8857    121.4912      0.1544 )
    6     1    1407.9668     12.1511     41.7091        1417.9531     12.1511     41.6587
          2       8.5259   1362.6679    -27.6378           8.5259   1372.7234    -27.6378
          3      34.8320    -25.8858   1437.9922          34.7898    -25.8858   1447.9805
          (    1402.8757    121.5907      0.1548 ) (    1412.8857    121.4912      0.1544 )
    7     1    1407.9668     12.1511     41.7091        1417.9531     12.1511     41.6587
          2       8.5259   1362.6679    -27.6378           8.5259   1372.7234    -27.6378
          3      34.8320    -25.8858   1437.9922          34.7898    -25.8858   1447.9805
          (    1402.8757    121.5907      0.1548 ) (    1412.8857    121.4912      0.1544 )
    8     1    1407.9668    -12.1511     41.7091        1417.9531    -12.1511     41.6587
          2      -8.5259   1362.6679     27.6378          -8.5259   1372.7234     27.6378
          3      34.8320     25.8858   1437.9922          34.7898     25.8858   1447.9805
          (    1402.8757    121.5907      0.1548 ) (    1412.8857    121.4912      0.1544 )
    9     1    2001.5010     36.6089    -94.2197        2011.4873     36.6089    -94.2701
          2      39.4651   2130.0448   -254.6337          39.4651   2140.1003   -254.6337
          3    -101.8237   -254.4426   2537.7029        -101.8659   -254.4426   2547.6912
          (    2223.0829    693.6197      0.9200 ) (    2233.0929    693.6663      0.9198 )
   10     1    2089.1290    182.3906      4.4067        2099.1152    182.3906      4.3563
          2     174.1574   2620.2723     73.6998         174.1574   2630.3277     73.6998
          3       3.8171     80.2496   2052.6939           3.7749     80.2496   2062.6822
          (    2254.0317    663.0233      0.8860 ) (    2264.0417    663.1175      0.8857 )
   11     1    2089.1290   -182.3906      4.4067        2099.1152   -182.3906      4.3563
          2    -174.1574   2620.2723    -73.6998        -174.1574   2630.3277    -73.6998
          3       3.8171    -80.2496   2052.6939           3.7749    -80.2496   2062.6822
          (    2254.0317    663.0233      0.8860 ) (    2264.0417    663.1175      0.8857 )
   12     1    2089.1290    182.3906      4.4067        2099.1152    182.3906      4.3563
          2     174.1574   2620.2723     73.6998         174.1574   2630.3277     73.6998
          3       3.8171     80.2496   2052.6939           3.7749     80.2496   2062.6822
          (    2254.0317    663.0233      0.8860 ) (    2264.0417    663.1175      0.8857 )
   13     1    2089.1290   -182.3906      4.4067        2099.1152   -182.3906      4.3563
          2    -174.1574   2620.2723    -73.6998        -174.1574   2630.3277    -73.6998
          3       3.8171    -80.2496   2052.6939           3.7749    -80.2496   2062.6822
          (    2254.0317    663.0233      0.8860 ) (    2264.0417    663.1175      0.8857 )
   14     1    2482.9886   -229.5634   -222.6685        2492.9749   -229.5634   -222.7189
          2    -236.3890   2235.8074    127.4779        -236.3890   2245.8628    127.4779
          3    -225.7503    126.6436   2198.9561        -225.7924    126.6436   2208.9444
          (    2305.9174    669.2114      0.9344 ) (    2315.9274    669.2956      0.9341 )
   15     1    2482.9886    229.5634   -222.6685        2492.9749    229.5634   -222.7189
          2     236.3890   2235.8074   -127.4779         236.3890   2245.8628   -127.4779
          3    -225.7503   -126.6436   2198.9561        -225.7924   -126.6436   2208.9444
          (    2305.9174    669.2114      0.9344 ) (    2315.9274    669.2956      0.9341 )
   16     1    2482.9886   -229.5634   -222.6685        2492.9749   -229.5634   -222.7189
          2    -236.3890   2235.8074    127.4779        -236.3890   2245.8628    127.4779
          3    -225.7503    126.6436   2198.9561        -225.7924    126.6436   2208.9444
          (    2305.9174    669.2114      0.9344 ) (    2315.9274    669.2956      0.9341 )
   17     1    2451.8293    -27.8601    283.6228        2461.8156    -27.8601    283.5724
          2     -40.9029   2073.3376    -39.0630         -40.9029   2083.3930    -39.0630
          3     288.3473    -29.6161   2293.9477         288.3051    -29.6161   2303.9360
          (    2273.0382    607.8903      0.9520 ) (    2283.0482    607.7856      0.9520 )
   18     1    2451.8293     27.8601    283.6228        2461.8156     27.8601    283.5724
          2      40.9029   2073.3376     39.0630          40.9029   2083.3930     39.0630
          3     288.3473     29.6161   2293.9477         288.3051     29.6161   2303.9360
          (    2273.0382    607.8903      0.9520 ) (    2283.0482    607.7856      0.9520 )
   19     1    2451.8293    -27.8601    283.6228        2461.8156    -27.8601    283.5724
          2     -40.9029   2073.3376    -39.0630         -40.9029   2083.3930    -39.0630
          3     288.3473    -29.6161   2293.9477         288.3051    -29.6161   2303.9360
          (    2273.0382    607.8903      0.9520 ) (    2283.0482    607.7856      0.9520 )
   20     1    2451.8293     27.8601    283.6228        2461.8156     27.8601    283.5724
          2      40.9029   2073.3376     39.0630          40.9029   2083.3930     39.0630
          3     288.3473     29.6161   2293.9477         288.3051     29.6161   2303.9360
          (    2273.0382    607.8903      0.9520 ) (    2283.0482    607.7856      0.9520 )
   21     1    2001.5010    -36.6089    -94.2197        2011.4873    -36.6089    -94.2701
          2     -39.4651   2130.0448    254.6337         -39.4651   2140.1003    254.6337
          3    -101.8237    254.4426   2537.7029        -101.8659    254.4426   2547.6912
          (    2223.0829    693.6197      0.9200 ) (    2233.0929    693.6663      0.9198 )
   22     1    2001.5010     36.6089    -94.2197        2011.4873     36.6089    -94.2701
          2      39.4651   2130.0448   -254.6337          39.4651   2140.1003   -254.6337
          3    -101.8237   -254.4426   2537.7029        -101.8659   -254.4426   2547.6912
          (    2223.0829    693.6197      0.9200 ) (    2233.0929    693.6663      0.9198 )
   23     1    2001.5010    -36.6089    -94.2197        2011.4873    -36.6089    -94.2701
          2     -39.4651   2130.0448    254.6337         -39.4651   2140.1003    254.6337
          3    -101.8237    254.4426   2537.7029        -101.8659    254.4426   2547.6912
          (    2223.0829    693.6197      0.9200 ) (    2233.0929    693.6663      0.9198 )
   24     1    2482.9886    229.5634   -222.6685        2492.9749    229.5634   -222.7189
          2     236.3890   2235.8074   -127.4779         236.3890   2245.8628   -127.4779
          3    -225.7503   -126.6436   2198.9561        -225.7924   -126.6436   2208.9444
          (    2305.9174    669.2114      0.9344 ) (    2315.9274    669.2956      0.9341 )
```

The susceptibility's mean is -413.0. For a cell of 743.7 Å³ that is -0.922×10⁻⁶ by volume, so the sample's own field adds −(8π/3) × (-0.922) = 7.72 ppm. Atom 1's tensor without that term has the diagonal 555.37, 552.23, 553.24, whose mean is 553.62. With the term, and averaged over like atoms, Na1 has 561.34 ppm. Like atoms differ by at most 0.00 ppm before they are averaged.

| Site | σ₁₁ | σ₂₂ | σ₃₃ | Isotropic |
| --- | --- | --- | --- | --- |
| Na1 | 557.0 | 562.8 | 564.3 | 561.3 |
| Ga1 | 1353.0 | 1404.4 | 1474.5 | 1410.6 |
| Br1 | 1990.3 | 2018.1 | 2684.0 | 2230.8 |
| Br2 | 2028.1 | 2066.0 | 2691.2 | 2261.8 |
| Br3 | 2083.2 | 2105.2 | 2752.5 | 2313.6 |
| Br4 | 2073.3 | 2087.9 | 2681.1 | 2280.8 |

The coarser mesh makes the crystal repeat after at least 20.9 Å, with 18 k-points. On it r²SCAN-L's least direct gap is 4.05 eV. The ground state ran out of cycles before it met its tolerance, and is used because its last five changed the energy by at most 3 μeV per atom. VASP's susceptibility, in 10⁻⁶ cm³ per mole of cells, and its tensors, in ppm, are:

```
Approximate magnetic susceptibility, vGv (10^-6 cm^3/mole)
     1       -411.876875          0.000000          2.357934
     2          0.000000       -415.898877          0.000000
     3          2.872843          0.000000       -410.181696

CSA tensor (J. Mason, Solid State Nucl. Magn. Reson. 2, 285 (1993))
  for chemical shielding  (including the isotropic core contribution)
  BDIR labels direction of applied magnetic field (i.e. B0)
  For BDIR==1, B0 along x-axis, etc.
  Induced field listed along cartesian directions for each BDIR
 ------------------------------------------------------------------------------------------
                 EXCLUDING G=0 CONTRIBUTION              INCLUDING G=0 CONTRIBUTION
 ------------------------------------------------------------------------------------------
  ion  BDIR            X           Y           Z                X           Y           Z
          (   iso_shield        span        skew ) (   iso_shield        span        skew )
 ------------------------------------------------------------------------------------------
    1     1     555.3208      0.2445      0.2987         565.3333      0.2445      0.2511
          2      -0.1210    552.2152     -3.3912          -0.1210    562.2793     -3.3912
          3       1.6024     -3.3850    553.1893           1.5475     -3.3850    563.1726
          (     553.5751      7.3215     -0.5811 ) (     563.5951      7.2646     -0.5963 )
    2     1     555.3208      0.2445      0.2987         565.3333      0.2445      0.2511
          2      -0.1210    552.2152     -3.3912          -0.1210    562.2793     -3.3912
          3       1.6024     -3.3850    553.1893           1.5475     -3.3850    563.1726
          (     553.5751      7.3215     -0.5811 ) (     563.5951      7.2646     -0.5963 )
    3     1     555.3208     -0.2445      0.2987         565.3333     -0.2445      0.2511
          2       0.1210    552.2152      3.3912           0.1210    562.2793      3.3912
          3       1.6024      3.3850    553.1893           1.5475      3.3850    563.1726
          (     553.5751      7.3215     -0.5811 ) (     563.5951      7.2646     -0.5963 )
    4     1     555.3208     -0.2445      0.2987         565.3333     -0.2445      0.2511
          2       0.1210    552.2152      3.3912           0.1210    562.2793      3.3912
          3       1.6024      3.3850    553.1893           1.5475      3.3850    563.1726
          (     553.5751      7.3215     -0.5811 ) (     563.5951      7.2646     -0.5963 )
    5     1    1408.1865    -12.0023     42.0044        1418.1990    -12.0023     41.9568
          2      -8.6535   1362.7924     27.6972          -8.6535   1372.8565     27.6972
          3      34.9188     26.0772   1438.2263          34.8638     26.0772   1448.2095
          (    1403.0684    121.9994      0.1559 ) (    1413.0883    121.8887      0.1552 )
    6     1    1408.1865     12.0023     42.0044        1418.1990     12.0023     41.9568
          2       8.6535   1362.7924    -27.6972           8.6535   1372.8565    -27.6972
          3      34.9188    -26.0772   1438.2263          34.8638    -26.0772   1448.2095
          (    1403.0684    121.9994      0.1559 ) (    1413.0883    121.8887      0.1552 )
    7     1    1408.1865     12.0023     42.0044        1418.1990     12.0023     41.9568
          2       8.6535   1362.7924    -27.6972           8.6535   1372.8565    -27.6972
          3      34.9188    -26.0772   1438.2263          34.8638    -26.0772   1448.2095
          (    1403.0684    121.9994      0.1559 ) (    1413.0883    121.8887      0.1552 )
    8     1    1408.1865    -12.0023     42.0044        1418.1990    -12.0023     41.9568
          2      -8.6535   1362.7924     27.6972          -8.6535   1372.8565     27.6972
          3      34.9188     26.0772   1438.2263          34.8638     26.0772   1448.2095
          (    1403.0684    121.9994      0.1559 ) (    1413.0883    121.8887      0.1552 )
    9     1    2004.8776     36.6111    -92.8530        2014.8901     36.6111    -92.9006
          2      39.4529   2131.7955   -254.7684          39.4529   2141.8596   -254.7684
          3    -100.5625   -254.2360   2541.9087        -100.6174   -254.2360   2551.8919
          (    2226.1939    692.9647      0.9259 ) (    2236.2139    692.9895      0.9257 )
   10     1    2093.0307    182.5430      6.0801        2103.0432    182.5430      6.0324
          2     174.5423   2621.9525     73.7990         174.5423   2632.0165     73.7990
          3       5.3478     80.2708   2057.0475           5.2928     80.2708   2067.0307
          (    2257.3436    660.0296      0.8932 ) (    2267.3635    660.1238      0.8930 )
   11     1    2093.0307   -182.5430      6.0801        2103.0432   -182.5430      6.0324
          2    -174.5423   2621.9525    -73.7990        -174.5423   2632.0165    -73.7990
          3       5.3478    -80.2708   2057.0475           5.2928    -80.2708   2067.0307
          (    2257.3436    660.0296      0.8932 ) (    2267.3635    660.1238      0.8930 )
   12     1    2093.0307    182.5430      6.0801        2103.0432    182.5430      6.0324
          2     174.5423   2621.9525     73.7990         174.5423   2632.0165     73.7990
          3       5.3478     80.2708   2057.0475           5.2928     80.2708   2067.0307
          (    2257.3436    660.0296      0.8932 ) (    2267.3635    660.1238      0.8930 )
   13     1    2093.0307   -182.5430      6.0801        2103.0432   -182.5430      6.0324
          2    -174.5423   2621.9525    -73.7990        -174.5423   2632.0165    -73.7990
          3       5.3478    -80.2708   2057.0475           5.2928    -80.2708   2067.0307
          (    2257.3436    660.0296      0.8932 ) (    2267.3635    660.1238      0.8930 )
   14     1    2486.1602   -229.6661   -221.9550        2496.1727   -229.6661   -222.0026
          2    -236.3197   2237.0405    127.1515        -236.3197   2247.1046    127.1515
          3    -224.2582    126.7938   2204.2497        -224.3132    126.7938   2214.2329
          (    2309.1501    665.9024      0.9464 ) (    2319.1700    666.0083      0.9460 )
   15     1    2486.1602    229.6661   -221.9550        2496.1727    229.6661   -222.0026
          2     236.3197   2237.0405   -127.1515         236.3197   2247.1046   -127.1515
          3    -224.2582   -126.7938   2204.2497        -224.3132   -126.7938   2214.2329
          (    2309.1501    665.9024      0.9464 ) (    2319.1700    666.0083      0.9460 )
   16     1    2486.1602   -229.6661   -221.9550        2496.1727   -229.6661   -222.0026
          2    -236.3197   2237.0405    127.1515        -236.3197   2247.1046    127.1515
          3    -224.2582    126.7938   2204.2497        -224.3132    126.7938   2214.2329
          (    2309.1501    665.9024      0.9464 ) (    2319.1700    666.0083      0.9460 )
   17     1    2456.1736    -27.8274    285.0054        2466.1861    -27.8274    284.9578
          2     -40.8395   2075.0268    -39.5938         -40.8395   2085.0908    -39.5938
          3     289.6072    -30.2069   2298.4183         289.5523    -30.2069   2308.4016
          (    2276.5396    611.9165      0.9474 ) (    2286.5595    611.8129      0.9474 )
   18     1    2456.1736     27.8274    285.0054        2466.1861     27.8274    284.9578
          2      40.8395   2075.0268     39.5938          40.8395   2085.0908     39.5938
          3     289.6072     30.2069   2298.4183         289.5523     30.2069   2308.4016
          (    2276.5396    611.9165      0.9474 ) (    2286.5595    611.8129      0.9474 )
   19     1    2456.1736    -27.8274    285.0054        2466.1861    -27.8274    284.9578
          2     -40.8395   2075.0268    -39.5938         -40.8395   2085.0908    -39.5938
          3     289.6072    -30.2069   2298.4183         289.5523    -30.2069   2308.4016
          (    2276.5396    611.9165      0.9474 ) (    2286.5595    611.8129      0.9474 )
   20     1    2456.1736     27.8274    285.0054        2466.1861     27.8274    284.9578
          2      40.8395   2075.0268     39.5938          40.8395   2085.0908     39.5938
          3     289.6072     30.2069   2298.4183         289.5523     30.2069   2308.4016
          (    2276.5396    611.9165      0.9474 ) (    2286.5595    611.8129      0.9474 )
   21     1    2004.8776    -36.6111    -92.8530        2014.8901    -36.6111    -92.9006
          2     -39.4529   2131.7955    254.7684         -39.4529   2141.8596    254.7684
          3    -100.5625    254.2360   2541.9087        -100.6174    254.2360   2551.8919
          (    2226.1939    692.9647      0.9259 ) (    2236.2139    692.9895      0.9257 )
   22     1    2004.8776     36.6111    -92.8530        2014.8901     36.6111    -92.9006
          2      39.4529   2131.7955   -254.7684          39.4529   2141.8596   -254.7684
          3    -100.5625   -254.2360   2541.9087        -100.6174   -254.2360   2551.8919
          (    2226.1939    692.9647      0.9259 ) (    2236.2139    692.9895      0.9257 )
   23     1    2004.8776    -36.6111    -92.8530        2014.8901    -36.6111    -92.9006
          2     -39.4529   2131.7955    254.7684         -39.4529   2141.8596    254.7684
          3    -100.5625    254.2360   2541.9087        -100.6174    254.2360   2551.8919
          (    2226.1939    692.9647      0.9259 ) (    2236.2139    692.9895      0.9257 )
   24     1    2486.1602    229.6661   -221.9550        2496.1727    229.6661   -222.0026
          2     236.3197   2237.0405   -127.1515         236.3197   2247.1046   -127.1515
          3    -224.2582   -126.7938   2204.2497        -224.3132   -126.7938   2214.2329
          (    2309.1501    665.9024      0.9464 ) (    2319.1700    666.0083      0.9460 )
```

The susceptibility's mean is -412.7. For a cell of 743.7 Å³ that is -0.921×10⁻⁶ by volume, so the sample's own field adds −(8π/3) × (-0.921) = 7.72 ppm. Atom 1's tensor without that term has the diagonal 555.32, 552.22, 553.19, whose mean is 553.58. With the term, and averaged over like atoms, Na1 has 561.29 ppm. Like atoms differ by at most 0.00 ppm before they are averaged.

| Site | σ₁₁ | σ₂₂ | σ₃₃ | Isotropic |
| --- | --- | --- | --- | --- |
| Na1 | 556.9 | 562.7 | 564.2 | 561.3 |
| Ga1 | 1353.0 | 1404.5 | 1474.9 | 1410.8 |
| Br1 | 1994.3 | 2020.1 | 2687.3 | 2233.9 |
| Br2 | 2033.2 | 2068.6 | 2693.4 | 2265.1 |
| Br3 | 2088.9 | 2106.9 | 2754.9 | 2316.9 |
| Br4 | 2075.0 | 2091.0 | 2686.8 | 2284.3 |

| Site | Atoms | Isotropic shielding (ppm) | Span (ppm) | Skew |
| --- | --- | --- | --- | --- |
| Na1 | 4 | 561.3 ± <0.1 | 7.3 ± <0.1 | -0.58 |
| Ga1 | 4 | 1410.6 ± 0.2 | 121.5 ± 0.4 | +0.15 |
| Br1 | 4 | 2230.8 ± 3.1 | 693.7 ± 0.7 | +0.92 |
| Br2 | 4 | 2261.8 ± 3.3 | 663.1 ± 3.0 | +0.89 |
| Br3 | 4 | 2313.6 ± 3.2 | 669.3 ± 3.3 | +0.93 |
| Br4 | 4 | 2280.8 ± 3.5 | 607.8 ± 4.0 | +0.95 |

### LiBr, a competing phase

Within 0.02 Å its space group is Fm-3m, and its cell of 2 atoms has these vectors in Å, which fix x, y and z: a₁ = (0.0000, 2.7228, 2.7228); a₂ = (2.7228, 0.0000, 2.7228); a₃ = (2.7228, 2.7228, 0.0000). Each atom's number in VASP's tables for this cell (a supercell has its own), its site and its fractional coordinates are:

```
  1 Li1   0.50000 0.50000 0.50000
  2 Br1   0.00000 0.00000 0.00000
```

| Site | Atoms in the cell | Neighbours (within 1.2 times either atom's nearest, as they are or scaled by covalent radii, with no atom but hydrogen between; a cation among anions lists only those) |
| --- | --- | --- |
| Li1 | 1 | 6 Br at 2.72 Å |
| Br1 | 1 | 6 Li at 2.72 Å |

The main mesh makes the crystal repeat after at least 27.2 Å, with 500 k-points. On it r²SCAN-L's least direct gap is 6.09 eV. VASP's susceptibility, in 10⁻⁶ cm³ per mole of cells, and its tensors, in ppm, are:

```
Approximate magnetic susceptibility, vGv (10^-6 cm^3/mole)
     1        -26.861297         -0.000000         -0.000000
     2         -0.000000        -26.861297          0.000000
     3          0.000000         -0.000000        -26.861297

CSA tensor (J. Mason, Solid State Nucl. Magn. Reson. 2, 285 (1993))
  for chemical shielding  (including the isotropic core contribution)
  BDIR labels direction of applied magnetic field (i.e. B0)
  For BDIR==1, B0 along x-axis, etc.
  Induced field listed along cartesian directions for each BDIR
 ------------------------------------------------------------------------------------------
                 EXCLUDING G=0 CONTRIBUTION              INCLUDING G=0 CONTRIBUTION
 ------------------------------------------------------------------------------------------
  ion  BDIR            X           Y           Z                X           Y           Z
          (   iso_shield        span        skew ) (   iso_shield        span        skew )
 ------------------------------------------------------------------------------------------
    1     1      80.9512     -0.0000      0.0000          92.5566     -0.0000      0.0000
          2      -0.0000     80.9512     -0.0000           0.0000     92.5566     -0.0000
          3       0.0000     -0.0000     80.9512          -0.0000     -0.0000     92.5566
          (      80.9512      0.0000      0.0000 ) (      92.5566      0.0000      0.0000 )
    2     1    2675.1664      0.0000     -0.0000        2686.7718      0.0000     -0.0000
          2       0.0000   2675.1664      0.0000           0.0000   2686.7718      0.0000
          3      -0.0000      0.0000   2675.1664          -0.0000      0.0000   2686.7718
          (    2675.1664      0.0000      0.0000 ) (    2686.7718      0.0000      0.0000 )
```

The susceptibility's mean is -26.9. For a cell of 40.4 Å³ that is -1.105×10⁻⁶ by volume, so the sample's own field adds −(8π/3) × (-1.105) = 9.26 ppm. Atom 1's tensor without that term has the diagonal 80.95, 80.95, 80.95, whose mean is 80.95. With the term, and averaged over like atoms, Li1 has 90.21 ppm. Like atoms differ by at most 0.00 ppm before they are averaged.

| Site | σ₁₁ | σ₂₂ | σ₃₃ | Isotropic |
| --- | --- | --- | --- | --- |
| Li1 | 90.2 | 90.2 | 90.2 | 90.2 |
| Br1 | 2684.4 | 2684.4 | 2684.4 | 2684.4 |

The coarser mesh makes the crystal repeat after at least 21.8 Å, with 256 k-points. On it r²SCAN-L's least direct gap is 6.26 eV. VASP's susceptibility, in 10⁻⁶ cm³ per mole of cells, and its tensors, in ppm, are:

```
Approximate magnetic susceptibility, vGv (10^-6 cm^3/mole)
     1        -27.060477         -0.000000          0.000000
     2         -0.000000        -27.060477         -0.000000
     3         -0.000000         -0.000000        -27.060477

CSA tensor (J. Mason, Solid State Nucl. Magn. Reson. 2, 285 (1993))
  for chemical shielding  (including the isotropic core contribution)
  BDIR labels direction of applied magnetic field (i.e. B0)
  For BDIR==1, B0 along x-axis, etc.
  Induced field listed along cartesian directions for each BDIR
 ------------------------------------------------------------------------------------------
                 EXCLUDING G=0 CONTRIBUTION              INCLUDING G=0 CONTRIBUTION
 ------------------------------------------------------------------------------------------
  ion  BDIR            X           Y           Z                X           Y           Z
          (   iso_shield        span        skew ) (   iso_shield        span        skew )
 ------------------------------------------------------------------------------------------
    1     1      80.9494      0.0000      0.0000          92.6360      0.0000      0.0000
          2       0.0000     80.9494      0.0000           0.0000     92.6360      0.0000
          3       0.0000     -0.0000     80.9494           0.0000      0.0000     92.6360
          (      80.9494      0.0000      0.0000 ) (      92.6360      0.0000      0.0000 )
    2     1    2674.9249     -0.0000      0.0000        2686.6115     -0.0000      0.0000
          2       0.0000   2674.9249     -0.0000           0.0000   2686.6115     -0.0000
          3       0.0000     -0.0000   2674.9249           0.0000     -0.0000   2686.6115
          (    2674.9249      0.0000      0.0000 ) (    2686.6115      0.0000      0.0000 )
```

The susceptibility's mean is -27.1. For a cell of 40.4 Å³ that is -1.113×10⁻⁶ by volume, so the sample's own field adds −(8π/3) × (-1.113) = 9.32 ppm. Atom 1's tensor without that term has the diagonal 80.95, 80.95, 80.95, whose mean is 80.95. With the term, and averaged over like atoms, Li1 has 90.27 ppm. Like atoms differ by at most 0.00 ppm before they are averaged.

| Site | σ₁₁ | σ₂₂ | σ₃₃ | Isotropic |
| --- | --- | --- | --- | --- |
| Li1 | 90.3 | 90.3 | 90.3 | 90.3 |
| Br1 | 2684.2 | 2684.2 | 2684.2 | 2684.2 |

| Site | Atoms | Isotropic shielding (ppm) | Span (ppm) | Skew |
| --- | --- | --- | --- | --- |
| Li1 | 1 | 90.2 ± 0.1 | 0.0 ± <0.1 | none |
| Br1 | 1 | 2684.4 ± 0.2 | 0.0 ± <0.1 | none |

### NaBr, a competing phase

Within 0.02 Å its space group is Fm-3m, and its cell of 2 atoms has these vectors in Å, which fix x, y and z: a₁ = (0.0000, 2.9419, 2.9419); a₂ = (2.9419, 0.0000, 2.9419); a₃ = (2.9419, 2.9419, 0.0000). Each atom's number in VASP's tables for this cell (a supercell has its own), its site and its fractional coordinates are:

```
  1 Na1   0.50000 0.50000 0.50000
  2 Br1   0.00000 0.00000 0.00000
```

| Site | Atoms in the cell | Neighbours (within 1.2 times either atom's nearest, as they are or scaled by covalent radii, with no atom but hydrogen between; a cation among anions lists only those) |
| --- | --- | --- |
| Na1 | 1 | 6 Br at 2.94 Å |
| Br1 | 1 | 6 Na at 2.94 Å |

The main mesh makes the crystal repeat after at least 29.4 Å, with 500 k-points. On it r²SCAN-L's least direct gap is 5.19 eV. VASP's susceptibility, in 10⁻⁶ cm³ per mole of cells, and its tensors, in ppm, are:

```
Approximate magnetic susceptibility, vGv (10^-6 cm^3/mole)
     1        -29.932570         -0.000000         -0.000000
     2         -0.000000        -29.932570          0.000000
     3         -0.000000          0.000000        -29.932570

CSA tensor (J. Mason, Solid State Nucl. Magn. Reson. 2, 285 (1993))
  for chemical shielding  (including the isotropic core contribution)
  BDIR labels direction of applied magnetic field (i.e. B0)
  For BDIR==1, B0 along x-axis, etc.
  Induced field listed along cartesian directions for each BDIR
 ------------------------------------------------------------------------------------------
                 EXCLUDING G=0 CONTRIBUTION              INCLUDING G=0 CONTRIBUTION
 ------------------------------------------------------------------------------------------
  ion  BDIR            X           Y           Z                X           Y           Z
          (   iso_shield        span        skew ) (   iso_shield        span        skew )
 ------------------------------------------------------------------------------------------
    1     1     549.1673      0.0000      0.0000         559.1251      0.0000      0.0000
          2       0.0000    549.1673     -0.0000           0.0000    559.1251     -0.0000
          3       0.0000     -0.0000    549.1673           0.0000     -0.0000    559.1251
          (     549.1673      0.0000      0.0000 ) (     559.1251      0.0000      0.0000 )
    2     1    2777.4053      0.0000      0.0000        2787.3631      0.0000      0.0000
          2       0.0000   2777.4053     -0.0000           0.0000   2787.3631     -0.0000
          3      -0.0000     -0.0000   2777.4053          -0.0000     -0.0000   2787.3631
          (    2777.4053      0.0000      0.0000 ) (    2787.3631      0.0000      0.0000 )
```

The susceptibility's mean is -29.9. For a cell of 50.9 Å³ that is -0.976×10⁻⁶ by volume, so the sample's own field adds −(8π/3) × (-0.976) = 8.18 ppm. Atom 1's tensor without that term has the diagonal 549.17, 549.17, 549.17, whose mean is 549.17. With the term, and averaged over like atoms, Na1 has 557.34 ppm. Like atoms differ by at most 0.00 ppm before they are averaged.

| Site | σ₁₁ | σ₂₂ | σ₃₃ | Isotropic |
| --- | --- | --- | --- | --- |
| Na1 | 557.3 | 557.3 | 557.3 | 557.3 |
| Br1 | 2785.6 | 2785.6 | 2785.6 | 2785.6 |

The coarser mesh makes the crystal repeat after at least 23.5 Å, with 256 k-points. On it r²SCAN-L's least direct gap is 5.38 eV. VASP's susceptibility, in 10⁻⁶ cm³ per mole of cells, and its tensors, in ppm, are:

```
Approximate magnetic susceptibility, vGv (10^-6 cm^3/mole)
     1        -30.119222          0.000000          0.000000
     2          0.000000        -30.119222          0.000000
     3         -0.000000          0.000000        -30.119222

CSA tensor (J. Mason, Solid State Nucl. Magn. Reson. 2, 285 (1993))
  for chemical shielding  (including the isotropic core contribution)
  BDIR labels direction of applied magnetic field (i.e. B0)
  For BDIR==1, B0 along x-axis, etc.
  Induced field listed along cartesian directions for each BDIR
 ------------------------------------------------------------------------------------------
                 EXCLUDING G=0 CONTRIBUTION              INCLUDING G=0 CONTRIBUTION
 ------------------------------------------------------------------------------------------
  ion  BDIR            X           Y           Z                X           Y           Z
          (   iso_shield        span        skew ) (   iso_shield        span        skew )
 ------------------------------------------------------------------------------------------
    1     1     549.1776     -0.0000      0.0000         559.2201     -0.0000      0.0000
          2       0.0000    549.1776     -0.0000           0.0000    559.2201     -0.0000
          3      -0.0000      0.0000    549.1776          -0.0000      0.0000    559.2201
          (     549.1776      0.0000      0.0000 ) (     559.2201      0.0000      0.0000 )
    2     1    2778.1591     -0.0000      0.0000        2788.2015     -0.0000      0.0000
          2      -0.0000   2778.1591      0.0000          -0.0000   2788.2015      0.0000
          3      -0.0000     -0.0000   2778.1591          -0.0000     -0.0000   2788.2015
          (    2778.1591      0.0000      0.0000 ) (    2788.2015      0.0000      0.0000 )
```

The susceptibility's mean is -30.1. For a cell of 50.9 Å³ that is -0.982×10⁻⁶ by volume, so the sample's own field adds −(8π/3) × (-0.982) = 8.23 ppm. Atom 1's tensor without that term has the diagonal 549.18, 549.18, 549.18, whose mean is 549.18. With the term, and averaged over like atoms, Na1 has 557.41 ppm. Like atoms differ by at most 0.00 ppm before they are averaged.

| Site | σ₁₁ | σ₂₂ | σ₃₃ | Isotropic |
| --- | --- | --- | --- | --- |
| Na1 | 557.4 | 557.4 | 557.4 | 557.4 |
| Br1 | 2786.4 | 2786.4 | 2786.4 | 2786.4 |

| Site | Atoms | Isotropic shielding (ppm) | Span (ppm) | Skew |
| --- | --- | --- | --- | --- |
| Na1 | 1 | 557.3 ± 0.1 | 0.0 ± <0.1 | none |
| Br1 | 1 | 2785.6 ± 0.8 | 0.0 ± <0.1 | none |

### GaCu5, a competing phase

It has no shieldings, since it has next to no gap in r²SCAN.

### GaCu3, a competing phase

It has no shieldings, since it has next to no gap in r²SCAN.

### Shifts

Li's mean shielding in LiBr is 90.2 ppm, so Li1 has a shift of 90.2 − (88.6) = +1.6 ppm. The others follow in the same way.

| Element | Reference | Its mean shielding (ppm) |
| --- | --- | --- |
| Li | LiBr | 90.2 |
| Na | NaGaBr4 | 561.3 |
| Ga | NaGaBr4 | 1410.6 |
| Br | NaGaBr4 | 2271.7 |

| Phase | Site | Reference | Shift (ppm) |
| --- | --- | --- | --- |
| S4 | Li1 | LiBr | +1.6 ± 0.4 |
| S4 | Li2 | LiBr | +2.0 ± 0.3 |
| S4 | Li3 | LiBr | +2.1 ± 0.5 |
| S4 | Li4 | LiBr | +1.6 ± 0.3 |
| S4 | Li5 | LiBr | +2.1 ± 0.2 |
| S4 | Li6 | LiBr | +2.3 ± 0.6 |
| S4 | Li7 | LiBr | +1.5 ± 0.2 |
| S4 | Na1 | NaGaBr4 | -2.2 ± 0.8 |
| S4 | Na2 | NaGaBr4 | +13.5 ± 0.7 |
| S4 | Na3 | NaGaBr4 | +5.4 ± 2.6 |
| S4 | Na4 | NaGaBr4 | -1.7 ± 2.0 |
| S4 | Na5 | NaGaBr4 | +6.0 ± 2.6 |
| S4 | Na6 | NaGaBr4 | -0.9 ± 0.9 |
| S4 | Na7 | NaGaBr4 | +6.7 ± 1.0 |
| S4 | Na8 | NaGaBr4 | +0.7 ± 3.2 |
| NaBr | Na1 | NaGaBr4 | +4.0 ± 0.1 |
| S4 | Ga1 | NaGaBr4 | -281.5 ± 9.0 |
| S4 | Ga2 | NaGaBr4 | -720.6 ± 20.2 |
| S4 | Ga3 | NaGaBr4 | -386.5 ± 6.1 |
| S4 | Ga4 | NaGaBr4 | -394.7 ± 2.8 |
| S4 | Ga5 | NaGaBr4 | -322.5 ± 6.9 |
| S4 | Ga6 | NaGaBr4 | -622.9 ± 3.2 |
| S4 | Ga7 | NaGaBr4 | -200.4 ± 2.1 |
| S4 | Br1 | NaGaBr4 | -476.4 ± 75.3 |
| S4 | Br2 | NaGaBr4 | +213.5 ± 151.3 |
| S4 | Br3 | NaGaBr4 | -252.1 ± 107.7 |
| S4 | Br4 | NaGaBr4 | -81.5 ± 331.5 |
| S4 | Br5 | NaGaBr4 | -415.8 ± 111.4 |
| S4 | Br6 | NaGaBr4 | +56.1 ± 2.6 |
| S4 | Br7 | NaGaBr4 | -150.3 ± 192.3 |
| S4 | Br8 | NaGaBr4 | +100.0 ± 230.1 |
| S4 | Br9 | NaGaBr4 | -510.3 ± 1.5 |
| S4 | Br10 | NaGaBr4 | -284.0 ± 63.7 |
| S4 | Br11 | NaGaBr4 | -129.8 ± 110.4 |
| S4 | Br12 | NaGaBr4 | -424.7 ± 12.9 |
| S4 | Br13 | NaGaBr4 | -255.5 ± 107.3 |
| S4 | Br14 | NaGaBr4 | -384.5 ± 44.1 |
| S4 | Br15 | NaGaBr4 | +197.5 ± 128.3 |
| S4 | Br16 | NaGaBr4 | -367.8 ± 313.5 |
| S4 | Br17 | NaGaBr4 | -11.0 ± 125.8 |
| S4 | Br18 | NaGaBr4 | +66.8 ± 105.4 |
| S4 | Br19 | NaGaBr4 | -154.0 ± 60.6 |
| S4 | Br20 | NaGaBr4 | -271.4 ± 136.2 |
| S4 | Br21 | NaGaBr4 | -202.7 ± 199.4 |
| S4 | Br22 | NaGaBr4 | -63.6 ± 127.1 |
| S4 | Br23 | NaGaBr4 | -363.6 ± 53.7 |
| S4 | Br24 | NaGaBr4 | -291.0 ± 81.6 |
| S4 | Br25 | NaGaBr4 | -441.7 ± 40.1 |
| S4 | Br26 | NaGaBr4 | -77.9 ± 182.6 |
| S4 | Br27 | NaGaBr4 | -363.2 ± 469.0 |
| S4 | Br28 | NaGaBr4 | +81.8 ± 117.8 |
| S4 | Br29 | NaGaBr4 | +26.9 ± 212.4 |
| S4 | Br30 | NaGaBr4 | -227.6 ± 215.3 |
| NaGaBr4 | Br1 | NaGaBr4 | +40.9 ± 0.2 |
| NaGaBr4 | Br2 | NaGaBr4 | +10.0 ± <0.1 |
| NaGaBr4 | Br3 | NaGaBr4 | -41.9 ± 0.1 |
| NaGaBr4 | Br4 | NaGaBr4 | -9.0 ± 0.2 |
| LiBr | Br1 | NaGaBr4 | -412.7 ± 3.5 |
| NaBr | Br1 | NaGaBr4 | -513.8 ± 2.5 |

### Pictures

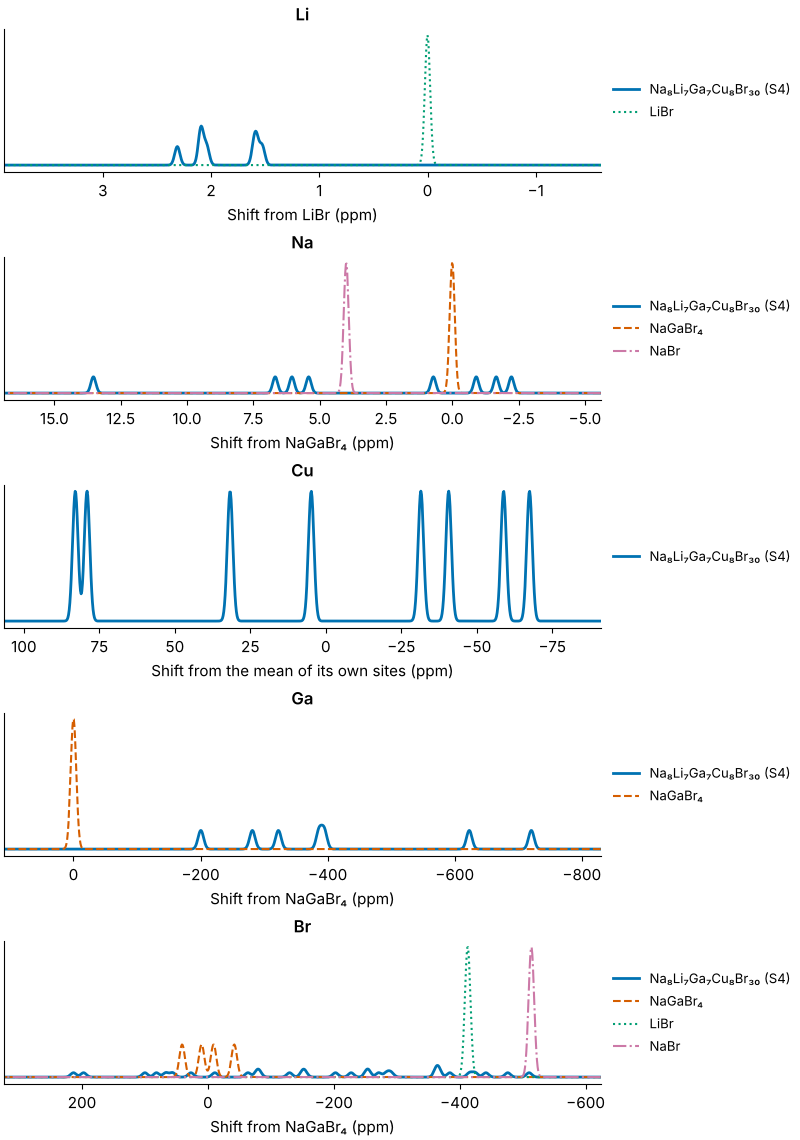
The isotropic NMR lines of Na8Li7Ga7Cu8Br30 (S4) and of its competing phases, as fast spinning would leave them, in r²SCAN-L. Areas follow the numbers of atoms. The widths are only for drawing, and quadrupolar shifts and broadening are left out.

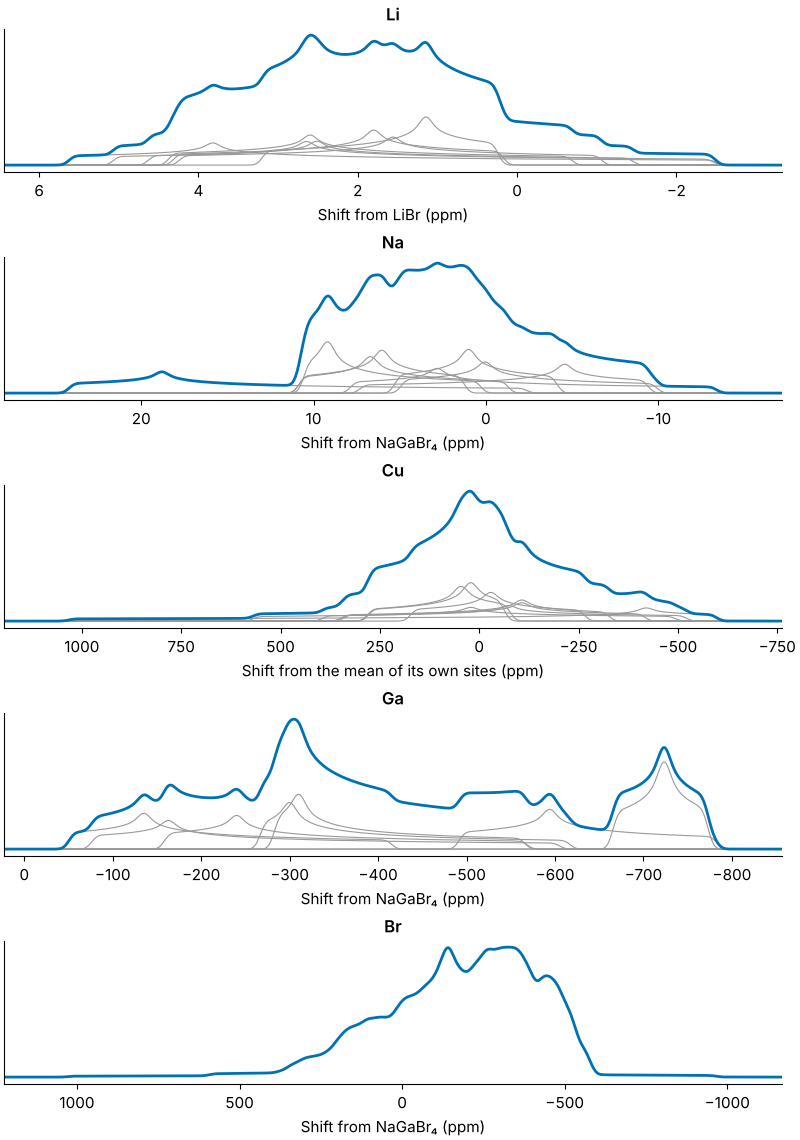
The lines of a powder of Na8Li7Ga7Cu8Br30 (S4) at rest, from the shieldings' anisotropy alone. Thick lines are the sums, and thin ones single sites. Quadrupolar and dipolar broadening are left out.

### Wall times

Each is the whole time from the start to the converged result. Like runs can differ several times over from one machine to another.

```
VASP, r²SCAN-L, NMR shieldings, Na8Li7Ga7Cu8Br30 (S4), 60 atoms, 600 eV, 2 k-points: 141.8 min on 16 virtual CPU cores (AMD EPYC)
VASP, r²SCAN-L, NMR shieldings, Na8Li7Ga7Cu8Br30 (S4), 60 atoms, 600 eV, 1 k-points: 196.8 min on 16 virtual CPU cores (AMD EPYC)
VASP, r²SCAN-L, NMR shieldings, NaGaBr4, 24 atoms, 600 eV, 32 k-points: 60.7 min on 16 virtual CPU cores (AMD EPYC)
VASP, r²SCAN-L, NMR shieldings, NaGaBr4, 24 atoms, 600 eV, 18 k-points: 45.2 min on 16 virtual CPU cores (AMD EPYC)
VASP, r²SCAN-L, NMR shieldings, LiBr, 2 atoms, 600 eV, 500 k-points: 0.52 min on 16 virtual CPU cores (AMD EPYC)
VASP, r²SCAN-L, NMR shieldings, LiBr, 2 atoms, 600 eV, 256 k-points: 0.57 min on 16 virtual CPU cores (AMD EPYC)
VASP, r²SCAN-L, NMR shieldings, NaBr, 2 atoms, 600 eV, 500 k-points: 1.9 min on 16 virtual CPU cores (Intel(R) Xeon(R) Processor)
VASP, r²SCAN-L, NMR shieldings, NaBr, 2 atoms, 600 eV, 256 k-points: 0.48 min on 16 virtual CPU cores (AMD EPYC)
```

## Field gradients at the nuclei of Na8Li7Ga7Cu8Br30, polymorph S4

A nucleus with a spin above 1/2 isn't spherical, so its energy depends on its direction in the gradient of the electric field at its site. That gradient is a traceless tensor, zero at a cubic site, and comes mostly from the atom's own p and d electrons close to the nucleus. It is therefore a sensitive mark of how a site is bonded. Its principal values are ordered so that |Vxx| ≤ |Vyy| ≤ |Vzz|, and it is described by Vzz and the asymmetry η = |Vxx − Vyy|/|Vzz|. The sign of Vzz means little where η is near 1.

VASP finds the tensor from the all-electron density that the PAW method rebuilds inside each atom. The structures are held as they were relaxed in r²SCAN+rVV10, and the dispersion term, which hardly touches the density, is left out here. Each run is made in r²SCAN and again in LAK, a meta-GGA of another design, and the difference is the error bar. Each functional has its own zero of total energy, so the two energies can't be compared. The bar shows how far a value hangs on the functional, and leaves out the error of the structure, vibrations and spin–orbit coupling. Like atoms' values are averaged. A gradient under 0.005×10²¹ V/m² is within the numerical noise, and gets no η or coupling.

The coupling C_Q = eQVzz/h sets the levels of H = h C_Q [3Iz² − I(I + 1) + η(Ix² − Iy²)]/(4I(2I − 1)), whose transitions in no magnetic field are the lines of quadrupole resonance. Nuclear constants, which are inputs: ⁷Li, spin 3/2, Q = -40 mb; ²³Na, spin 3/2, Q = 104 mb; ⁶³Cu, spin 3/2, Q = -220 mb; ⁶⁹Ga, spin 3/2, Q = 171 mb; ⁷⁹Br, spin 3/2, Q = 308.7 mb.

Polymorph S4 has the space group P1 and 60 atoms in its cell. Taken as metals: GaCu5, GaCu3.

For reference, NaGaBr4, LiBr, NaBr, GaCu5 and GaCu3 are relaxed in the same way and put through the same calculation. They made up the lowest mixture of competing phases at 0 K in the learned potential of the structure search. DFT may favour another mixture, so a sample that split could hold other phases, with other spectra.

### Na8Li7Ga7Cu8Br30, polymorph S4

Within 0.02 Å its space group is P1, and its cell of 60 atoms has these vectors in Å, which fix x, y and z: a₁ = (10.6054, 0.0000, 0.0000); a₂ = (-4.3575, 11.6603, 0.0000); a₃ = (-1.3501, -5.7354, 11.7430). Each atom's number in VASP's tables for this cell (a supercell has its own), its site and its fractional coordinates are:

```
  1 Li1   0.80770 0.15405 0.30577
  2 Li2   0.86346 0.64511 0.17625
  3 Li3   0.62991 0.30239 0.15232
  4 Li4   0.42276 0.93643 0.11681
  5 Li5   0.18242 0.55865 0.08914
  6 Li6   0.47899 0.22313 0.39069
  7 Li7   0.03997 0.49634 0.33928
  8 Na1   0.45995 0.46519 0.97289
  9 Na2   0.34765 0.41083 0.26252
 10 Na3   0.79425 0.36004 0.87960
 11 Na4   0.56415 0.01663 0.83582
 12 Na5   0.10790 0.03941 0.20097
 13 Na6   0.21143 0.35528 0.53502
 14 Na7   0.94955 0.20920 0.04558
 15 Na8   0.28557 0.87658 0.36314
 16 Cu1   0.60533 0.84033 0.27219
 17 Cu2   0.45735 0.77367 0.51508
 18 Cu3   0.67466 0.62450 0.60246
 19 Cu4   0.50372 0.74732 0.85236
 20 Cu5   0.00963 0.23005 0.71542
 21 Cu6   0.88833 0.67304 0.73288
 22 Cu7   0.36677 0.15987 0.62429
 23 Cu8   0.18117 0.79838 0.61762
 24 Ga1   0.71185 0.85569 0.99715
 25 Ga2   0.24427 0.10487 0.92120
 26 Ga3   0.90952 0.48629 0.59904
 27 Ga4   0.75506 0.65665 0.44796
 28 Ga5   0.05579 0.69357 0.88414
 29 Ga6   0.97726 0.00641 0.55942
 30 Ga7   0.66338 0.54884 0.74746
 31 Br1   0.06838 0.27634 0.28934
 32 Br2   0.82274 0.91007 0.21203
 33 Br3   0.62418 0.53254 0.22730
 34 Br4   0.16084 0.58691 0.56568
 35 Br5   0.92856 0.25526 0.55072
 36 Br6   0.67700 0.85189 0.45412
 37 Br7   0.32984 0.83447 0.89060
 38 Br8   0.08049 0.48675 0.86487
 39 Br9   0.84161 0.13561 0.80102
 40 Br10  0.38163 0.16386 0.17470
 41 Br11  0.13175 0.79245 0.11689
 42 Br12  0.93033 0.45282 0.12505
 43 Br13  0.46390 0.43594 0.47435
 44 Br14  0.23609 0.10625 0.43374
 45 Br15  0.99200 0.74552 0.38975
 46 Br16  0.57688 0.78404 0.68637
 47 Br17  0.41890 0.51796 0.77080
 48 Br18  0.23157 0.21659 0.75394
 49 Br19  0.68530 0.09341 0.09043
 50 Br20  0.43315 0.70375 0.09618
 51 Br21  0.22216 0.34724 0.04121
 52 Br22  0.78371 0.37814 0.37305
 53 Br23  0.54836 0.03629 0.33771
 54 Br24  0.29070 0.63716 0.33360
 55 Br25  0.01226 0.85710 0.69859
 56 Br26  0.60886 0.30938 0.66358
 57 Br27  0.38352 0.95955 0.61384
 58 Br28  0.95573 0.96360 0.97766
 59 Br29  0.74585 0.59006 0.96218
 60 Br30  0.53965 0.25063 0.94157
```

(This table is printed above, under “NMR shieldings of Na8Li7Ga7Cu8Br30, polymorph S4”.)

The main run is in r²SCAN, on a 3×2×2 mesh of k-points. Its settings, its last cycles and its gradients are:

```
ENCUT = 600
LASPH = True
EDIFF = 1.8e-05
ISMEAR = 0
SIGMA = 0.03
METAGGA = R2SCAN
LEFG = True

       N       E                     dE             d eps       ncg     rms          rms(c)
DAV:   6    -0.687487309483E+03   -0.29208E-04   -0.12356E-04  4152   0.874E-02    0.142E-01
DAV:   7    -0.687487379945E+03   -0.70462E-04   -0.45713E-05  3704   0.139E-02    0.154E-02
DAV:   8    -0.687487378833E+03    0.11122E-05   -0.48345E-06  2856   0.889E-03
   1 F= -.68748738E+03 E0= -.68748738E+03  d E =-.149161E-69

Electric field gradients (V/A^2)
---------------------------------------------------------------------
 ion       V_xx      V_yy      V_zz      V_xy      V_xz      V_yz
---------------------------------------------------------------------
   1      -0.112    -0.028     0.140    -0.186     0.098    -0.071
   2       0.199     0.280    -0.479     0.175    -0.108     0.039
   3       0.446    -0.099    -0.347     0.284    -0.038    -0.007
   4       0.700     0.065    -0.765     0.180    -0.206    -0.084
   5      -0.261    -0.117     0.378    -0.497    -0.066     0.020
   6       0.202    -0.390     0.188     0.680     0.413    -0.314
   7       0.050     0.003    -0.053    -0.360    -0.227     0.162
   8      -1.745    -2.984     4.728    -1.379     3.089     0.252
   9       3.122     3.595    -6.717     1.635    -3.497     3.452
  10      -2.531    -0.404     2.935     1.977     1.682    -2.295
  11       1.575    -1.464    -0.111     2.740     3.531    -3.268
  12       0.160     1.793    -1.953    -0.149    -1.626    -0.495
  13      -5.752     2.462     3.291    -4.415     0.945    -1.024
  14       0.490    -2.046     1.555    -1.649     1.508    -0.372
  15       1.525    -4.678     3.153     1.942     0.950    -0.863
  16       9.206    25.144   -34.350    -6.810   -20.072     0.138
  17       3.692    29.835   -33.527   -10.355   -21.728     2.499
  18       3.481     7.501   -10.982     5.121    -2.563   -15.659
  19       4.055    -1.098    -2.957     4.563    -2.375    -5.692
  20     -37.911    18.325    19.586   -19.266   -11.789    64.434
  21     -12.580    -7.725    20.305    -4.013   -14.843    -5.092
  22      -7.963    13.329    -5.366    -5.378     1.910     3.083
  23     -26.263   -30.185    56.448    -4.886    36.398   -18.772
  24     -27.456    46.084   -18.627   -54.277   -60.491   -14.344
  25       3.537    -9.589     6.052    -6.375    -0.762    -2.675
  26     -10.909    25.307   -14.398    11.008    43.083   -29.349
  27      26.916    13.156   -40.072   -20.727    19.472    49.577
  28      -1.134     4.843    -3.708    43.255   -50.314    19.812
  29       6.780    -2.869    -3.911     3.953    -2.936   -38.931
  30      -3.981   -43.215    47.196   -52.718    14.732    35.799
  31       0.403    20.283   -20.686     1.420    -3.626     1.904
  32     -16.519   -83.854   100.373    23.520    21.481   -54.145
  33     -76.754   -66.901   143.655    35.526    33.747     4.787
  34      10.870   113.977  -124.846    10.871   -21.624    36.812
  35     -88.930    72.738    16.192  -143.677    43.522   -47.439
  36      54.661   -36.470   -18.190    -4.538    34.878   -70.849
  37     161.044   -43.642  -117.402    42.504   -39.131     2.888
  38     -71.199   134.210   -63.011  -111.303   -23.308    65.412
  39      25.371    -1.042   -24.329   109.062  -110.410   -81.779
  40     -17.931     6.254    11.677    17.831     4.844    -3.101
  41    -104.971   -58.458   163.429    13.931     2.211   -22.967
  42      -7.087    12.169    -5.082    -5.958    -2.063   -11.629
  43     -12.273     4.900     7.373    53.108    79.725    82.390
  44     -27.035   -62.395    89.431   -10.838    42.124   -30.994
  45      79.777   -29.595   -50.182    84.441   -46.896   -35.274
  46     -17.454  -104.444   121.898  -114.696   -41.144   -83.337
  47     157.937   -28.345  -129.592    44.572   -32.419    76.804
  48     172.770  -135.548   -37.222   -37.648   -22.756   -36.953
  49     -29.606    37.366    -7.761   -39.637   -33.715    15.354
  50     -40.096   -18.756    58.852    25.635    71.595    68.315
  51       2.276    54.613   -56.889   -36.942   -36.318    48.038
  52     -76.602   -48.142   124.745    15.956    45.999     0.580
  53      28.009    26.811   -54.820   -33.181   -40.937    46.969
  54     -60.486   -33.757    94.243    -0.885    99.283    59.247
  55      31.780   108.680  -140.459    15.330   -58.014   -50.688
  56     -45.123   144.614   -99.491    31.929    18.085   136.396
  57     -29.306   135.421  -106.115    -6.718   -38.343    24.726
  58     114.686    12.778  -127.463   136.632   -24.101     1.063
  59     -84.014   -74.813   158.827   -31.257    33.182   -74.514
  60      36.309    -5.155   -31.154    30.770   -13.264    12.679
```

For an error bar it is repeated in LAK, on a 3×2×2 mesh of k-points. Its settings, its last cycles and its gradients are:

```
ENCUT = 600
LASPH = True
EDIFF = 1.2e-05
ISMEAR = 0
SIGMA = 0.03
METAGGA = LAK
LEFG = True

       N       E                     dE             d eps       ncg     rms          rms(c)
DAV:  17     0.608884949738E+03    0.80193E-04   -0.16038E-06  2880   0.549E-03    0.181E-03
DAV:  18     0.608884970740E+03    0.21002E-04   -0.11547E-06  2816   0.348E-03    0.204E-03
DAV:  19     0.608884975169E+03    0.44291E-05   -0.79457E-07  2688   0.291E-03
   1 F= 0.60888498E+03 E0= 0.60888498E+03  d E =-.686225E-13

Electric field gradients (V/A^2)
---------------------------------------------------------------------
 ion       V_xx      V_yy      V_zz      V_xy      V_xz      V_yz
---------------------------------------------------------------------
   1      -0.130    -0.008     0.139    -0.169     0.095    -0.054
   2       0.207     0.302    -0.509     0.228    -0.148     0.026
   3       0.473    -0.055    -0.418     0.302    -0.068     0.011
   4       0.706     0.076    -0.783     0.178    -0.211    -0.081
   5      -0.309    -0.104     0.413    -0.534    -0.039     0.003
   6       0.214    -0.443     0.230     0.826     0.424    -0.384
   7       0.001     0.019    -0.019    -0.378    -0.232     0.155
   8      -1.729    -2.692     4.421    -1.268     2.864     0.162
   9       3.272     3.595    -6.866     1.642    -3.508     3.480
  10      -2.417    -0.368     2.785     1.846     1.644    -2.320
  11       1.356    -1.239    -0.117     2.674     3.514    -3.173
  12       0.306     1.707    -2.013    -0.165    -1.502    -0.371
  13      -5.447     2.377     3.070    -4.396     0.950    -0.993
  14       0.422    -1.904     1.481    -1.582     1.459    -0.360
  15       1.363    -4.468     3.105     1.850     0.870    -0.955
  16      11.046    28.589   -39.636    -7.800   -23.010     1.289
  17       4.669    33.411   -38.080   -10.841   -24.750     3.372
  18       6.322     8.032   -14.354     5.240    -2.550   -11.977
  19       2.972     0.421    -3.394     4.538    -4.798    -7.178
  20     -41.090    20.401    20.689   -20.106   -12.749    69.395
  21     -14.307    -8.742    23.049    -5.587   -16.319    -5.389
  22      -9.701    14.786    -5.085    -6.126     3.112     3.008
  23     -29.613   -34.071    63.684    -5.669    40.866   -20.795
  24     -28.835    47.705   -18.870   -56.595   -62.576   -14.578
  25       3.037    -8.795     5.758    -6.169    -0.799    -2.487
  26     -10.992    25.780   -14.788    12.300    44.111   -30.386
  27      27.828    13.765   -41.593   -21.866    20.069    51.551
  28      -1.219     5.587    -4.368    44.710   -51.551    20.220
  29       6.928    -2.715    -4.213     4.671    -1.467   -38.626
  30      -4.042   -45.548    49.589   -55.559    15.590    38.099
  31      -1.134    19.320   -18.187     1.446    -3.493     1.272
  32     -19.515   -79.606    99.121    18.691    23.953   -49.828
  33     -72.669   -63.706   136.375    35.290    31.649     3.845
  34      11.343   106.489  -117.833     9.447   -17.615    33.355
  35     -79.707    67.191    12.516  -131.287    39.122   -41.810
  36      47.700   -33.324   -14.376    -9.697    31.872   -63.285
  37     146.258   -38.853  -107.404    41.957   -38.499     4.191
  38     -63.284   127.759   -64.476  -102.464   -23.375    58.868
  39      23.896    -2.415   -21.481    98.269   -99.989   -77.158
  40     -14.373     9.805     4.569    18.752     2.339     1.166
  41    -101.023   -54.785   155.808    12.618     2.851   -22.412
  42      -9.535    13.521    -3.986    -5.976    -2.580   -11.440
  43      -8.351     3.325     5.026    45.392    71.733    73.700
  44     -25.475   -57.552    83.027   -14.252    39.106   -24.692
  45      77.466   -25.665   -51.802    84.067   -44.471   -38.526
  46     -15.875   -98.068   113.944  -103.687   -35.742   -73.922
  47     159.292   -36.366  -122.927    41.952   -29.481    69.054
  48     167.900  -129.937   -37.963   -35.581   -21.430   -33.207
  49     -27.786    33.639    -5.853   -33.134   -31.226    10.350
  50     -36.686   -17.091    53.777    19.774    67.886    66.990
  51       4.477    49.999   -54.476   -29.055   -30.469    41.846
  52     -72.488   -46.396   118.885    19.966    44.148    -1.403
  53      24.411    22.056   -46.467   -24.513   -37.223    43.823
  54     -55.693   -27.909    83.602    -5.805    93.610    54.958
  55      37.008   100.567  -137.575    13.813   -59.538   -48.919
  56     -46.502   137.586   -91.084    22.451    17.111   131.209
  57     -29.000   122.040   -93.041    -0.040   -33.408    20.042
  58     109.452    12.549  -122.002   129.236   -17.262    -0.020
  59     -79.208   -74.101   153.310   -29.030    31.594   -69.903
  60      31.421    -2.798   -28.624    25.252   -15.922    13.195
```

At Br26, atom 56 of the table, the tensor's principal values are -50.23, -160.58 and 210.81 V/Å². As 1 V/Å² is 10²⁰ V/m², Vzz = 21.081×10²¹ V/m², and η = |-5.023 − (-16.058)|/21.081 = 0.52. Its coupling is C_Q = eQVzz/h = 0.02418 × (308.7) × (21.081) = 157.354 MHz.

| Site | Atoms | Vzz (10²¹ V/m²) | η |
| --- | --- | --- | --- |
| Li1 | 1 | -0.026 ± 0.001 | 0.89 ± 0.10 |
| Li2 | 1 | -0.050 ± 0.004 | 0.68 ± 0.13 |
| Li3 | 1 | +0.057 ± 0.004 | 0.23 ± 0.17 |
| Li4 | 1 | -0.080 ± 0.002 | 0.95 ± 0.03 |
| Li5 | 1 | -0.069 ± 0.006 | 0.19 ± 0.07 |
| Li6 | 1 | -0.103 ± 0.018 | 0.40 ± 0.06 |
| Li7 | 1 | +0.052 ± 0.001 | 0.31 ± 0.14 |
| Na1 | 1 | +0.597 ± 0.041 | 0.46 ± 0.01 |
| Na2 | 1 | -0.898 ± 0.013 | 0.12 ± <0.01 |
| Na3 | 1 | -0.465 ± 0.018 | 0.79 ± 0.03 |
| Na4 | 1 | -0.650 ± 0.016 | 0.34 ± 0.01 |
| Na5 | 1 | -0.289 ± 0.010 | 0.29 ± 0.04 |
| Na6 | 1 | -0.769 ± 0.025 | 0.37 ± 0.02 |
| Na7 | 1 | +0.296 ± 0.013 | 0.95 ± 0.02 |
| Na8 | 1 | -0.538 ± 0.021 | 0.34 ± 0.01 |
| Cu1 | 1 | -4.227 ± 0.629 | 0.36 ± 0.01 |
| Cu2 | 1 | -4.358 ± 0.585 | 0.61 ± 0.03 |
| Cu3 | 1 | -1.993 ± 0.037 | 0.87 ± 0.17 |
| Cu4 | 1 | +0.896 ± 0.221 | 0.77 ± 0.15 |
| Cu5 | 1 | +8.724 ± 0.670 | 0.13 ± 0.01 |
| Cu6 | 1 | +2.634 ± 0.309 | 0.57 ± 0.05 |
| Cu7 | 1 | +1.494 ± 0.153 | 0.42 ± 0.16 |
| Cu8 | 1 | +7.376 ± 0.922 | 0.10 ± <0.01 |
| Ga1 | 1 | -10.096 ± 0.368 | 0.55 ± <0.01 |
| Ga2 | 1 | -1.259 ± 0.077 | 0.05 ± <0.01 |
| Ga3 | 1 | -6.511 ± 0.207 | 0.37 ± 0.02 |
| Ga4 | 1 | -7.696 ± 0.301 | 0.23 ± 0.01 |
| Ga5 | 1 | -7.740 ± 0.218 | 0.46 ± <0.01 |
| Ga6 | 1 | -4.233 ± 0.014 | 0.72 ± 0.02 |
| Ga7 | 1 | -9.029 ± 0.501 | 0.33 ± <0.01 |
| Br1 | 1 | -2.140 ± 0.195 | 0.91 ± 0.04 |
| Br2 | 1 | +11.674 ± 0.207 | 0.84 ± 0.10 |
| Br3 | 1 | +14.918 ± 0.772 | 0.47 ± 0.02 |
| Br4 | 1 | -13.405 ± 0.877 | 0.79 ± 0.01 |
| Br5 | 1 | +18.088 ± 1.614 | 0.92 ± 0.01 |
| Br6 | 1 | -10.133 ± 1.210 | 0.59 ± 0.10 |
| Br7 | 1 | +17.443 ± 1.405 | 0.42 ± 0.01 |
| Br8 | 1 | +20.112 ± 1.294 | 0.20 ± 0.05 |
| Br9 | 1 | +20.418 ± 1.777 | 0.11 ± 0.02 |
| Br10 | 1 | -2.821 ± 0.354 | 0.12 ± 0.53 |
| Br11 | 1 | +16.578 ± 0.761 | 0.32 ± 0.01 |
| Br12 | 1 | +1.879 ± 0.101 | 0.50 ± 0.01 |
| Br13 | 1 | +14.524 ± 1.656 | 0.22 ± 0.04 |
| Br14 | 1 | +10.934 ± 0.877 | 0.26 ± 0.01 |
| Br15 | 1 | +14.315 ± 0.142 | 0.13 ± 0.04 |
| Br16 | 1 | -20.921 ± 1.897 | 0.43 ± 0.02 |
| Br17 | 1 | -17.836 ± 0.961 | 0.89 ± 0.09 |
| Br18 | 1 | +17.886 ± 0.531 | 0.72 ± 0.04 |
| Br19 | 1 | +6.710 ± 1.044 | 0.81 ± 0.15 |
| Br20 | 1 | +13.141 ± 0.780 | 0.22 ± 0.06 |
| Br21 | 1 | +9.678 ± 1.364 | 0.68 ± 0.11 |
| Br22 | 1 | +13.484 ± 0.621 | 0.37 ± 0.05 |
| Br23 | 1 | +8.772 ± 1.288 | 0.87 ± 0.10 |
| Br24 | 1 | +15.755 ± 1.403 | 0.51 ± 0.09 |
| Br25 | 1 | -16.535 ± 0.240 | 0.53 ± 0.07 |
| Br26 | 1 | +21.081 ± 1.045 | 0.52 ± 0.01 |
| Br27 | 1 | +13.861 ± 1.465 | 0.78 ± 0.03 |
| Br28 | 1 | +21.065 ± 1.100 | 0.26 ± 0.01 |
| Br29 | 1 | +18.669 ± 0.790 | 0.22 ± <0.01 |
| Br30 | 1 | +5.309 ± 0.737 | 0.68 ± 0.20 |

| Site | Nucleus | C_Q (MHz) | Lines with no applied or hyperfine field (MHz) |
| --- | --- | --- | --- |
| Li1 | ⁷Li | +0.025 ± 0.001 | 0.014 |
| Li2 | ⁷Li | +0.049 ± 0.004 | 0.026 |
| Li3 | ⁷Li | -0.055 ± 0.004 | 0.028 |
| Li4 | ⁷Li | +0.077 ± 0.002 | 0.044 |
| Li5 | ⁷Li | +0.067 ± 0.006 | 0.034 |
| Li6 | ⁷Li | +0.100 ± 0.018 | 0.051 |
| Li7 | ⁷Li | -0.050 ± <0.001 | 0.026 |
| Na1 | ²³Na | +1.50 ± 0.10 | 0.78 |
| Na2 | ²³Na | -2.26 ± 0.03 | 1.13 |
| Na3 | ²³Na | -1.17 ± 0.05 | 0.64 |
| Na4 | ²³Na | -1.64 ± 0.04 | 0.83 |
| Na5 | ²³Na | -0.727 ± 0.026 | 0.368 |
| Na6 | ²³Na | -1.93 ± 0.06 | 0.99 |
| Na7 | ²³Na | +0.745 ± 0.032 | 0.425 |
| Na8 | ²³Na | -1.35 ± 0.05 | 0.69 |
| Cu1 | ⁶³Cu | +22.49 ± 3.34 | 11.48 |
| Cu2 | ⁶³Cu | +23.19 ± 3.11 | 12.28 |
| Cu3 | ⁶³Cu | +10.60 ± 0.20 | 5.93 |
| Cu4 | ⁶³Cu | -4.76 ± 1.18 | 2.61 |
| Cu5 | ⁶³Cu | -46.4 ± 3.6 | 23.3 |
| Cu6 | ⁶³Cu | -14.01 ± 1.64 | 7.38 |
| Cu7 | ⁶³Cu | -7.95 ± 0.81 | 4.09 |
| Cu8 | ⁶³Cu | -39.2 ± 4.9 | 19.7 |
| Ga1 | ⁶⁹Ga | -41.7 ± 1.5 | 21.9 |
| Ga2 | ⁶⁹Ga | -5.20 ± 0.32 | 2.60 |
| Ga3 | ⁶⁹Ga | -26.92 ± 0.86 | 13.76 |
| Ga4 | ⁶⁹Ga | -31.8 ± 1.2 | 16.0 |
| Ga5 | ⁶⁹Ga | -32.0 ± 0.9 | 16.6 |
| Ga6 | ⁶⁹Ga | -17.50 ± 0.06 | 9.47 |
| Ga7 | ⁶⁹Ga | -37.3 ± 2.1 | 19.0 |
| Br1 | ⁷⁹Br | -15.97 ± 1.45 | 9.02 |
| Br2 | ⁷⁹Br | +87.1 ± 1.5 | 48.4 |
| Br3 | ⁷⁹Br | +111.4 ± 5.8 | 57.7 |
| Br4 | ⁷⁹Br | -100.1 ± 6.5 | 55.0 |
| Br5 | ⁷⁹Br | +135.0 ± 12.0 | 76.5 |
| Br6 | ⁷⁹Br | -75.6 ± 9.0 | 39.9 |
| Br7 | ⁷⁹Br | +130.2 ± 10.5 | 67.0 |
| Br8 | ⁷⁹Br | +150.1 ± 9.7 | 75.6 |
| Br9 | ⁷⁹Br | +152.4 ± 13.3 | 76.4 |
| Br10 | ⁷⁹Br | -21.05 ± 2.64 | 10.55 |
| Br11 | ⁷⁹Br | +123.7 ± 5.7 | 62.9 |
| Br12 | ⁷⁹Br | +14.02 ± 0.75 | 7.30 |
| Br13 | ⁷⁹Br | +108.4 ± 12.4 | 54.6 |
| Br14 | ⁷⁹Br | +81.6 ± 6.5 | 41.3 |
| Br15 | ⁷⁹Br | +106.9 ± 1.1 | 53.6 |
| Br16 | ⁷⁹Br | -156.2 ± 14.2 | 80.4 |
| Br17 | ⁷⁹Br | -133.1 ± 7.2 | 74.9 |
| Br18 | ⁷⁹Br | +133.5 ± 4.0 | 72.2 |
| Br19 | ⁷⁹Br | +50.1 ± 7.8 | 27.6 |
| Br20 | ⁷⁹Br | +98.1 ± 5.8 | 49.4 |
| Br21 | ⁷⁹Br | +72.2 ± 10.2 | 38.8 |
| Br22 | ⁷⁹Br | +100.7 ± 4.6 | 51.4 |
| Br23 | ⁷⁹Br | +65.5 ± 9.6 | 36.7 |
| Br24 | ⁷⁹Br | +117.6 ± 10.5 | 61.3 |
| Br25 | ⁷⁹Br | -123.4 ± 1.8 | 64.6 |
| Br26 | ⁷⁹Br | +157.4 ± 7.8 | 82.2 |
| Br27 | ⁷⁹Br | +103.5 ± 10.9 | 56.8 |
| Br28 | ⁷⁹Br | +157.2 ± 8.2 | 79.5 |
| Br29 | ⁷⁹Br | +139.4 ± 5.9 | 70.2 |
| Br30 | ⁷⁹Br | +39.6 ± 5.5 | 21.3 |

### NaGaBr4, a competing phase

Within 0.02 Å its space group is P21/c, and its cell of 24 atoms has these vectors in Å, which fix x, y and z: a₁ = (0.0000, -6.9637, 0.0000); a₂ = (-7.6642, 0.0000, 0.0184); a₃ = (0.4645, 0.0000, -13.9362). Each atom's number in VASP's tables for this cell (a supercell has its own), its site and its fractional coordinates are:

(This output is printed above, under “NMR shieldings of Na8Li7Ga7Cu8Br30, polymorph S4”.)

(This table is printed above, under “NMR shieldings of Na8Li7Ga7Cu8Br30, polymorph S4”.)

The main run is in r²SCAN, on a 4×3×2 mesh of k-points. Its settings, its last cycles and its gradients are:

```
ENCUT = 600
LASPH = True
EDIFF = 4.8e-06
ISMEAR = 0
SIGMA = 0.03
METAGGA = R2SCAN
LEFG = True

       N       E                     dE             d eps       ncg     rms          rms(c)
DAV:  22    -0.302768388593E+03    0.56644E-04   -0.73204E-06  2288   0.131E-02    0.588E-03
DAV:  23    -0.302768396120E+03   -0.75273E-05   -0.39391E-06  2016   0.703E-03    0.310E-03
DAV:  24    -0.302768391873E+03    0.42465E-05   -0.71241E-07  2016   0.439E-03
   1 F= -.30276839E+03 E0= -.30276839E+03  d E =-.178242E-21

Electric field gradients (V/A^2)
---------------------------------------------------------------------
 ion       V_xx      V_yy      V_zz      V_xy      V_xz      V_yz
---------------------------------------------------------------------
   1      -0.334    -1.201     1.535     0.218    -0.315     1.630
   2      -0.334    -1.201     1.535     0.218    -0.315     1.630
   3      -0.334    -1.201     1.535    -0.218    -0.315    -1.630
   4      -0.334    -1.201     1.535    -0.218    -0.315    -1.630
   5       0.761    15.881   -16.642     6.648   -13.146    -9.547
   6       0.761    15.881   -16.642    -6.648   -13.146     9.547
   7       0.761    15.881   -16.642    -6.648   -13.146     9.547
   8       0.761    15.881   -16.642     6.648   -13.146    -9.547
   9    -215.868   -87.105   302.973    45.706   -51.645  -200.068
  10    -124.440   277.151  -152.711   157.395    15.419    74.614
  11    -124.440   277.151  -152.711  -157.395    15.419   -74.614
  12    -124.440   277.151  -152.711   157.395    15.419    74.614
  13    -124.440   277.151  -152.711  -157.395    15.419   -74.614
  14     138.824   -65.630   -73.194  -156.608  -169.099   137.997
  15     138.824   -65.630   -73.194   156.608  -169.099  -137.997
  16     138.824   -65.630   -73.194  -156.608  -169.099   137.997
  17     209.726  -214.927     5.201    -9.687   278.320   -48.062
  18     209.726  -214.927     5.201     9.687   278.320    48.062
  19     209.726  -214.927     5.201    -9.687   278.320   -48.062
  20     209.726  -214.927     5.201     9.687   278.320    48.062
  21    -215.868   -87.105   302.973   -45.706   -51.645   200.068
  22    -215.868   -87.105   302.973    45.706   -51.645  -200.068
  23    -215.868   -87.105   302.973   -45.706   -51.645   200.068
  24     138.824   -65.630   -73.194   156.608  -169.099  -137.997
```

For an error bar it is repeated in LAK, on a 4×3×2 mesh of k-points. Its settings, its last cycles and its gradients are:

```
ENCUT = 600
LASPH = True
EDIFF = 4.8e-06
ISMEAR = 0
SIGMA = 0.03
METAGGA = LAK
LEFG = True

       N       E                     dE             d eps       ncg     rms          rms(c)
DAV:  13     0.300055131736E+03   -0.63086E-04   -0.38621E-06  2144   0.992E-03    0.973E-03
DAV:  14     0.300055062641E+03   -0.69095E-04   -0.29265E-06  2304   0.921E-03    0.368E-03
DAV:  15     0.300055063709E+03    0.10672E-05   -0.12675E-06  2016   0.830E-03
   1 F= 0.30005506E+03 E0= 0.30005506E+03  d E =-.281092E-26

Electric field gradients (V/A^2)
---------------------------------------------------------------------
 ion       V_xx      V_yy      V_zz      V_xy      V_xz      V_yz
---------------------------------------------------------------------
   1      -0.214    -1.426     1.639     0.083    -0.279     1.465
   2      -0.214    -1.426     1.639     0.083    -0.279     1.465
   3      -0.214    -1.426     1.639    -0.083    -0.279    -1.465
   4      -0.214    -1.426     1.639    -0.083    -0.279    -1.465
   5       0.726    16.464   -17.189     6.791   -13.592    -9.798
   6       0.726    16.464   -17.189    -6.791   -13.592     9.798
   7       0.726    16.464   -17.189    -6.791   -13.592     9.798
   8       0.726    16.464   -17.189     6.791   -13.592    -9.798
   9    -206.431   -83.730   290.162    41.519   -48.138  -189.516
  10    -118.776   264.207  -145.431   152.753    13.902    72.740
  11    -118.776   264.207  -145.431  -152.753    13.902   -72.740
  12    -118.776   264.207  -145.431   152.753    13.902    72.740
  13    -118.776   264.207  -145.431  -152.753    13.902   -72.740
  14     132.682   -63.493   -69.190  -149.024  -161.685   130.900
  15     132.682   -63.493   -69.190   149.024  -161.685  -130.900
  16     132.682   -63.493   -69.190  -149.024  -161.685   130.900
  17     201.356  -205.966     4.610    -8.416   265.354   -45.646
  18     201.356  -205.966     4.610     8.416   265.354    45.646
  19     201.356  -205.966     4.610    -8.416   265.354   -45.646
  20     201.356  -205.966     4.610     8.416   265.354    45.646
  21    -206.431   -83.730   290.162   -41.519   -48.138   189.516
  22    -206.431   -83.730   290.162    41.519   -48.138  -189.516
  23    -206.431   -83.730   290.162   -41.519   -48.138   189.516
  24     132.682   -63.493   -69.190   149.024  -161.685  -130.900
```

At Br4, atom 17 of the table, the tensor's principal values are -166.43, -239.58 and 406.01 V/Å². As 1 V/Å² is 10²⁰ V/m², Vzz = 40.601×10²¹ V/m², and η = |-16.643 − (-23.958)|/40.601 = 0.18. Its coupling is C_Q = eQVzz/h = 0.02418 × (308.7) × (40.601) = 303.057 MHz.

| Site | Atoms | Vzz (10²¹ V/m²) | η |
| --- | --- | --- | --- |
| Na1 | 4 | +0.231 ± 0.006 | 0.75 ± 0.05 |
| Ga1 | 4 | -2.445 ± 0.082 | 0.91 ± 0.01 |
| Br1 | 4 | +39.435 ± 1.865 | 0.17 ± <0.01 |
| Br2 | 4 | +34.301 ± 1.402 | 0.07 ± 0.01 |
| Br3 | 4 | +33.671 ± 1.571 | 0.24 ± <0.01 |
| Br4 | 4 | +40.601 ± 1.818 | 0.18 ± <0.01 |

| Site | Nucleus | C_Q (MHz) | Lines with no applied or hyperfine field (MHz) |
| --- | --- | --- | --- |
| Na1 | ²³Na | +0.581 ± 0.015 | 0.317 |
| Ga1 | ⁶⁹Ga | -10.11 ± 0.34 | 5.71 |
| Br1 | ⁷⁹Br | +294.4 ± 13.9 | 147.9 |
| Br2 | ⁷⁹Br | +256.0 ± 10.5 | 128.1 |
| Br3 | ⁷⁹Br | +251.3 ± 11.7 | 126.8 |
| Br4 | ⁷⁹Br | +303.1 ± 13.6 | 152.3 |

### LiBr, a competing phase

Within 0.02 Å its space group is Fm-3m, and its cell of 2 atoms has these vectors in Å, which fix x, y and z: a₁ = (0.0000, 2.7228, 2.7228); a₂ = (2.7228, 0.0000, 2.7228); a₃ = (2.7228, 2.7228, 0.0000). Each atom's number in VASP's tables for this cell (a supercell has its own), its site and its fractional coordinates are:

```
  1 Li1   0.50000 0.50000 0.50000
  2 Br1   0.00000 0.00000 0.00000
```

| Site | Atoms in the cell | Neighbours (within 1.2 times either atom's nearest, as they are or scaled by covalent radii, with no atom but hydrogen between; a cation among anions lists only those) |
| --- | --- | --- |
| Li1 | 1 | 6 Br at 2.72 Å |
| Br1 | 1 | 6 Li at 2.72 Å |

The main run is in r²SCAN, on a 7×7×7 mesh of k-points. Its settings, its last cycles and its gradients are:

```
ENCUT = 600
LASPH = True
EDIFF = 4e-07
ISMEAR = 0
SIGMA = 0.03
METAGGA = R2SCAN
LEFG = True

       N       E                     dE             d eps       ncg     rms          rms(c)
DAV:   6    -0.208933356810E+02    0.10810E-05   -0.42069E-07  1008   0.419E-03    0.361E-04
DAV:   7    -0.208933352410E+02    0.44003E-06   -0.12943E-08   464   0.874E-04    0.263E-04
DAV:   8    -0.208933355999E+02   -0.35893E-06   -0.41028E-09   432   0.707E-04
   1 F= -.20893336E+02 E0= -.20893336E+02  d E =-.702852E-16

Electric field gradients (V/A^2)
---------------------------------------------------------------------
 ion       V_xx      V_yy      V_zz      V_xy      V_xz      V_yz
---------------------------------------------------------------------
   1       0.000     0.000    -0.000    -0.003    -0.003    -0.003
   2       0.000     0.000    -0.000    -0.000    -0.000    -0.000
```

For an error bar it is repeated in LAK, on a 7×7×7 mesh of k-points. Its settings, its last cycles and its gradients are:

```
ENCUT = 600
LASPH = True
EDIFF = 4e-07
ISMEAR = 0
SIGMA = 0.03
METAGGA = LAK
LEFG = True

       N       E                     dE             d eps       ncg     rms          rms(c)
DAV:   8     0.992234940398E+01   -0.48597E-05   -0.35083E-08   496   0.192E-03    0.298E-04
DAV:   9     0.992234759133E+01   -0.18127E-05   -0.62760E-09   368   0.978E-04    0.855E-05
DAV:  10     0.992234739923E+01   -0.19210E-06   -0.13668E-09   368   0.260E-04
   1 F= 0.99223474E+01 E0= 0.99223474E+01  d E =-.212236E-28

Electric field gradients (V/A^2)
---------------------------------------------------------------------
 ion       V_xx      V_yy      V_zz      V_xy      V_xz      V_yz
---------------------------------------------------------------------
   1       0.000     0.000    -0.000    -0.003    -0.003    -0.003
   2       0.000     0.000    -0.000    -0.000    -0.000    -0.000
```

Every gradient is under 0.005×10²¹ V/m², which is the numerical noise.

| Site | Atoms | Vzz (10²¹ V/m²) | η |
| --- | --- | --- | --- |
| Li1 | 1 | -0.001 ± <0.001 | none |
| Br1 | 1 | +0.000 ± <0.001 | none |

### NaBr, a competing phase

Within 0.02 Å its space group is Fm-3m, and its cell of 2 atoms has these vectors in Å, which fix x, y and z: a₁ = (0.0000, 2.9419, 2.9419); a₂ = (2.9419, 0.0000, 2.9419); a₃ = (2.9419, 2.9419, 0.0000). Each atom's number in VASP's tables for this cell (a supercell has its own), its site and its fractional coordinates are:

```
  1 Na1   0.50000 0.50000 0.50000
  2 Br1   0.00000 0.00000 0.00000
```

| Site | Atoms in the cell | Neighbours (within 1.2 times either atom's nearest, as they are or scaled by covalent radii, with no atom but hydrogen between; a cation among anions lists only those) |
| --- | --- | --- |
| Na1 | 1 | 6 Br at 2.94 Å |
| Br1 | 1 | 6 Na at 2.94 Å |

The main run is in r²SCAN, on a 7×7×7 mesh of k-points. Its settings, its last cycles and its gradients are:

```
ENCUT = 600
LASPH = True
EDIFF = 4e-07
ISMEAR = 0
SIGMA = 0.03
METAGGA = R2SCAN
LEFG = True

       N       E                     dE             d eps       ncg     rms          rms(c)
DAV:   6    -0.204470033296E+02   -0.19915E-04   -0.13495E-06   744   0.923E-03    0.192E-03
DAV:   7    -0.204470084979E+02   -0.51683E-05   -0.16767E-07   704   0.301E-03    0.368E-04
DAV:   8    -0.204470081910E+02    0.30685E-06   -0.37775E-09   368   0.515E-04
   1 F= -.20447008E+02 E0= -.20447008E+02  d E =-.150659E-33

Electric field gradients (V/A^2)
---------------------------------------------------------------------
 ion       V_xx      V_yy      V_zz      V_xy      V_xz      V_yz
---------------------------------------------------------------------
   1      -0.000    -0.000     0.000     0.000     0.000     0.000
   2      -0.000    -0.000     0.000    -0.000    -0.000    -0.000
```

For an error bar it is repeated in LAK, on a 7×7×7 mesh of k-points. Its settings, its last cycles and its gradients are:

```
ENCUT = 600
LASPH = True
EDIFF = 4e-07
ISMEAR = 0
SIGMA = 0.03
METAGGA = LAK
LEFG = True

       N       E                     dE             d eps       ncg     rms          rms(c)
DAV:   7     0.130857998919E+02    0.13441E-04   -0.34502E-07   696   0.453E-03    0.382E-04
DAV:   8     0.130858007973E+02    0.90539E-06   -0.91550E-09   368   0.111E-03    0.274E-04
DAV:   9     0.130858008524E+02    0.55071E-07   -0.16774E-09   344   0.415E-04
   1 F= 0.13085801E+02 E0= 0.13085801E+02  d E =-.929123E-30

Electric field gradients (V/A^2)
---------------------------------------------------------------------
 ion       V_xx      V_yy      V_zz      V_xy      V_xz      V_yz
---------------------------------------------------------------------
   1      -0.000    -0.000     0.000    -0.000    -0.000    -0.000
   2      -0.000    -0.000     0.000    -0.000    -0.000    -0.000
```

Every gradient is under 0.005×10²¹ V/m², which is the numerical noise.

| Site | Atoms | Vzz (10²¹ V/m²) | η |
| --- | --- | --- | --- |
| Na1 | 1 | +0.000 ± <0.001 | none |
| Br1 | 1 | +0.000 ± <0.001 | none |

### GaCu5, a competing phase

Within 0.02 Å its space group is P-62m, and its cell of 6 atoms has these vectors in Å, which fix x, y and z: a₁ = (0.0000, 0.0000, 4.1811); a₂ = (4.4059, 0.0000, 0.0000); a₃ = (-2.2029, 3.8156, 0.0000). Each atom's number in VASP's tables for this cell (a supercell has its own), its site and its fractional coordinates are:

```
  1 Cu1   0.00000 0.66507 0.66507
  2 Cu1   0.00000 0.00000 0.33493
  3 Cu1   0.00000 0.33493 0.00000
  4 Cu2   0.50000 0.33333 0.66667
  5 Cu2   0.50000 0.66667 0.33333
  6 Ga1   0.50000 0.00000 0.00000
```

| Site | Atoms in the cell | Neighbours (within 1.2 times either atom's nearest, as they are or scaled by covalent radii, with no atom but hydrogen between; a cation among anions lists only those) |
| --- | --- | --- |
| Cu1 | 3 | 10 Cu at 2.54–2.56 Å; 2 Ga at 2.56 Å |
| Cu2 | 2 | 9 Cu at 2.54–2.55 Å; 3 Ga at 2.54 Å |
| Ga1 | 1 | 12 Cu at 2.54–2.56 Å |

The main run is in r²SCAN, on a 10×11×11 mesh of k-points. Its settings, its last cycles and its gradients are:

```
ENCUT = 600
LASPH = True
EDIFF = 1.2e-06
ISMEAR = 0
SIGMA = 0.1
METAGGA = R2SCAN
LEFG = True

       N       E                     dE             d eps       ncg     rms          rms(c)
DAV:  19    -0.661291984009E+02    0.18092E-04   -0.17534E-05 12928   0.728E-02    0.606E-02
DAV:  20    -0.661291961060E+02    0.22950E-05   -0.73658E-06 10784   0.377E-02    0.737E-03
DAV:  21    -0.661291969628E+02   -0.85686E-06   -0.24665E-06  8968   0.137E-02
   1 F= -.66129197E+02 E0= -.66125747E+02  d E =-.690089E-02

Electric field gradients (V/A^2)
---------------------------------------------------------------------
 ion       V_xx      V_yy      V_zz      V_xy      V_xz      V_yz
---------------------------------------------------------------------
   1      -4.225    -2.199     6.423     1.754     0.000     0.000
   2      -4.224    -2.198     6.423    -1.756    -0.000     0.000
   3      -1.185    -5.238     6.423    -0.001     0.000    -0.000
   4       4.210     4.210    -8.420    -0.001    -0.000     0.000
   5       4.210     4.210    -8.420    -0.001     0.000     0.000
   6      -2.070    -2.078     4.148    -0.003     0.000     0.000
```

For an error bar it is repeated in LAK, on a 10×11×11 mesh of k-points. Its settings, its last cycles and its gradients are:

```
ENCUT = 600
LASPH = True
EDIFF = 1.2e-06
ISMEAR = 0
SIGMA = 0.1
METAGGA = LAK
LEFG = True

       N       E                     dE             d eps       ncg     rms          rms(c)
DAV:  12     0.704254118707E+02    0.61058E-04   -0.15151E-06  7896   0.171E-02    0.215E-03
DAV:  13     0.704254071975E+02   -0.46732E-05   -0.39835E-07  7240   0.707E-03    0.232E-03
DAV:  14     0.704254082840E+02    0.10864E-05   -0.25972E-07  6824   0.665E-03
   1 F= 0.70425408E+02 E0= 0.70428684E+02  d E =-.655088E-02

Electric field gradients (V/A^2)
---------------------------------------------------------------------
 ion       V_xx      V_yy      V_zz      V_xy      V_xz      V_yz
---------------------------------------------------------------------
   1      -2.626    -1.362     3.988     1.093     0.000     0.000
   2      -2.626    -1.362     3.987    -1.095     0.000    -0.000
   3      -0.730    -3.258     3.987    -0.001     0.000    -0.000
   4       2.106     2.106    -4.212    -0.001    -0.000     0.000
   5       2.106     2.106    -4.212    -0.001     0.000     0.000
   6      -2.765    -2.772     5.537    -0.003    -0.000     0.000
```

At Cu2, atom 4 of the table, the tensor's principal values are 4.21, 4.21 and -8.42 V/Å². As 1 V/Å² is 10²⁰ V/m², Vzz = -0.842×10²¹ V/m², and η = |0.421 − (0.421)|/0.842 = 0.00. Its coupling is C_Q = eQVzz/h = 0.02418 × (-220) × (-0.842) = 4.479 MHz.

| Site | Atoms | Vzz (10²¹ V/m²) | η |
| --- | --- | --- | --- |
| Cu1 | 3 | +0.642 ± 0.244 | 0.63 ± <0.01 |
| Cu2 | 2 | -0.842 ± 0.421 | 0.00 ± <0.01 |
| Ga1 | 1 | +0.415 ± 0.139 | 0.00 ± <0.01 |

| Site | Nucleus | C_Q (MHz) | Lines with no applied or hyperfine field (MHz) |
| --- | --- | --- | --- |
| Cu1 | ⁶³Cu | -3.42 ± 1.30 | 1.82 |
| Cu2 | ⁶³Cu | +4.48 ± 2.24 | 2.24 |
| Ga1 | ⁶⁹Ga | +1.72 ± 0.57 | 0.86 |

### GaCu3, a competing phase

Within 0.02 Å its space group is Pmmn, and its cell of 8 atoms has these vectors in Å, which fix x, y and z: a₁ = (-4.1714, 0.0000, 0.0000); a₂ = (0.0000, 0.0000, -4.5144); a₃ = (0.0000, -5.0916, 0.0000). Each atom's number in VASP's tables for this cell (a supercell has its own), its site and its fractional coordinates are:

```
  1 Cu1   0.00000 0.33568 0.50000
  2 Cu1   0.50000 0.66432 0.00000
  3 Cu2   0.00000 0.83746 0.25088
  4 Cu2   0.00000 0.83746 0.74912
  5 Cu2   0.50000 0.16254 0.24913
  6 Cu2   0.50000 0.16254 0.75088
  7 Ga1   0.00000 0.33209 0.00000
  8 Ga1   0.50000 0.66791 0.50000
```

| Site | Atoms in the cell | Neighbours (within 1.2 times either atom's nearest, as they are or scaled by covalent radii, with no atom but hydrogen between; a cation among anions lists only those) |
| --- | --- | --- |
| Cu1 | 2 | 4 Ga at 2.55–2.57 Å; 8 Cu at 2.57–2.60 Å |
| Cu2 | 4 | 8 Cu at 2.54–2.60 Å; 4 Ga at 2.56–2.61 Å |
| Ga1 | 2 | 12 Cu at 2.55–2.61 Å |

The main run is in r²SCAN, on a 10×9×8 mesh of k-points. Its settings, its last cycles and its gradients are:

```
ENCUT = 600
LASPH = True
EDIFF = 1.6e-06
ISMEAR = 0
SIGMA = 0.1
METAGGA = R2SCAN
LEFG = True

       N       E                     dE             d eps       ncg     rms          rms(c)
DAV:  15    -0.888143450734E+02   -0.36442E-05   -0.45987E-05 27064   0.680E-02    0.238E-02
DAV:  16    -0.888143481289E+02   -0.30555E-05   -0.68954E-06 19976   0.259E-02    0.215E-02
DAV:  17    -0.888143496476E+02   -0.15187E-05   -0.10534E-06 14224   0.149E-02
   1 F= -.88814350E+02 E0= -.88807319E+02  d E =-.140617E-01

Electric field gradients (V/A^2)
---------------------------------------------------------------------
 ion       V_xx      V_yy      V_zz      V_xy      V_xz      V_yz
---------------------------------------------------------------------
   1       1.461     9.820   -11.281    -0.000    -0.000    -0.000
   2       1.461     9.820   -11.281     0.000     0.000     0.000
   3       0.613    -6.261     5.648     0.000    -0.000    -4.423
   4       0.613    -6.261     5.648     0.000    -0.000     4.423
   5       0.613    -6.261     5.648     0.000     0.000    -4.423
   6       0.613    -6.261     5.648    -0.000     0.000     4.423
   7      -6.642    -1.273     7.915     0.000     0.000     0.000
   8      -6.642    -1.273     7.915    -0.000    -0.000    -0.000
```

For an error bar it is repeated in LAK, on a 10×9×8 mesh of k-points. Its settings, its last cycles and its gradients are:

```
ENCUT = 600
LASPH = True
EDIFF = 1.6e-06
ISMEAR = 0
SIGMA = 0.1
METAGGA = LAK
LEFG = True

       N       E                     dE             d eps       ncg     rms          rms(c)
DAV:  14     0.950743037399E+02   -0.20189E-04   -0.69116E-07 14296   0.972E-03    0.119E-03
DAV:  15     0.950742997645E+02   -0.39755E-05   -0.28229E-07 14328   0.540E-03    0.118E-03
DAV:  16     0.950743000063E+02    0.24178E-06   -0.16185E-07 14104   0.483E-03
   1 F= 0.95074300E+02 E0= 0.95081188E+02  d E =-.137763E-01

Electric field gradients (V/A^2)
---------------------------------------------------------------------
 ion       V_xx      V_yy      V_zz      V_xy      V_xz      V_yz
---------------------------------------------------------------------
   1       1.498     8.504   -10.002     0.000    -0.000    -0.000
   2       1.498     8.504   -10.002    -0.000     0.000     0.000
   3       0.372    -5.968     5.596    -0.000    -0.000    -3.518
   4       0.372    -5.968     5.596    -0.000    -0.000     3.518
   5       0.372    -5.968     5.596     0.000    -0.000    -3.518
   6       0.372    -5.968     5.596    -0.000    -0.000     3.518
   7      -6.652    -0.424     7.076     0.000    -0.000     0.000
   8      -6.652    -0.424     7.076    -0.000     0.000    -0.000
```

At Cu1, atom 1 of the table, the tensor's principal values are 1.46, 9.82 and -11.28 V/Å². As 1 V/Å² is 10²⁰ V/m², Vzz = -1.128×10²¹ V/m², and η = |0.146 − (0.982)|/1.128 = 0.74. Its coupling is C_Q = eQVzz/h = 0.02418 × (-220) × (-1.128) = 6.001 MHz.

| Site | Atoms | Vzz (10²¹ V/m²) | η |
| --- | --- | --- | --- |
| Cu1 | 2 | -1.128 ± 0.128 | 0.74 ± 0.04 |
| Cu2 | 4 | -0.772 ± 0.077 | 0.84 ± 0.05 |
| Ga1 | 2 | +0.791 ± 0.084 | 0.68 ± 0.20 |

| Site | Nucleus | C_Q (MHz) | Lines with no applied or hyperfine field (MHz) |
| --- | --- | --- | --- |
| Cu1 | ⁶³Cu | +6.00 ± 0.68 | 3.26 |
| Cu2 | ⁶³Cu | +4.11 ± 0.41 | 2.28 |
| Ga1 | ⁶⁹Ga | +3.27 ± 0.35 | 1.76 |

### Pictures

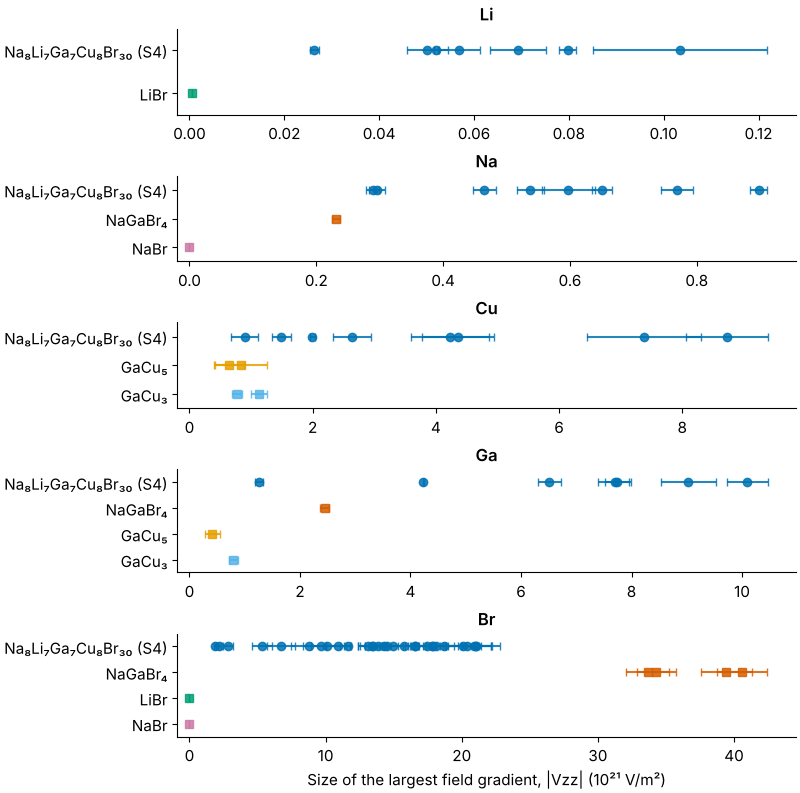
The size of the largest principal field gradient, |Vzz|, at each site of Na8Li7Ga7Cu8Br30 (S4), as circles, and of its competing phases, as squares, in VASP's r²SCAN. A bar is the change to LAK. Each element has its own scale.

### Wall times

Each is the whole time from the start to the converged result. Like runs can differ several times over from one machine to another.

```
VASP, r²SCAN, field gradients, Na8Li7Ga7Cu8Br30 (S4), 60 atoms, 600 eV, 3×2×2 k-points: 191.9 min on 16 virtual CPU cores (AMD EPYC)
VASP, LAK, field gradients, Na8Li7Ga7Cu8Br30 (S4), 60 atoms, 600 eV, 3×2×2 k-points: 33.2 min on 16 virtual CPU cores (AMD EPYC)
VASP, r²SCAN, field gradients, NaGaBr4, 24 atoms, 600 eV, 4×3×2 k-points: 9.1 min on 16 virtual CPU cores (AMD EPYC)
VASP, LAK, field gradients, NaGaBr4, 24 atoms, 600 eV, 4×3×2 k-points: 7.0 min on 16 virtual CPU cores (AMD EPYC)
VASP, r²SCAN, field gradients, LiBr, 2 atoms, 600 eV, 7×7×7 k-points: 0.25 min on 16 virtual CPU cores (AMD EPYC)
VASP, LAK, field gradients, LiBr, 2 atoms, 600 eV, 7×7×7 k-points: 0.32 min on 16 virtual CPU cores (AMD EPYC)
VASP, r²SCAN, field gradients, NaBr, 2 atoms, 600 eV, 7×7×7 k-points: 0.33 min on 16 virtual CPU cores (AMD EPYC)
VASP, LAK, field gradients, NaBr, 2 atoms, 600 eV, 7×7×7 k-points: 1.3 min on 16 virtual CPU cores (Intel(R) Xeon(R) Processor)
VASP, r²SCAN, field gradients, GaCu5, 6 atoms, 600 eV, 10×11×11 k-points: 2.1 min on 16 virtual CPU cores (Intel(R) Xeon(R) Processor @ 2.80GHz)
VASP, LAK, field gradients, GaCu5, 6 atoms, 600 eV, 10×11×11 k-points: 1.1 min on 16 virtual CPU cores (AMD EPYC)
VASP, r²SCAN, field gradients, GaCu3, 8 atoms, 600 eV, 10×9×8 k-points: 4.4 min on 16 virtual CPU cores (AMD EPYC)
VASP, LAK, field gradients, GaCu3, 8 atoms, 600 eV, 10×9×8 k-points: 3.9 min on 16 virtual CPU cores (AMD EPYC)
```

Further known sources of error: the PAW files or their frozen cores.

## Core-level photoemission of Na8Li7Ga7Cu8Br30, polymorph S4

A core electron's binding energy is the cost of taking it out, and has two parts. The first is the depth of its level in the ground state, which follows the electrostatic potential at the atom. The second is the energy that the other electrons gain as they screen the hole. The second's change between crystals can outweigh the first's, so both are calculated. What the hole adds to the depth is E(hole) − E(ground) + the level in that supercell + the images' correction, or in a metal less the Fermi level in place of that correction. Softer PAW files move the zero of all levels, so a supercell's level differs from that in the crystal's own cell.

The depths come from the crystal's own cell, in r²SCAN at a cutoff of 500 eV, on the structure that r²SCAN+rVV10 relaxed. They are repeated in LAK, a meta-GGA of another design, for an error bar. A level includes exchange and correlation, and feels the potential over its own shell, so its shifts differ from shell to shell, and from those of the electrostatic potential at the core. The holes are made one at a time in supercells, in the same functional at 450 eV with the atoms held, and with softer PAW files for the atoms that only screen. They are made on sites that are picked to differ in depth and in neighbours, and each other site takes the screening of the one that is most like it in both.

Every energy with a hole holds a constant of that atom's PAW file, so the sums below aren't binding energies, and only their differences between crystals or sites have meaning. Each crystal's energies are counted from its own valence top, or from its Fermi level if it has no gap. A spectrometer counts from the Fermi level, whose place in a gap depends on the sample, so a measurement would shift all of one insulator's lines together, and their spacings are the safer test. Spin–orbit partners, multiplets and satellites aren't calculated.

Polymorph S4 has the space group P1 and 60 atoms in its cell. Taken as metals: GaCu5, GaCu3.

For reference, NaGaBr4, LiBr, NaBr, GaCu5 and GaCu3 are relaxed in the same way and put through the same calculation. They made up the lowest mixture of competing phases at 0 K in the learned potential of the structure search. DFT may favour another mixture, so a sample that split could hold other phases, with other spectra.

### Na8Li7Ga7Cu8Br30, polymorph S4

Within 0.02 Å its space group is P1, and its cell of 60 atoms has these vectors in Å, which fix x, y and z: a₁ = (10.6054, 0.0000, 0.0000); a₂ = (-4.3575, 11.6603, 0.0000); a₃ = (-1.3501, -5.7354, 11.7430). Each atom's number in VASP's tables for this cell (a supercell has its own), its site and its fractional coordinates are:

(This output is printed above, under “Field gradients at the nuclei of Na8Li7Ga7Cu8Br30, polymorph S4”.)

(This table is printed above, under “NMR shieldings of Na8Li7Ga7Cu8Br30, polymorph S4”.)

The ground state in r²SCAN, on a 3×2×2 mesh, where the highest filled level is at 1.6414 and the lowest empty one at 3.2568 eV. Its core levels, by atom, are:

```
       N       E                     dE             d eps       ncg     rms          rms(c)
DAV:  10    -0.675065993873E+03    0.11866E-04   -0.32663E-05  3648   0.336E-02
   1 F= -.67506599E+03 E0= -.67506599E+03  d E =-.241057E-17

the core state eigenenergies are
   1-  1s    -48.7396
   2-  1s    -48.8236
   3-  1s    -48.5465
   4-  1s    -48.7146
   5-  1s    -48.5040
   6-  1s    -48.4846
   7-  1s    -48.5511
   8-  1s  -1046.1247  2s    -55.2658
   9-  1s  -1045.8670  2s    -55.0350
  10-  1s  -1046.0474  2s    -55.2028
  11-  1s  -1046.3535  2s    -55.4936
  12-  1s  -1046.0578  2s    -55.2164
  13-  1s  -1046.2712  2s    -55.4142
  14-  1s  -1045.9108  2s    -55.0724
  15-  1s  -1046.3949  2s    -55.5338
  16-  1s  -8905.9911  2s  -1076.3171  2p   -931.9699  3s   -116.7165  3p    -73.3766
  17-  1s  -8906.1698  2s  -1076.4789  2p   -932.1331  3s   -116.8844  3p    -73.5449
  18-  1s  -8907.4441  2s  -1077.8186  2p   -933.4728  3s   -117.9208  3p    -74.5518
  19-  1s  -8906.8563  2s  -1077.2050  2p   -932.8590  3s   -117.4391  3p    -74.0825
  20-  1s  -8906.9175  2s  -1077.2427  2p   -932.8970  3s   -117.5517  3p    -74.2003
  21-  1s  -8908.0740  2s  -1078.4690  2p   -934.1245  3s   -118.4156  3p    -75.0320
  22-  1s  -8906.3060  2s  -1076.6231  2p   -932.2766  3s   -117.0214  3p    -73.6806
  23-  1s  -8906.3487  2s  -1076.6700  2p   -932.3238  3s   -117.0416  3p    -73.6994
  24-  1s -10289.3792  2s  -1277.8781  2p  -1115.6809  3s   -150.9379  3p   -100.8868
  25-  1s -10289.2155  2s  -1277.7162  2p  -1115.5210  3s   -150.7362  3p   -100.6895
  26-  1s -10289.4763  2s  -1277.9736  2p  -1115.7769  3s   -151.0243  3p   -100.9740
  27-  1s -10289.4543  2s  -1277.9519  2p  -1115.7551  3s   -151.0041  3p   -100.9535
  28-  1s -10289.6041  2s  -1278.0933  2p  -1115.8969  3s   -151.1547  3p   -101.1038
  29-  1s -10289.4978  2s  -1278.0006  2p  -1115.8051  3s   -151.0183  3p   -100.9708
  30-  1s -10289.8004  2s  -1278.2869  2p  -1116.0889  3s   -151.3875  3p   -101.3345
  31-  1s -13385.9355  2s  -1751.4524  2p  -1548.4596  3s   -241.5891  3p   -176.2384
       3d    -67.6560
  32-  1s -13386.5581  2s  -1752.0591  2p  -1549.0680  3s   -242.1843  3p   -176.8331
       3d    -68.2480
  33-  1s -13386.3635  2s  -1751.8750  2p  -1548.8828  3s   -242.0080  3p   -176.6571
       3d    -68.0738
  34-  1s -13386.5607  2s  -1752.0635  2p  -1549.0720  3s   -242.1964  3p   -176.8454
       3d    -68.2605
  35-  1s -13386.6499  2s  -1752.1477  2p  -1549.1570  3s   -242.2684  3p   -176.9170
       3d    -68.3313
  36-  1s -13386.6529  2s  -1752.1473  2p  -1549.1566  3s   -242.2768  3p   -176.9256
       3d    -68.3393
  37-  1s -13386.5522  2s  -1752.0493  2p  -1549.0588  3s   -242.1668  3p   -176.8154
       3d    -68.2296
  38-  1s -13386.3764  2s  -1751.8824  2p  -1548.8909  3s   -242.0093  3p   -176.6583
       3d    -68.0741
  39-  1s -13386.0222  2s  -1751.5246  2p  -1548.5334  3s   -241.6474  3p   -176.2960
       3d    -67.7111
  40-  1s -13386.0395  2s  -1751.5544  2p  -1548.5618  3s   -241.6890  3p   -176.3382
       3d    -67.7555
  41-  1s -13386.4080  2s  -1751.9133  2p  -1548.9220  3s   -242.0331  3p   -176.6819
       3d    -68.0976
  42-  1s -13386.0501  2s  -1751.5678  2p  -1548.5749  3s   -241.7065  3p   -176.3558
       3d    -67.7735
  43-  1s -13386.1563  2s  -1751.6753  2p  -1548.6818  3s   -241.8283  3p   -176.4779
       3d    -67.8956
  44-  1s -13386.3935  2s  -1751.9021  2p  -1548.9100  3s   -242.0367  3p   -176.6857
       3d    -68.1018
  45-  1s -13386.4515  2s  -1751.9593  2p  -1548.9676  3s   -242.0875  3p   -176.7366
       3d    -68.1526
  46-  1s -13386.5660  2s  -1752.0596  2p  -1549.0689  3s   -242.1884  3p   -176.8370
       3d    -68.2505
  47-  1s -13386.6986  2s  -1752.2046  2p  -1549.2127  3s   -242.3438  3p   -176.9930
       3d    -68.4086
  48-  1s -13386.6318  2s  -1752.1295  2p  -1549.1384  3s   -242.2640  3p   -176.9129
       3d    -68.3270
  49-  1s -13386.2119  2s  -1751.7302  2p  -1548.7371  3s   -241.8727  3p   -176.5222
       3d    -67.9400
  50-  1s -13385.9572  2s  -1751.4648  2p  -1548.4727  3s   -241.6010  3p   -176.2501
       3d    -67.6659
  51-  1s -13385.8735  2s  -1751.3979  2p  -1548.4040  3s   -241.5501  3p   -176.1999
       3d    -67.6186
  52-  1s -13386.3599  2s  -1751.8716  2p  -1548.8794  3s   -242.0053  3p   -176.6545
       3d    -68.0713
  53-  1s -13386.1110  2s  -1751.6231  2p  -1548.6306  3s   -241.7605  3p   -176.4097
       3d    -67.8264
  54-  1s -13386.2299  2s  -1751.7385  2p  -1548.7463  3s   -241.8753  3p   -176.5243
       3d    -67.9404
  55-  1s -13386.6054  2s  -1752.0970  2p  -1549.1068  3s   -242.2194  3p   -176.8680
       3d    -68.2812
  56-  1s -13386.7124  2s  -1752.2079  2p  -1549.2175  3s   -242.3261  3p   -176.9747
       3d    -68.3886
  57-  1s -13386.8495  2s  -1752.3363  2p  -1549.3465  3s   -242.4523  3p   -177.1005
       3d    -68.5130
  58-  1s -13386.1651  2s  -1751.6804  2p  -1548.6877  3s   -241.8228  3p   -176.4723
       3d    -67.8896
  59-  1s -13386.4565  2s  -1751.9737  2p  -1548.9807  3s   -242.1167  3p   -176.7662
       3d    -68.1838
  60-  1s -13385.9531  2s  -1751.4721  2p  -1548.4789  3s   -241.6149  3p   -176.2644
       3d    -67.6823
```

The ground state in LAK, on a 3×2×2 mesh, where the highest filled level is at 1.8889 and the lowest empty one at 3.5974 eV. Its core levels, by atom, are:

```
       N       E                     dE             d eps       ncg     rms          rms(c)
DAV:  14     0.620848081514E+03    0.11383E-04   -0.38731E-06  2792   0.811E-03
   1 F= 0.62084808E+03 E0= 0.62084808E+03  d E =-.127258E-20

the core state eigenenergies are
   1-  1s    -48.5380
   2-  1s    -48.5919
   3-  1s    -48.3325
   4-  1s    -48.5264
   5-  1s    -48.2806
   6-  1s    -48.2575
   7-  1s    -48.3566
   8-  1s  -1047.6780  2s    -56.8275
   9-  1s  -1047.4289  2s    -56.5794
  10-  1s  -1047.6198  2s    -56.7650
  11-  1s  -1047.9179  2s    -57.0659
  12-  1s  -1047.6098  2s    -56.7548
  13-  1s  -1047.8266  2s    -56.9769
  14-  1s  -1047.4804  2s    -56.6269
  15-  1s  -1047.9713  2s    -57.1213
  16-  1s  -8916.9764  2s  -1081.2932  2p   -937.6570  3s   -119.0680  3p    -75.3559
  17-  1s  -8917.1606  2s  -1081.4611  2p   -937.8262  3s   -119.2307  3p    -75.5187
  18-  1s  -8918.4059  2s  -1082.7662  2p   -939.1335  3s   -120.2734  3p    -76.5339
  19-  1s  -8917.8298  2s  -1082.1660  2p   -938.5323  3s   -119.7837  3p    -76.0555
  20-  1s  -8917.9311  2s  -1082.2440  2p   -938.6101  3s   -119.9190  3p    -76.1949
  21-  1s  -8919.0433  2s  -1083.4212  2p   -939.7911  3s   -120.7755  3p    -77.0202
  22-  1s  -8917.2838  2s  -1081.5914  2p   -937.9560  3s   -119.3598  3p    -75.6467
  23-  1s  -8917.3666  2s  -1081.6789  2p   -938.0440  3s   -119.4137  3p    -75.6980
  24-  1s -10301.5407  2s  -1283.7056  2p  -1122.2461  3s   -153.6764  3p   -103.2779
  25-  1s -10301.3865  2s  -1283.5585  2p  -1122.1014  3s   -153.4692  3p   -103.0781
  26-  1s -10301.6478  2s  -1283.8109  2p  -1122.3521  3s   -153.7706  3p   -103.3731
  27-  1s -10301.6317  2s  -1283.7956  2p  -1122.3369  3s   -153.7525  3p   -103.3549
  28-  1s -10301.7732  2s  -1283.9271  2p  -1122.4686  3s   -153.8917  3p   -103.4929
  29-  1s -10301.6528  2s  -1283.8295  2p  -1122.3715  3s   -153.7503  3p   -103.3584
  30-  1s -10301.9483  2s  -1284.0991  2p  -1122.6380  3s   -154.1316  3p   -103.7297
  31-  1s -13400.9304  2s  -1759.1870  2p  -1557.0326  3s   -245.2792  3p   -179.6441
       3d    -70.3628
  32-  1s -13401.5056  2s  -1759.7540  2p  -1557.6000  3s   -245.8469  3p   -180.2120
       3d    -70.9294
  33-  1s -13401.3388  2s  -1759.5943  2p  -1557.4398  3s   -245.6898  3p   -180.0552
       3d    -70.7735
  34-  1s -13401.5106  2s  -1759.7619  2p  -1557.6073  3s   -245.8638  3p   -180.2291
       3d    -70.9467
  35-  1s -13401.5917  2s  -1759.8378  2p  -1557.6841  3s   -245.9276  3p   -180.2926
       3d    -71.0096
  36-  1s -13401.5258  2s  -1759.7747  2p  -1557.6200  3s   -245.8826  3p   -180.2480
       3d    -70.9647
  37-  1s -13401.4885  2s  -1759.7344  2p  -1557.5807  3s   -245.8218  3p   -180.1867
       3d    -70.9037
  38-  1s -13401.3225  2s  -1759.5754  2p  -1557.4211  3s   -245.6699  3p   -180.0354
       3d    -70.7536
  39-  1s -13401.0083  2s  -1759.2536  2p  -1557.1002  3s   -245.3362  3p   -179.7008
       3d    -70.4174
  40-  1s -13401.0040  2s  -1759.2613  2p  -1557.1067  3s   -245.3561  3p   -179.7212
       3d    -70.4398
  41-  1s -13401.3785  2s  -1759.6276  2p  -1557.4740  3s   -245.7101  3p   -180.0751
       3d    -70.7926
  42-  1s -13401.0345  2s  -1759.2930  2p  -1557.1382  3s   -245.3887  3p   -179.7538
       3d    -70.4726
  43-  1s -13401.1162  2s  -1759.3801  2p  -1557.2242  3s   -245.4967  3p   -179.8623
       3d    -70.5817
  44-  1s -13401.3418  2s  -1759.5947  2p  -1557.4402  3s   -245.6914  3p   -180.0564
       3d    -70.7743
  45-  1s -13401.3902  2s  -1759.6454  2p  -1557.4909  3s   -245.7424  3p   -180.1079
       3d    -70.8266
  46-  1s -13401.4515  2s  -1759.6982  2p  -1557.5437  3s   -245.8023  3p   -180.1673
       3d    -70.8832
  47-  1s -13401.6486  2s  -1759.9025  2p  -1557.7476  3s   -246.0102  3p   -180.3758
       3d    -71.0938
  48-  1s -13401.4947  2s  -1759.7462  2p  -1557.5912  3s   -245.8578  3p   -180.2233
       3d    -70.9402
  49-  1s -13401.1716  2s  -1759.4341  2p  -1557.2788  3s   -245.5398  3p   -179.9054
       3d    -70.6248
  50-  1s -13400.9005  2s  -1759.1543  2p  -1556.9996  3s   -245.2559  3p   -179.6209
       3d    -70.3388
  51-  1s -13400.8293  2s  -1759.0959  2p  -1556.9400  3s   -245.2079  3p   -179.5736
       3d    -70.2936
  52-  1s -13401.3078  2s  -1759.5660  2p  -1557.4111  3s   -245.6667  3p   -180.0322
       3d    -70.7511
  53-  1s -13401.0851  2s  -1759.3408  2p  -1557.1861  3s   -245.4397  3p   -179.8047
       3d    -70.5230
  54-  1s -13401.1893  2s  -1759.4427  2p  -1557.2880  3s   -245.5421  3p   -179.9071
       3d    -70.6248
  55-  1s -13401.4630  2s  -1759.7102  2p  -1557.5558  3s   -245.8131  3p   -180.1784
       3d    -70.8949
  56-  1s -13401.6605  2s  -1759.9042  2p  -1557.7507  3s   -245.9911  3p   -180.3560
       3d    -71.0724
  57-  1s -13401.7635  2s  -1760.0011  2p  -1557.8478  3s   -246.0884  3p   -180.4528
       3d    -71.1674
  58-  1s -13401.1224  2s  -1759.3836  2p  -1557.2283  3s   -245.4921  3p   -179.8580
       3d    -70.5776
  59-  1s -13401.4143  2s  -1759.6771  2p  -1557.5216  3s   -245.7859  3p   -180.1517
       3d    -70.8713
  60-  1s -13400.9175  2s  -1759.1790  2p  -1557.0238  3s   -245.2823  3p   -179.6477
       3d    -70.3670
```

A level's depth is the highest filled level less its own energy:

| Site | Shell | Depth in r²SCAN (eV) | Depth in LAK (eV) |
| --- | --- | --- | --- |
| Li1 | 1s | 50.381 | 50.427 |
| Li2 | 1s | 50.465 | 50.481 |
| Li3 | 1s | 50.188 | 50.221 |
| Li4 | 1s | 50.356 | 50.415 |
| Li5 | 1s | 50.145 | 50.169 |
| Li6 | 1s | 50.126 | 50.146 |
| Li7 | 1s | 50.192 | 50.245 |
| Na1 | 1s | 1047.766 | 1049.567 |
| Na2 | 1s | 1047.508 | 1049.318 |
| Na3 | 1s | 1047.689 | 1049.509 |
| Na4 | 1s | 1047.995 | 1049.807 |
| Na5 | 1s | 1047.699 | 1049.499 |
| Na6 | 1s | 1047.913 | 1049.716 |
| Na7 | 1s | 1047.552 | 1049.369 |
| Na8 | 1s | 1048.036 | 1049.860 |
| Cu1 | 2p | 933.611 | 939.546 |
| Cu2 | 2p | 933.774 | 939.715 |
| Cu3 | 2p | 935.114 | 941.022 |
| Cu4 | 2p | 934.500 | 940.421 |
| Cu5 | 2p | 934.538 | 940.499 |
| Cu6 | 2p | 935.766 | 941.680 |
| Cu7 | 2p | 933.918 | 939.845 |
| Cu8 | 2p | 933.965 | 939.933 |
| Ga1 | 2p | 1117.322 | 1124.135 |
| Ga2 | 2p | 1117.162 | 1123.990 |
| Ga3 | 2p | 1117.418 | 1124.241 |
| Ga4 | 2p | 1117.397 | 1124.226 |
| Ga5 | 2p | 1117.538 | 1124.357 |
| Ga6 | 2p | 1117.447 | 1124.260 |
| Ga7 | 2p | 1117.730 | 1124.527 |
| Br1 | 3d | 69.297 | 72.252 |
| Br2 | 3d | 69.889 | 72.818 |
| Br3 | 3d | 69.715 | 72.662 |
| Br4 | 3d | 69.902 | 72.836 |
| Br5 | 3d | 69.973 | 72.899 |
| Br6 | 3d | 69.981 | 72.854 |
| Br7 | 3d | 69.871 | 72.793 |
| Br8 | 3d | 69.716 | 72.643 |
| Br9 | 3d | 69.353 | 72.306 |
| Br10 | 3d | 69.397 | 72.329 |
| Br11 | 3d | 69.739 | 72.681 |
| Br12 | 3d | 69.415 | 72.362 |
| Br13 | 3d | 69.537 | 72.471 |
| Br14 | 3d | 69.743 | 72.663 |
| Br15 | 3d | 69.794 | 72.716 |
| Br16 | 3d | 69.892 | 72.772 |
| Br17 | 3d | 70.050 | 72.983 |
| Br18 | 3d | 69.968 | 72.829 |
| Br19 | 3d | 69.581 | 72.514 |
| Br20 | 3d | 69.307 | 72.228 |
| Br21 | 3d | 69.260 | 72.183 |
| Br22 | 3d | 69.713 | 72.640 |
| Br23 | 3d | 69.468 | 72.412 |
| Br24 | 3d | 69.582 | 72.514 |
| Br25 | 3d | 69.923 | 72.784 |
| Br26 | 3d | 70.030 | 72.961 |
| Br27 | 3d | 70.154 | 73.056 |
| Br28 | 3d | 69.531 | 72.467 |
| Br29 | 3d | 69.825 | 72.760 |
| Br30 | 3d | 69.324 | 72.256 |

Its holes are made in a supercell of 60 atoms, in which a hole's images lie at least 10.6 Å away. The electron leaves the cell, whose charge a uniform background cancels.

The charge's images are screened by the electrons' permittivity, which r²SCAN gives, for independent particles and at zero frequency, as:

```
  frequency dependent      REAL DIELECTRIC FUNCTION (independent particle, no local field effects) density-density
     E(ev)        X           Y           Z
  ------------------------------------------------
    0.000000    4.673944    4.629106    4.709112
```

Only the diagonal is shown and used.

With it, Ewald's sum for a point charge in this supercell gives 0.389 eV, which the images have taken off the hole's energy and is added back.

A hole in Li1's 1s shell, on a 2×2×2 mesh. The settings with the hole are below, and then the last cycles without it and with it.

```
ENCUT = 450
LREAL = Auto
NBANDS = 176
ISMEAR = 0
SIGMA = 0.03
METAGGA = R2SCAN
ICORELEVEL = 2
CLNT = 1
CLN = 1
CLL = 0
CLZ = 1
NELECT = 334.0

       N       E                     dE             d eps       ncg     rms          rms(c)
DAV:   8    -0.675101648680E+03    0.42090E-04   -0.73815E-04  3360   0.320E-01    0.232E-02
DAV:   9    -0.675101661973E+03   -0.13293E-04   -0.29895E-04  2940   0.983E-02
   1 F= -.67510166E+03 E0= -.67510166E+03  d E =-.537735E-14
the core state eigenenergies are
   1-  1s    -48.6189

       N       E                     dE             d eps       ncg     rms          rms(c)
DAV:  13    -0.666932803412E+03    0.64220E-04   -0.45331E-04  3195   0.123E-01    0.938E-02
DAV:  14    -0.666932765157E+03    0.38256E-04   -0.58691E-04  3570   0.151E-01
   1 F= -.66693277E+03 E0= -.66693277E+03  d E =-.648191E-11
```

VASP's list of core levels for the supercell without the hole has it at -48.6189 eV. So the hole adds (-666.933) − (-675.102) + (-48.619) + 0.389 = -40.061 eV to the level's depth.

A hole in Li2's 1s shell, on a 2×2×2 mesh. The settings with the hole are below, and then the last cycles without it and with it.

```
ENCUT = 450
LREAL = Auto
NBANDS = 176
ISMEAR = 0
SIGMA = 0.03
METAGGA = R2SCAN
ICORELEVEL = 2
CLNT = 1
CLN = 1
CLL = 0
CLZ = 1
NELECT = 334.0

       N       E                     dE             d eps       ncg     rms          rms(c)
DAV:   8    -0.675102526405E+03    0.42053E-04   -0.73836E-04  3360   0.321E-01    0.233E-02
DAV:   9    -0.675102539618E+03   -0.13213E-04   -0.29918E-04  2940   0.990E-02
   1 F= -.67510254E+03 E0= -.67510254E+03  d E =-.145546E-14
the core state eigenenergies are
   1-  1s    -48.7016

       N       E                     dE             d eps       ncg     rms          rms(c)
DAV:  13    -0.666927148079E+03    0.27821E-03   -0.11381E-03  3900   0.325E-01    0.998E-02
DAV:  14    -0.666927132527E+03    0.15552E-04   -0.55772E-04  3570   0.149E-01
   1 F= -.66692713E+03 E0= -.66692713E+03  d E =-.376459E-21
```

VASP's list of core levels for the supercell without the hole has it at -48.7016 eV. So the hole adds (-666.927) − (-675.103) + (-48.702) + 0.389 = -40.137 eV to the level's depth.

A hole in Li6's 1s shell, on a 2×2×2 mesh. The settings with the hole are below, and then the last cycles without it and with it.

```
ENCUT = 450
LREAL = Auto
NBANDS = 176
ISMEAR = 0
SIGMA = 0.03
METAGGA = R2SCAN
ICORELEVEL = 2
CLNT = 1
CLN = 1
CLL = 0
CLZ = 1
NELECT = 334.0

       N       E                     dE             d eps       ncg     rms          rms(c)
DAV:   8    -0.675102454082E+03    0.43268E-04   -0.74020E-04  3360   0.322E-01    0.233E-02
DAV:   9    -0.675102467577E+03   -0.13495E-04   -0.30174E-04  2940   0.988E-02
   1 F= -.67510247E+03 E0= -.67510247E+03  d E =-.578259E-14
the core state eigenenergies are
   1-  1s    -48.3641

       N       E                     dE             d eps       ncg     rms          rms(c)
DAV:  22    -0.667369030929E+03    0.13078E-03   -0.13106E-03  2910   0.654E-02    0.358E-03
DAV:  23    -0.667369046677E+03   -0.15748E-04   -0.22624E-04  2580   0.289E-02
   1 F= -.66736905E+03 E0= -.66736905E+03  d E =-.300942E-13
```

VASP's list of core levels for the supercell without the hole has it at -48.3641 eV. So the hole adds (-667.369) − (-675.102) + (-48.364) + 0.389 = -40.242 eV to the level's depth.

A hole in Na1's 1s shell, on a 2×2×2 mesh. The settings with the hole are below, and then the last cycles without it and with it.

```
ENCUT = 450
LREAL = Auto
NBANDS = 179
ISMEAR = 0
SIGMA = 0.03
NELECT = 340.0
METAGGA = R2SCAN
ICORELEVEL = 2
CLNT = 2
CLN = 1
CLL = 0
CLZ = 1

       N       E                     dE             d eps       ncg     rms          rms(c)
DAV:   8    -0.675088307461E+03    0.56173E-04   -0.11035E-03  4200   0.440E-01    0.334E-02
DAV:   9    -0.675088292850E+03    0.14611E-04   -0.19609E-04  2490   0.147E-01
   1 F= -.67508829E+03 E0= -.67508829E+03  d E =-.167782E-15
the core state eigenenergies are
   8-  1s  -1045.9861  2s    -55.1233

       N       E                     dE             d eps       ncg     rms          rms(c)
DAV:  14    -0.857873752140E+03   -0.81864E-05   -0.67136E-04  3135   0.779E-02    0.269E-01
DAV:  15    -0.857873722973E+03    0.29166E-04   -0.21559E-05  1800   0.475E-02
   1 F= -.85787372E+03 E0= -.85787372E+03  d E =-.178374E-33
```

VASP's list of core levels for the supercell without the hole has it at -1045.9861 eV. So the hole adds (-857.874) − (-675.088) + (-1045.986) + 0.389 = -1228.383 eV to the level's depth.

A hole in Na2's 1s shell, on a 2×2×2 mesh. The settings with the hole are below, and then the last cycles without it and with it.

```
ENCUT = 450
LREAL = Auto
NBANDS = 179
ISMEAR = 0
SIGMA = 0.03
NELECT = 340.0
METAGGA = R2SCAN
ICORELEVEL = 2
CLNT = 2
CLN = 1
CLL = 0
CLZ = 1

       N       E                     dE             d eps       ncg     rms          rms(c)
DAV:   8    -0.675077389747E+03    0.56903E-04   -0.10970E-03  4215   0.459E-01    0.338E-02
DAV:   9    -0.675077368959E+03    0.20788E-04   -0.17594E-04  2370   0.166E-01
   1 F= -.67507737E+03 E0= -.67507737E+03  d E =-.157276E-20
the core state eigenenergies are
   8-  1s  -1045.7285  2s    -54.8925

       N       E                     dE             d eps       ncg     rms          rms(c)
DAV:  17    -0.858195692447E+03    0.19720E-03   -0.46956E-04  3420   0.727E-02    0.219E-02
DAV:  18    -0.858195727921E+03   -0.35473E-04   -0.41265E-05  1920   0.318E-02
   1 F= -.85819573E+03 E0= -.85819573E+03  d E =-.128687E-42
```

VASP's list of core levels for the supercell without the hole has it at -1045.7285 eV. So the hole adds (-858.196) − (-675.077) + (-1045.728) + 0.389 = -1228.458 eV to the level's depth.

A hole in Na3's 1s shell, on a 2×2×2 mesh. The settings with the hole are below, and then the last cycles without it and with it.

```
ENCUT = 450
LREAL = Auto
NBANDS = 179
ISMEAR = 0
SIGMA = 0.03
NELECT = 340.0
METAGGA = R2SCAN
ICORELEVEL = 2
CLNT = 2
CLN = 1
CLL = 0
CLZ = 1

       N       E                     dE             d eps       ncg     rms          rms(c)
DAV:   8    -0.675083576966E+03    0.87203E-04   -0.12138E-03  4215   0.492E-01    0.343E-02
DAV:   9    -0.675083558327E+03    0.18639E-04   -0.23537E-04  2700   0.161E-01
   1 F= -.67508356E+03 E0= -.67508356E+03  d E =-.558204E-18
the core state eigenenergies are
   8-  1s  -1045.9074  2s    -55.0593

       N       E                     dE             d eps       ncg     rms          rms(c)
DAV:  17    -0.858011667265E+03    0.53021E-03   -0.98609E-04  3705   0.107E-01    0.257E-02
DAV:  18    -0.858011610776E+03    0.56489E-04   -0.12956E-04  2280   0.600E-02
   1 F= -.85801161E+03 E0= -.85801161E+03  d E =-.114413E-15
```

VASP's list of core levels for the supercell without the hole has it at -1045.9074 eV. So the hole adds (-858.012) − (-675.084) + (-1045.907) + 0.389 = -1228.447 eV to the level's depth.

A hole in Na4's 1s shell, on a 2×2×2 mesh. The settings with the hole are below, and then the last cycles without it and with it.

```
ENCUT = 450
LREAL = Auto
NBANDS = 179
ISMEAR = 0
SIGMA = 0.03
NELECT = 340.0
METAGGA = R2SCAN
ICORELEVEL = 2
CLNT = 2
CLN = 1
CLL = 0
CLZ = 1

       N       E                     dE             d eps       ncg     rms          rms(c)
DAV:   8    -0.675089642246E+03    0.61611E-04   -0.10990E-03  4185   0.457E-01    0.338E-02
DAV:   9    -0.675089619820E+03    0.22426E-04   -0.17342E-04  2325   0.168E-01
   1 F= -.67508962E+03 E0= -.67508962E+03  d E =-.979542E-12
the core state eigenenergies are
   8-  1s  -1046.2149  2s    -55.3510

       N       E                     dE             d eps       ncg     rms          rms(c)
DAV:  14    -0.857703791107E+03    0.50098E-04   -0.16123E-03  4290   0.136E-01    0.101E-01
DAV:  15    -0.857703793593E+03   -0.24853E-05   -0.99142E-05  2175   0.102E-01
   1 F= -.85770379E+03 E0= -.85770379E+03  d E =-.127342E-27
```

VASP's list of core levels for the supercell without the hole has it at -1046.2149 eV. So the hole adds (-857.704) − (-675.090) + (-1046.215) + 0.389 = -1228.440 eV to the level's depth.

A hole in Na6's 1s shell, on a 2×2×2 mesh. The settings with the hole are below, and then the last cycles without it and with it.

```
ENCUT = 450
LREAL = Auto
NBANDS = 179
ISMEAR = 0
SIGMA = 0.03
NELECT = 340.0
METAGGA = R2SCAN
ICORELEVEL = 2
CLNT = 2
CLN = 1
CLL = 0
CLZ = 1

       N       E                     dE             d eps       ncg     rms          rms(c)
DAV:   8    -0.675088960450E+03    0.61294E-04   -0.10517E-03  4140   0.391E-01    0.338E-02
DAV:   9    -0.675088950570E+03    0.98799E-05   -0.27134E-04  2670   0.152E-01
   1 F= -.67508895E+03 E0= -.67508895E+03  d E =-.126689E-14
the core state eigenenergies are
   8-  1s  -1046.1347  2s    -55.2740

       N       E                     dE             d eps       ncg     rms          rms(c)
DAV:  14    -0.857728688206E+03    0.16383E-03   -0.11615E-03  4110   0.149E-01    0.123E-01
DAV:  15    -0.857728641976E+03    0.46230E-04   -0.11950E-04  1980   0.562E-02
   1 F= -.85772864E+03 E0= -.85772864E+03  d E =-.391608E-11
```

VASP's list of core levels for the supercell without the hole has it at -1046.1347 eV. So the hole adds (-857.729) − (-675.089) + (-1046.135) + 0.389 = -1228.386 eV to the level's depth.

A hole in Na7's 1s shell, on a 2×2×2 mesh. The settings with the hole are below, and then the last cycles without it and with it.

```
ENCUT = 450
LREAL = Auto
NBANDS = 179
ISMEAR = 0
SIGMA = 0.03
NELECT = 340.0
METAGGA = R2SCAN
ICORELEVEL = 2
CLNT = 2
CLN = 1
CLL = 0
CLZ = 1

       N       E                     dE             d eps       ncg     rms          rms(c)
DAV:   8    -0.675079873429E+03    0.82887E-04   -0.11502E-03  4170   0.482E-01    0.333E-02
DAV:   9    -0.675079853956E+03    0.19474E-04   -0.20780E-04  2535   0.157E-01
   1 F= -.67507985E+03 E0= -.67507985E+03  d E =-.380361E-16
the core state eigenenergies are
   8-  1s  -1045.7712  2s    -54.9289

       N       E                     dE             d eps       ncg     rms          rms(c)
DAV:  17    -0.858135901823E+03   -0.83807E-04   -0.18224E-04  2385   0.566E-02    0.236E-02
DAV:  18    -0.858135865491E+03    0.36332E-04   -0.40963E-05  1920   0.372E-02
   1 F= -.85813587E+03 E0= -.85813587E+03  d E =-.210136E-32
```

VASP's list of core levels for the supercell without the hole has it at -1045.7712 eV. So the hole adds (-858.136) − (-675.080) + (-1045.771) + 0.389 = -1228.438 eV to the level's depth.

A hole in Na8's 1s shell, on a 2×2×2 mesh. The settings with the hole are below, and then the last cycles without it and with it.

```
ENCUT = 450
LREAL = Auto
NBANDS = 179
ISMEAR = 0
SIGMA = 0.03
NELECT = 340.0
METAGGA = R2SCAN
ICORELEVEL = 2
CLNT = 2
CLN = 1
CLL = 0
CLZ = 1

       N       E                     dE             d eps       ncg     rms          rms(c)
DAV:   8    -0.675090136886E+03    0.69825E-04   -0.12441E-03  4245   0.388E-01    0.338E-02
DAV:   9    -0.675090121615E+03    0.15271E-04   -0.13965E-04  2115   0.166E-01
   1 F= -.67509012E+03 E0= -.67509012E+03  d E =-.163581E-12
the core state eigenenergies are
   8-  1s  -1046.2582  2s    -55.3932

       N       E                     dE             d eps       ncg     rms          rms(c)
DAV:  18    -0.857600528860E+03    0.94456E-03   -0.41073E-03  3630   0.118E-01    0.697E-02
DAV:  19    -0.857600537343E+03   -0.84830E-05   -0.35202E-04  2640   0.602E-02
   1 F= -.85760054E+03 E0= -.85760054E+03  d E =-.109996E-24
```

VASP's list of core levels for the supercell without the hole has it at -1046.2582 eV. So the hole adds (-857.601) − (-675.090) + (-1046.258) + 0.389 = -1228.380 eV to the level's depth.

A hole in Cu1's 2p shell, on a 2×2×2 mesh. The settings with the hole are below, and then the last cycles without it and with it.

```
ENCUT = 450
LREAL = Auto
NBANDS = 176
ISMEAR = 0
SIGMA = 0.03
METAGGA = R2SCAN
ICORELEVEL = 2
CLNT = 3
CLN = 2
CLL = 1
CLZ = 1
NELECT = 334.0

       N       E                     dE             d eps       ncg     rms          rms(c)
DAV:   8    -0.675120468755E+03    0.77526E-04   -0.13320E-03  4256   0.416E-01    0.449E-02
DAV:   9    -0.675120459458E+03    0.92977E-05   -0.33046E-04  2408   0.233E-01
   1 F= -.67512046E+03 E0= -.67512046E+03  d E =-.254306E-14
the core state eigenenergies are
  16-  1s  -8905.8433  2s  -1076.1710  2p   -931.8234  3s   -116.5806  3p    -73.2409

       N       E                     dE             d eps       ncg     rms          rms(c)
DAV:  15    -0.944471059646E+03   -0.77275E-04   -0.11190E-03  3416   0.109E-01    0.127E-01
DAV:  16    -0.944471025891E+03    0.33755E-04   -0.35771E-05  1688   0.588E-02
   1 F= -.94447103E+03 E0= -.94447103E+03  d E =-.305623E-20
```

VASP's list of core levels for the supercell without the hole has it at -931.8234 eV. So the hole adds (-944.471) − (-675.120) + (-931.823) + 0.389 = -1200.785 eV to the level's depth.

A hole in Cu2's 2p shell, on a 2×2×2 mesh. The settings with the hole are below, and then the last cycles without it and with it.

```
ENCUT = 450
LREAL = Auto
NBANDS = 176
ISMEAR = 0
SIGMA = 0.03
METAGGA = R2SCAN
ICORELEVEL = 2
CLNT = 3
CLN = 2
CLL = 1
CLZ = 1
NELECT = 334.0

       N       E                     dE             d eps       ncg     rms          rms(c)
DAV:   8    -0.675118822976E+03    0.11838E-03   -0.13216E-03  4392   0.383E-01    0.477E-02
DAV:   9    -0.675118815334E+03    0.76417E-05   -0.39057E-04  2648   0.258E-01
   1 F= -.67511882E+03 E0= -.67511882E+03  d E =-.111219E-11
the core state eigenenergies are
  16-  1s  -8906.0228  2s  -1076.3336  2p   -931.9873  3s   -116.7496  3p    -73.4103

       N       E                     dE             d eps       ncg     rms          rms(c)
DAV:  15    -0.944350520957E+03    0.69283E-04   -0.73284E-04  3664   0.162E-01    0.745E-02
DAV:  16    -0.944350477800E+03    0.43157E-04   -0.16289E-04  1976   0.783E-02
   1 F= -.94435048E+03 E0= -.94435048E+03  d E =-.387071E-13
```

VASP's list of core levels for the supercell without the hole has it at -931.9873 eV. So the hole adds (-944.350) − (-675.119) + (-931.987) + 0.389 = -1200.830 eV to the level's depth.

A hole in Cu3's 2p shell, on a 2×2×2 mesh. The settings with the hole are below, and then the last cycles without it and with it.

```
ENCUT = 450
LREAL = Auto
NBANDS = 176
ISMEAR = 0
SIGMA = 0.03
METAGGA = R2SCAN
ICORELEVEL = 2
CLNT = 3
CLN = 2
CLL = 1
CLZ = 1
NELECT = 334.0

       N       E                     dE             d eps       ncg     rms          rms(c)
DAV:   8    -0.675126017305E+03    0.58312E-04   -0.14809E-03  4216   0.415E-01    0.509E-02
DAV:   9    -0.675125988085E+03    0.29220E-04   -0.34339E-04  2344   0.260E-01
   1 F= -.67512599E+03 E0= -.67512599E+03  d E =-.112024E-16
the core state eigenenergies are
  16-  1s  -8907.3208  2s  -1077.6937  2p   -933.3480  3s   -117.7998  3p    -74.4310

       N       E                     dE             d eps       ncg     rms          rms(c)
DAV:  16    -0.943738237419E+03    0.20597E-04   -0.13090E-03  3896   0.154E-01    0.162E-01
DAV:  17    -0.943738187879E+03    0.49539E-04   -0.17322E-04  1960   0.939E-02
   1 F= -.94373819E+03 E0= -.94373819E+03  d E =-.648094E-11
```

VASP's list of core levels for the supercell without the hole has it at -933.3480 eV. So the hole adds (-943.738) − (-675.126) + (-933.348) + 0.389 = -1201.571 eV to the level's depth.

A hole in Cu4's 2p shell, on a 2×2×2 mesh. The settings with the hole are below, and then the last cycles without it and with it.

```
ENCUT = 450
LREAL = Auto
NBANDS = 176
ISMEAR = 0
SIGMA = 0.03
METAGGA = R2SCAN
ICORELEVEL = 2
CLNT = 3
CLN = 2
CLL = 1
CLZ = 1
NELECT = 334.0

       N       E                     dE             d eps       ncg     rms          rms(c)
DAV:   8    -0.675122710811E+03    0.11564E-03   -0.15051E-03  4272   0.490E-01    0.529E-02
DAV:   9    -0.675122692386E+03    0.18426E-04   -0.48897E-04  2752   0.282E-01
   1 F= -.67512269E+03 E0= -.67512269E+03  d E =-.180884E-17
the core state eigenenergies are
  16-  1s  -8906.7195  2s  -1077.0677  2p   -932.7215  3s   -117.3085  3p    -73.9522

       N       E                     dE             d eps       ncg     rms          rms(c)
DAV:  17    -0.944051272941E+03   -0.28562E-04   -0.13650E-03  4064   0.154E-01    0.577E-02
DAV:  18    -0.944051253101E+03    0.19840E-04   -0.21691E-04  2184   0.942E-02
   1 F= -.94405125E+03 E0= -.94405125E+03  d E =-.208398E-16
```

VASP's list of core levels for the supercell without the hole has it at -932.7215 eV. So the hole adds (-944.051) − (-675.123) + (-932.721) + 0.389 = -1201.261 eV to the level's depth.

A hole in Cu5's 2p shell, on a 2×2×2 mesh. The settings with the hole are below, and then the last cycles without it and with it.

```
ENCUT = 450
LREAL = Auto
NBANDS = 176
ISMEAR = 0
SIGMA = 0.03
METAGGA = R2SCAN
ICORELEVEL = 2
CLNT = 3
CLN = 2
CLL = 1
CLZ = 1
NELECT = 334.0

       N       E                     dE             d eps       ncg     rms          rms(c)
DAV:   8    -0.675122642178E+03    0.55625E-04   -0.13678E-03  4064   0.416E-01    0.554E-02
DAV:   9    -0.675122591485E+03    0.50693E-04   -0.40224E-04  2392   0.294E-01
   1 F= -.67512259E+03 E0= -.67512259E+03  d E =-.320482E-16
the core state eigenenergies are
  16-  1s  -8906.7845  2s  -1077.1105  2p   -932.7646  3s   -117.4248  3p    -74.0733

       N       E                     dE             d eps       ncg     rms          rms(c)
DAV:  15    -0.943929273241E+03   -0.20678E-03   -0.29299E-03  3824   0.176E-01    0.779E-02
DAV:  16    -0.943929256137E+03    0.17104E-04   -0.11436E-04  1872   0.675E-02
   1 F= -.94392926E+03 E0= -.94392926E+03  d E =-.966292E-19
```

VASP's list of core levels for the supercell without the hole has it at -932.7646 eV. So the hole adds (-943.929) − (-675.123) + (-932.765) + 0.389 = -1201.183 eV to the level's depth.

A hole in Cu6's 2p shell, on a 2×2×2 mesh. The settings with the hole are below, and then the last cycles without it and with it.

```
ENCUT = 450
LREAL = Auto
NBANDS = 176
ISMEAR = 0
SIGMA = 0.03
METAGGA = R2SCAN
ICORELEVEL = 2
CLNT = 3
CLN = 2
CLL = 1
CLZ = 1
NELECT = 334.0

       N       E                     dE             d eps       ncg     rms          rms(c)
DAV:   8    -0.675131503549E+03    0.80713E-04   -0.11084E-03  4600   0.291E-01    0.335E-02
DAV:   9    -0.675131503065E+03    0.48348E-06   -0.21725E-04  2128   0.162E-01
   1 F= -.67513150E+03 E0= -.67513150E+03  d E =-.203892E-12
the core state eigenenergies are
  16-  1s  -8907.9475  2s  -1078.3405  2p   -933.9961  3s   -118.2925  3p    -74.9092

       N       E                     dE             d eps       ncg     rms          rms(c)
DAV:  19    -0.943340877940E+03    0.12945E-03   -0.67673E-04  3712   0.218E-01    0.743E-02
DAV:  20    -0.943340837506E+03    0.40433E-04   -0.21211E-04  2104   0.583E-02
   1 F= -.94334084E+03 E0= -.94334084E+03  d E =-.361840E-20
```

VASP's list of core levels for the supercell without the hole has it at -933.9961 eV. So the hole adds (-943.341) − (-675.132) + (-933.996) + 0.389 = -1201.817 eV to the level's depth.

A hole in Cu8's 2p shell, on a 2×2×2 mesh. The settings with the hole are below, and then the last cycles without it and with it.

```
ENCUT = 450
LREAL = Auto
NBANDS = 176
ISMEAR = 0
SIGMA = 0.03
METAGGA = R2SCAN
ICORELEVEL = 2
CLNT = 3
CLN = 2
CLL = 1
CLZ = 1
NELECT = 334.0

       N       E                     dE             d eps       ncg     rms          rms(c)
DAV:   8    -0.675121754607E+03    0.10454E-03   -0.12559E-03  4304   0.382E-01    0.437E-02
DAV:   9    -0.675121752939E+03    0.16679E-05   -0.34197E-04  2456   0.210E-01
   1 F= -.67512175E+03 E0= -.67512175E+03  d E =-.176832E-11
the core state eigenenergies are
  16-  1s  -8906.2036  2s  -1076.5266  2p   -932.1800  3s   -116.9084  3p    -73.5664

       N       E                     dE             d eps       ncg     rms          rms(c)
DAV:  16    -0.944156371927E+03    0.89385E-04   -0.23987E-04  1872   0.149E-01    0.456E-02
DAV:  17    -0.944156342070E+03    0.29857E-04   -0.54637E-04  3184   0.143E-01
   1 F= -.94415634E+03 E0= -.94415634E+03  d E =-.845041E-15
```

VASP's list of core levels for the supercell without the hole has it at -932.1800 eV. So the hole adds (-944.156) − (-675.122) + (-932.180) + 0.389 = -1200.826 eV to the level's depth.

A hole in Ga1's 2p shell, on a 2×2×2 mesh. The settings with the hole are below, and then the last cycles without it and with it.

```
ENCUT = 450
LREAL = Auto
NBANDS = 181
ISMEAR = 0
SIGMA = 0.03
NELECT = 344.0
METAGGA = R2SCAN
ICORELEVEL = 2
CLNT = 4
CLN = 2
CLL = 1
CLZ = 1

       N       E                     dE             d eps       ncg     rms          rms(c)
DAV:   8    -0.675097702652E+03    0.10903E-03   -0.13685E-03  4320   0.406E-01    0.386E-02
DAV:   9    -0.675097698811E+03    0.38410E-05   -0.34285E-04  2432   0.199E-01
   1 F= -.67509770E+03 E0= -.67509770E+03  d E =-.760685E-14
the core state eigenenergies are
  24-  1s -10289.2036  2s  -1277.7019  2p  -1115.5048  3s   -150.7584  3p   -100.7072

       N       E                     dE             d eps       ncg     rms          rms(c)
DAV:  13    -0.103214528265E+04   -0.10656E-03   -0.32269E-03  4352   0.280E-01    0.951E-02
DAV:  14    -0.103214525070E+04    0.31948E-04   -0.21689E-04  2288   0.913E-02
   1 F= -.10321453E+04 E0= -.10321453E+04  d E =-.380593E-27
```

VASP's list of core levels for the supercell without the hole has it at -1115.5048 eV. So the hole adds (-1032.145) − (-675.098) + (-1115.505) + 0.389 = -1472.164 eV to the level's depth.

A hole in Ga2's 2p shell, on a 2×2×2 mesh. The settings with the hole are below, and then the last cycles without it and with it.

```
ENCUT = 450
LREAL = Auto
NBANDS = 181
ISMEAR = 0
SIGMA = 0.03
NELECT = 344.0
METAGGA = R2SCAN
ICORELEVEL = 2
CLNT = 4
CLN = 2
CLL = 1
CLZ = 1

       N       E                     dE             d eps       ncg     rms          rms(c)
DAV:   8    -0.675120239713E+03    0.12137E-03   -0.14084E-03  4328   0.434E-01    0.391E-02
DAV:   9    -0.675120239736E+03   -0.23014E-07   -0.38851E-04  2520   0.194E-01
   1 F= -.67512024E+03 E0= -.67512024E+03  d E =-.174611E-15
the core state eigenenergies are
  24-  1s -10289.0345  2s  -1277.5343  2p  -1115.3394  3s   -150.5505  3p   -100.5036

       N       E                     dE             d eps       ncg     rms          rms(c)
DAV:  16    -0.103189457391E+04    0.30388E-04   -0.16028E-03  4000   0.292E-01    0.316E-02
DAV:  17    -0.103189460558E+04   -0.31676E-04   -0.42903E-04  2480   0.143E-01
   1 F= -.10318946E+04 E0= -.10318946E+04  d E =-.399154E-14
```

VASP's list of core levels for the supercell without the hole has it at -1115.3394 eV. So the hole adds (-1031.895) − (-675.120) + (-1115.339) + 0.389 = -1471.725 eV to the level's depth.

A hole in Ga4's 2p shell, on a 2×2×2 mesh. The settings with the hole are below, and then the last cycles without it and with it.

```
ENCUT = 450
LREAL = Auto
NBANDS = 181
ISMEAR = 0
SIGMA = 0.03
NELECT = 344.0
METAGGA = R2SCAN
ICORELEVEL = 2
CLNT = 4
CLN = 2
CLL = 1
CLZ = 1

       N       E                     dE             d eps       ncg     rms          rms(c)
DAV:   8    -0.675100461942E+03    0.11689E-03   -0.13737E-03  4304   0.406E-01    0.383E-02
DAV:   9    -0.675100462078E+03   -0.13575E-06   -0.35945E-04  2512   0.188E-01
   1 F= -.67510046E+03 E0= -.67510046E+03  d E =-.108787E-14
the core state eigenenergies are
  24-  1s -10289.2788  2s  -1277.7756  2p  -1115.5790  3s   -150.8246  3p   -100.7739

       N       E                     dE             d eps       ncg     rms          rms(c)
DAV:  15    -0.103211058632E+04    0.50745E-04   -0.60880E-04  2664   0.311E-01    0.357E-02
DAV:  16    -0.103211062261E+04   -0.36290E-04   -0.47386E-04  3096   0.143E-01
   1 F= -.10321106E+04 E0= -.10321106E+04  d E =-.926575E-17
```

VASP's list of core levels for the supercell without the hole has it at -1115.5790 eV. So the hole adds (-1032.111) − (-675.100) + (-1115.579) + 0.389 = -1472.200 eV to the level's depth.

A hole in Ga6's 2p shell, on a 2×2×2 mesh. The settings with the hole are below, and then the last cycles without it and with it.

```
ENCUT = 450
LREAL = Auto
NBANDS = 181
ISMEAR = 0
SIGMA = 0.03
NELECT = 344.0
METAGGA = R2SCAN
ICORELEVEL = 2
CLNT = 4
CLN = 2
CLL = 1
CLZ = 1

       N       E                     dE             d eps       ncg     rms          rms(c)
DAV:   8    -0.675120043944E+03    0.10529E-03   -0.14416E-03  4472   0.357E-01    0.378E-02
DAV:   9    -0.675120047351E+03   -0.34070E-05   -0.30125E-04  2432   0.177E-01
   1 F= -.67512005E+03 E0= -.67512005E+03  d E =-.695463E-12
the core state eigenenergies are
  24-  1s -10289.3214  2s  -1277.8235  2p  -1115.6282  3s   -150.8385  3p   -100.7909

       N       E                     dE             d eps       ncg     rms          rms(c)
DAV:  16    -0.103187123956E+04   -0.58939E-04   -0.15601E-03  4472   0.201E-01    0.381E-02
DAV:  17    -0.103187124053E+04   -0.96940E-06   -0.12429E-04  1792   0.513E-02
   1 F= -.10318712E+04 E0= -.10318712E+04  d E =-.225917E-27
```

VASP's list of core levels for the supercell without the hole has it at -1115.6282 eV. So the hole adds (-1031.871) − (-675.120) + (-1115.628) + 0.389 = -1471.991 eV to the level's depth.

A hole in Ga7's 2p shell, on a 2×2×2 mesh. The settings with the hole are below, and then the last cycles without it and with it.

```
ENCUT = 450
LREAL = Auto
NBANDS = 181
ISMEAR = 0
SIGMA = 0.03
NELECT = 344.0
METAGGA = R2SCAN
ICORELEVEL = 2
CLNT = 4
CLN = 2
CLL = 1
CLZ = 1

       N       E                     dE             d eps       ncg     rms          rms(c)
DAV:   8    -0.675085611097E+03    0.12591E-03   -0.15007E-03  4560   0.430E-01    0.390E-02
DAV:   9    -0.675085614995E+03   -0.38982E-05   -0.38465E-04  2576   0.190E-01
   1 F= -.67508561E+03 E0= -.67508561E+03  d E =-.989757E-14
the core state eigenenergies are
  24-  1s -10289.6302  2s  -1278.1162  2p  -1115.9183  3s   -151.2142  3p   -101.1612

       N       E                     dE             d eps       ncg     rms          rms(c)
DAV:  15    -0.103203274243E+04    0.60151E-04   -0.18175E-04  2104   0.175E-01    0.510E-02
DAV:  16    -0.103203274039E+04    0.20400E-05   -0.55021E-04  3576   0.121E-01
   1 F= -.10320327E+04 E0= -.10320327E+04  d E =-.508365E-12
```

VASP's list of core levels for the supercell without the hole has it at -1115.9183 eV. So the hole adds (-1032.033) − (-675.086) + (-1115.918) + 0.389 = -1472.477 eV to the level's depth.

A hole in Br11's 3d shell, on a 2×2×2 mesh. The settings with the hole are below, and then the last cycles without it and with it.

```
ENCUT = 450
LREAL = Auto
NBANDS = 176
ISMEAR = 0
SIGMA = 0.03
METAGGA = R2SCAN
ICORELEVEL = 2
CLNT = 5
CLN = 3
CLL = 2
CLZ = 1
NELECT = 334.0

       N       E                     dE             d eps       ncg     rms          rms(c)
DAV:   8    -0.675113623725E+03    0.74219E-04   -0.15467E-03  4048   0.585E-01    0.435E-02
DAV:   9    -0.675113603322E+03    0.20403E-04   -0.43917E-04  2848   0.240E-01
   1 F= -.67511360E+03 E0= -.67511360E+03  d E =-.523889E-11
the core state eigenenergies are
  31-  1s -13386.2661  2s  -1751.7699  2p  -1548.7789  3s   -241.8873  3p   -176.5360
       3d    -67.9515

       N       E                     dE             d eps       ncg     rms          rms(c)
DAV:  14    -0.741666075193E+03   -0.17280E-03   -0.22973E-03  3992   0.207E-01    0.109E-01
DAV:  15    -0.741666016343E+03    0.58850E-04   -0.19462E-04  2280   0.152E-01
   1 F= -.74166602E+03 E0= -.74166602E+03  d E =-.331799E-21
```

VASP's list of core levels for the supercell without the hole has it at -67.9515 eV. So the hole adds (-741.666) − (-675.114) + (-67.951) + 0.389 = -134.115 eV to the level's depth.

A hole in Br14's 3d shell, on a 2×2×2 mesh. The settings with the hole are below, and then the last cycles without it and with it.

```
ENCUT = 450
LREAL = Auto
NBANDS = 176
ISMEAR = 0
SIGMA = 0.03
METAGGA = R2SCAN
ICORELEVEL = 2
CLNT = 5
CLN = 3
CLL = 2
CLZ = 1
NELECT = 334.0

       N       E                     dE             d eps       ncg     rms          rms(c)
DAV:   8    -0.675113970622E+03    0.51750E-04   -0.15769E-03  4048   0.580E-01    0.431E-02
DAV:   9    -0.675113949076E+03    0.21546E-04   -0.40679E-04  2752   0.242E-01
   1 F= -.67511395E+03 E0= -.67511395E+03  d E =-.152700E-11
the core state eigenenergies are
  31-  1s -13386.2622  2s  -1751.7686  2p  -1548.7768  3s   -241.8993  3p   -176.5483
       3d    -67.9641

       N       E                     dE             d eps       ncg     rms          rms(c)
DAV:  14    -0.741505897341E+03   -0.11837E-03   -0.94679E-04  3936   0.128E-01    0.542E-02
DAV:  15    -0.741505858442E+03    0.38899E-04   -0.11630E-04  1832   0.820E-02
   1 F= -.74150586E+03 E0= -.74150586E+03  d E =-.319873E-12
```

VASP's list of core levels for the supercell without the hole has it at -67.9641 eV. So the hole adds (-741.506) − (-675.114) + (-67.964) + 0.389 = -133.967 eV to the level's depth.

A hole in Br20's 3d shell, on a 2×2×2 mesh. The settings with the hole are below, and then the last cycles without it and with it.

```
ENCUT = 450
LREAL = Auto
NBANDS = 176
ISMEAR = 0
SIGMA = 0.03
METAGGA = R2SCAN
ICORELEVEL = 2
CLNT = 5
CLN = 3
CLL = 2
CLZ = 1
NELECT = 334.0

       N       E                     dE             d eps       ncg     rms          rms(c)
DAV:   8    -0.675113729735E+03    0.70610E-04   -0.15541E-03  4048   0.584E-01    0.434E-02
DAV:   9    -0.675113710046E+03    0.19688E-04   -0.43632E-04  2848   0.241E-01
   1 F= -.67511371E+03 E0= -.67511371E+03  d E =-.139068E-11
the core state eigenenergies are
  31-  1s -13385.8135  2s  -1751.3198  2p  -1548.3279  3s   -241.4538  3p   -176.1028
       3d    -67.5185

       N       E                     dE             d eps       ncg     rms          rms(c)
DAV:  14    -0.741956404848E+03    0.52352E-04   -0.20481E-03  4136   0.202E-01    0.712E-02
DAV:  15    -0.741956392748E+03    0.12100E-04   -0.30831E-04  2552   0.111E-01
   1 F= -.74195639E+03 E0= -.74195639E+03  d E =-.233859E-13
```

VASP's list of core levels for the supercell without the hole has it at -67.5185 eV. So the hole adds (-741.956) − (-675.114) + (-67.519) + 0.389 = -133.972 eV to the level's depth.

A hole in Br21's 3d shell, on a 2×2×2 mesh. The settings with the hole are below, and then the last cycles without it and with it.

```
ENCUT = 450
LREAL = Auto
NBANDS = 176
ISMEAR = 0
SIGMA = 0.03
METAGGA = R2SCAN
ICORELEVEL = 2
CLNT = 5
CLN = 3
CLL = 2
CLZ = 1
NELECT = 334.0

       N       E                     dE             d eps       ncg     rms          rms(c)
DAV:   8    -0.675113407902E+03    0.61319E-04   -0.15704E-03  4040   0.582E-01    0.444E-02
DAV:   9    -0.675113387525E+03    0.20376E-04   -0.45901E-04  2896   0.253E-01
   1 F= -.67511339E+03 E0= -.67511339E+03  d E =-.190278E-12
the core state eigenenergies are
  31-  1s -13385.7316  2s  -1751.2540  2p  -1548.2604  3s   -241.4026  3p   -176.0523
       3d    -67.4708

       N       E                     dE             d eps       ncg     rms          rms(c)
DAV:  13    -0.741919206351E+03   -0.12963E-03   -0.14680E-03  4016   0.202E-01    0.854E-02
DAV:  14    -0.741919161574E+03    0.44777E-04   -0.71852E-05  1752   0.597E-02
   1 F= -.74191916E+03 E0= -.74191916E+03  d E =-.104837E-19
```

VASP's list of core levels for the supercell without the hole has it at -67.4708 eV. So the hole adds (-741.919) − (-675.113) + (-67.471) + 0.389 = -133.888 eV to the level's depth.

A hole in Br22's 3d shell, on a 2×2×2 mesh. The settings with the hole are below, and then the last cycles without it and with it.

```
ENCUT = 450
LREAL = Auto
NBANDS = 176
ISMEAR = 0
SIGMA = 0.03
METAGGA = R2SCAN
ICORELEVEL = 2
CLNT = 5
CLN = 3
CLL = 2
CLZ = 1
NELECT = 334.0

       N       E                     dE             d eps       ncg     rms          rms(c)
DAV:   8    -0.675113134006E+03    0.72014E-04   -0.15352E-03  4040   0.579E-01    0.432E-02
DAV:   9    -0.675113115356E+03    0.18651E-04   -0.44812E-04  2880   0.243E-01
   1 F= -.67511312E+03 E0= -.67511312E+03  d E =-.496984E-12
the core state eigenenergies are
  31-  1s -13386.2137  2s  -1751.7246  2p  -1548.7326  3s   -241.8568  3p   -176.5059
       3d    -67.9226

       N       E                     dE             d eps       ncg     rms          rms(c)
DAV:  13    -0.741745963031E+03   -0.31835E-04   -0.11353E-03  4032   0.185E-01    0.448E-02
DAV:  14    -0.741745947992E+03    0.15039E-04   -0.14067E-04  1992   0.703E-02
   1 F= -.74174595E+03 E0= -.74174595E+03  d E =-.107211E-12
```

VASP's list of core levels for the supercell without the hole has it at -67.9226 eV. So the hole adds (-741.746) − (-675.113) + (-67.923) + 0.389 = -134.167 eV to the level's depth.

A hole in Br25's 3d shell, on a 2×2×2 mesh. The settings with the hole are below, and then the last cycles without it and with it.

```
ENCUT = 450
LREAL = Auto
NBANDS = 176
ISMEAR = 0
SIGMA = 0.03
METAGGA = R2SCAN
ICORELEVEL = 2
CLNT = 5
CLN = 3
CLL = 2
CLZ = 1
NELECT = 334.0

       N       E                     dE             d eps       ncg     rms          rms(c)
DAV:   8    -0.675114262664E+03    0.56628E-04   -0.13691E-03  3904   0.376E-01    0.321E-02
DAV:   9    -0.675114265942E+03   -0.32783E-05   -0.28941E-04  2272   0.159E-01
   1 F= -.67511427E+03 E0= -.67511427E+03  d E =-.647240E-12
the core state eigenenergies are
  31-  1s -13386.4509  2s  -1751.9428  2p  -1548.9525  3s   -242.0654  3p   -176.7140
       3d    -68.1273

       N       E                     dE             d eps       ncg     rms          rms(c)
DAV:  13    -0.741788684366E+03   -0.71447E-04   -0.15750E-03  4096   0.206E-01    0.474E-02
DAV:  14    -0.741788682343E+03    0.20231E-05   -0.27834E-04  2384   0.157E-01
   1 F= -.74178868E+03 E0= -.74178868E+03  d E =-.117034E-17
```

VASP's list of core levels for the supercell without the hole has it at -68.1273 eV. So the hole adds (-741.789) − (-675.114) + (-68.127) + 0.389 = -134.413 eV to the level's depth.

A hole in Br27's 3d shell, on a 2×2×2 mesh. The settings with the hole are below, and then the last cycles without it and with it.

```
ENCUT = 450
LREAL = Auto
NBANDS = 176
ISMEAR = 0
SIGMA = 0.03
METAGGA = R2SCAN
ICORELEVEL = 2
CLNT = 5
CLN = 3
CLL = 2
CLZ = 1
NELECT = 334.0

       N       E                     dE             d eps       ncg     rms          rms(c)
DAV:   8    -0.675114626391E+03    0.59529E-04   -0.13708E-03  3896   0.379E-01    0.326E-02
DAV:   9    -0.675114628088E+03   -0.16967E-05   -0.29459E-04  2272   0.165E-01
   1 F= -.67511463E+03 E0= -.67511463E+03  d E =-.145484E-11
the core state eigenenergies are
  31-  1s -13386.7038  2s  -1752.1898  2p  -1549.2002  3s   -242.3045  3p   -176.9527
       3d    -68.3651

       N       E                     dE             d eps       ncg     rms          rms(c)
DAV:  16    -0.741279000900E+03    0.72204E-04   -0.44341E-04  2824   0.173E-01    0.463E-02
DAV:  17    -0.741279056889E+03   -0.55989E-04   -0.46146E-04  2840   0.133E-01
   1 F= -.74127906E+03 E0= -.74127906E+03  d E =-.465926E-22
```

VASP's list of core levels for the supercell without the hole has it at -68.3651 eV. So the hole adds (-741.279) − (-675.115) + (-68.365) + 0.389 = -134.141 eV to the level's depth.

A hole in Br28's 3d shell, on a 2×2×2 mesh. The settings with the hole are below, and then the last cycles without it and with it.

```
ENCUT = 450
LREAL = Auto
NBANDS = 176
ISMEAR = 0
SIGMA = 0.03
METAGGA = R2SCAN
ICORELEVEL = 2
CLNT = 5
CLN = 3
CLL = 2
CLZ = 1
NELECT = 334.0

       N       E                     dE             d eps       ncg     rms          rms(c)
DAV:   8    -0.675114011454E+03    0.53017E-04   -0.15001E-03  4008   0.540E-01    0.429E-02
DAV:   9    -0.675113994730E+03    0.16725E-04   -0.45556E-04  2912   0.257E-01
   1 F= -.67511399E+03 E0= -.67511399E+03  d E =-.146418E-11
the core state eigenenergies are
  31-  1s -13386.0205  2s  -1751.5347  2p  -1548.5421  3s   -241.6746  3p   -176.3240
       3d    -67.7412

       N       E                     dE             d eps       ncg     rms          rms(c)
DAV:  14    -0.741912504491E+03   -0.70036E-04   -0.11453E-03  4104   0.195E-01    0.791E-02
DAV:  15    -0.741912477570E+03    0.26922E-04   -0.11831E-04  1816   0.570E-02
   1 F= -.74191248E+03 E0= -.74191248E+03  d E =-.637396E-11
```

VASP's list of core levels for the supercell without the hole has it at -67.7412 eV. So the hole adds (-741.912) − (-675.114) + (-67.741) + 0.389 = -134.151 eV to the level's depth.

| Site | Depth (eV) | Hole taken from | What it adds (eV) | Sum (eV) |
| --- | --- | --- | --- | --- |
| Li1 | 50.381 | Li1 | -40.061 | 10.320 |
| Li2 | 50.465 | Li2 | -40.137 | 10.328 |
| Li3 | 50.188 | Li6 | -40.242 | 9.946 |
| Li4 | 50.356 | Li1 | -40.061 | 10.295 |
| Li5 | 50.145 | Li1 | -40.061 | 10.084 |
| Li6 | 50.126 | Li6 | -40.242 | 9.884 |
| Li7 | 50.192 | Li1 | -40.061 | 10.131 |
| Na1 | 1047.766 | Na1 | -1228.383 | -180.617 |
| Na2 | 1047.508 | Na2 | -1228.458 | -180.950 |
| Na3 | 1047.689 | Na3 | -1228.447 | -180.758 |
| Na4 | 1047.995 | Na4 | -1228.440 | -180.445 |
| Na5 | 1047.699 | Na2 | -1228.458 | -180.759 |
| Na6 | 1047.913 | Na6 | -1228.386 | -180.473 |
| Na7 | 1047.552 | Na7 | -1228.438 | -180.886 |
| Na8 | 1048.036 | Na8 | -1228.380 | -180.344 |
| Cu1 | 933.611 | Cu1 | -1200.785 | -267.174 |
| Cu2 | 933.774 | Cu2 | -1200.830 | -267.056 |
| Cu3 | 935.114 | Cu3 | -1201.571 | -266.457 |
| Cu4 | 934.500 | Cu4 | -1201.261 | -266.761 |
| Cu5 | 934.538 | Cu5 | -1201.183 | -266.644 |
| Cu6 | 935.766 | Cu6 | -1201.817 | -266.051 |
| Cu7 | 933.918 | Cu8 | -1200.826 | -266.908 |
| Cu8 | 933.965 | Cu8 | -1200.826 | -266.861 |
| Ga1 | 1117.322 | Ga1 | -1472.164 | -354.841 |
| Ga2 | 1117.162 | Ga2 | -1471.725 | -354.563 |
| Ga3 | 1117.418 | Ga4 | -1472.200 | -354.782 |
| Ga4 | 1117.397 | Ga4 | -1472.200 | -354.804 |
| Ga5 | 1117.538 | Ga1 | -1472.164 | -354.625 |
| Ga6 | 1117.447 | Ga6 | -1471.991 | -354.544 |
| Ga7 | 1117.730 | Ga7 | -1472.477 | -354.746 |
| Br1 | 69.297 | Br21 | -133.888 | -64.590 |
| Br2 | 69.889 | Br25 | -134.413 | -64.524 |
| Br3 | 69.715 | Br11 | -134.115 | -64.400 |
| Br4 | 69.902 | Br25 | -134.413 | -64.511 |
| Br5 | 69.973 | Br14 | -133.967 | -63.995 |
| Br6 | 69.981 | Br25 | -134.413 | -64.432 |
| Br7 | 69.871 | Br25 | -134.413 | -64.542 |
| Br8 | 69.716 | Br11 | -134.115 | -64.400 |
| Br9 | 69.353 | Br14 | -133.967 | -64.615 |
| Br10 | 69.397 | Br11 | -134.115 | -64.718 |
| Br11 | 69.739 | Br11 | -134.115 | -64.376 |
| Br12 | 69.415 | Br11 | -134.115 | -64.700 |
| Br13 | 69.537 | Br14 | -133.967 | -64.430 |
| Br14 | 69.743 | Br14 | -133.967 | -64.224 |
| Br15 | 69.794 | Br11 | -134.115 | -64.321 |
| Br16 | 69.892 | Br27 | -134.141 | -64.249 |
| Br17 | 70.050 | Br27 | -134.141 | -64.091 |
| Br18 | 69.968 | Br25 | -134.413 | -64.445 |
| Br19 | 69.581 | Br11 | -134.115 | -64.534 |
| Br20 | 69.307 | Br20 | -133.972 | -64.665 |
| Br21 | 69.260 | Br21 | -133.888 | -64.628 |
| Br22 | 69.713 | Br22 | -134.167 | -64.454 |
| Br23 | 69.468 | Br20 | -133.972 | -64.505 |
| Br24 | 69.582 | Br20 | -133.972 | -64.391 |
| Br25 | 69.923 | Br25 | -134.413 | -64.490 |
| Br26 | 70.030 | Br25 | -134.413 | -64.383 |
| Br27 | 70.154 | Br27 | -134.141 | -63.986 |
| Br28 | 69.531 | Br28 | -134.151 | -64.620 |
| Br29 | 69.825 | Br11 | -134.115 | -64.290 |
| Br30 | 69.324 | Br21 | -133.888 | -64.564 |

### NaGaBr4, a competing phase

Within 0.02 Å its space group is P21/c, and its cell of 24 atoms has these vectors in Å, which fix x, y and z: a₁ = (0.0000, -6.9637, 0.0000); a₂ = (-7.6642, 0.0000, 0.0184); a₃ = (0.4645, 0.0000, -13.9362). Each atom's number in VASP's tables for this cell (a supercell has its own), its site and its fractional coordinates are:

(This output is printed above, under “NMR shieldings of Na8Li7Ga7Cu8Br30, polymorph S4”.)

(This table is printed above, under “NMR shieldings of Na8Li7Ga7Cu8Br30, polymorph S4”.)

The ground state in r²SCAN, on a 4×3×2 mesh, where the highest filled level is at -1.1716 and the lowest empty one at 2.8437 eV. Its core levels, by atom, are:

```
       N       E                     dE             d eps       ncg     rms          rms(c)
DAV:  10    -0.302853917804E+03    0.39510E-05   -0.15680E-06  1638   0.116E-02
   1 F= -.30285392E+03 E0= -.30285392E+03  d E =-.586279E-22

the core state eigenenergies are
   1-  1s  -1046.9196  2s    -56.0672
   2-  1s  -1046.9196  2s    -56.0672
   3-  1s  -1046.9196  2s    -56.0672
   4-  1s  -1046.9196  2s    -56.0672
   5-  1s -10291.0262  2s  -1279.4926  2p  -1117.2910  3s   -152.7497  3p   -102.6981
   6-  1s -10291.0262  2s  -1279.4926  2p  -1117.2910  3s   -152.7497  3p   -102.6981
   7-  1s -10291.0262  2s  -1279.4926  2p  -1117.2910  3s   -152.7497  3p   -102.6981
   8-  1s -10291.0262  2s  -1279.4926  2p  -1117.2910  3s   -152.7497  3p   -102.6981
   9-  1s -13387.0791  2s  -1752.5866  2p  -1549.5948  3s   -242.7194  3p   -177.3686
       3d    -68.7847
  10-  1s -13387.2986  2s  -1752.8056  2p  -1549.8139  3s   -242.9362  3p   -177.5854
       3d    -69.0014
  11-  1s -13387.2986  2s  -1752.8056  2p  -1549.8139  3s   -242.9362  3p   -177.5854
       3d    -69.0014
  12-  1s -13387.2986  2s  -1752.8056  2p  -1549.8139  3s   -242.9362  3p   -177.5854
       3d    -69.0014
  13-  1s -13387.2986  2s  -1752.8056  2p  -1549.8139  3s   -242.9362  3p   -177.5854
       3d    -69.0014
  14-  1s -13387.3257  2s  -1752.8351  2p  -1549.8431  3s   -242.9680  3p   -177.6172
       3d    -69.0336
  15-  1s -13387.3257  2s  -1752.8351  2p  -1549.8431  3s   -242.9680  3p   -177.6172
       3d    -69.0336
  16-  1s -13387.3257  2s  -1752.8351  2p  -1549.8431  3s   -242.9680  3p   -177.6172
       3d    -69.0336
  17-  1s -13387.1419  2s  -1752.6510  2p  -1549.6590  3s   -242.7856  3p   -177.4349
       3d    -68.8511
  18-  1s -13387.1419  2s  -1752.6510  2p  -1549.6590  3s   -242.7856  3p   -177.4349
       3d    -68.8511
  19-  1s -13387.1419  2s  -1752.6510  2p  -1549.6590  3s   -242.7856  3p   -177.4349
       3d    -68.8511
  20-  1s -13387.1419  2s  -1752.6510  2p  -1549.6590  3s   -242.7856  3p   -177.4349
       3d    -68.8511
  21-  1s -13387.0791  2s  -1752.5866  2p  -1549.5948  3s   -242.7194  3p   -177.3686
       3d    -68.7847
  22-  1s -13387.0791  2s  -1752.5866  2p  -1549.5948  3s   -242.7194  3p   -177.3686
       3d    -68.7847
  23-  1s -13387.0791  2s  -1752.5866  2p  -1549.5948  3s   -242.7194  3p   -177.3686
       3d    -68.7847
  24-  1s -13387.3257  2s  -1752.8351  2p  -1549.8431  3s   -242.9680  3p   -177.6172
       3d    -69.0336
```

The ground state in LAK, on a 4×3×2 mesh, where the highest filled level is at -1.1453 and the lowest empty one at 3.0825 eV. Its core levels, by atom, are:

```
       N       E                     dE             d eps       ncg     rms          rms(c)
DAV:  10     0.299741422021E+03    0.11275E-05   -0.14354E-06  1704   0.966E-03
   1 F= 0.29974142E+03 E0= 0.29974142E+03  d E =-.125941E-16

the core state eigenenergies are
   1-  1s  -1048.5153  2s    -57.6651
   2-  1s  -1048.5153  2s    -57.6651
   3-  1s  -1048.5153  2s    -57.6651
   4-  1s  -1048.5153  2s    -57.6651
   5-  1s -10303.1734  2s  -1285.3026  2p  -1123.8355  3s   -155.5264  3p   -105.1236
   6-  1s -10303.1734  2s  -1285.3026  2p  -1123.8355  3s   -155.5264  3p   -105.1236
   7-  1s -10303.1734  2s  -1285.3026  2p  -1123.8355  3s   -155.5264  3p   -105.1236
   8-  1s -10303.1734  2s  -1285.3026  2p  -1123.8355  3s   -155.5264  3p   -105.1236
   9-  1s -13402.1401  2s  -1760.3905  2p  -1558.2364  3s   -246.4846  3p   -180.8501
       3d    -71.5679
  10-  1s -13402.3621  2s  -1760.6121  2p  -1558.4581  3s   -246.7038  3p   -181.0692
       3d    -71.7869
  11-  1s -13402.3621  2s  -1760.6121  2p  -1558.4581  3s   -246.7038  3p   -181.0692
       3d    -71.7869
  12-  1s -13402.3621  2s  -1760.6121  2p  -1558.4581  3s   -246.7038  3p   -181.0692
       3d    -71.7869
  13-  1s -13402.3621  2s  -1760.6121  2p  -1558.4581  3s   -246.7038  3p   -181.0692
       3d    -71.7869
  14-  1s -13402.3968  2s  -1760.6479  2p  -1558.4938  3s   -246.7400  3p   -181.1054
       3d    -71.8230
  15-  1s -13402.3968  2s  -1760.6479  2p  -1558.4938  3s   -246.7400  3p   -181.1054
       3d    -71.8230
  16-  1s -13402.3968  2s  -1760.6479  2p  -1558.4938  3s   -246.7400  3p   -181.1054
       3d    -71.8230
  17-  1s -13402.2014  2s  -1760.4532  2p  -1558.2990  3s   -246.5488  3p   -180.9143
       3d    -71.6322
  18-  1s -13402.2014  2s  -1760.4532  2p  -1558.2990  3s   -246.5488  3p   -180.9143
       3d    -71.6322
  19-  1s -13402.2014  2s  -1760.4532  2p  -1558.2990  3s   -246.5488  3p   -180.9143
       3d    -71.6322
  20-  1s -13402.2014  2s  -1760.4532  2p  -1558.2990  3s   -246.5488  3p   -180.9143
       3d    -71.6322
  21-  1s -13402.1401  2s  -1760.3905  2p  -1558.2364  3s   -246.4846  3p   -180.8501
       3d    -71.5679
  22-  1s -13402.1401  2s  -1760.3905  2p  -1558.2364  3s   -246.4846  3p   -180.8501
       3d    -71.5679
  23-  1s -13402.1401  2s  -1760.3905  2p  -1558.2364  3s   -246.4846  3p   -180.8501
       3d    -71.5679
  24-  1s -13402.3968  2s  -1760.6479  2p  -1558.4938  3s   -246.7400  3p   -181.1054
       3d    -71.8230
```

A level's depth is the highest filled level less its own energy:

| Site | Shell | Depth in r²SCAN (eV) | Depth in LAK (eV) |
| --- | --- | --- | --- |
| Na1 | 1s | 1045.748 | 1047.370 |
| Ga1 | 2p | 1116.119 | 1122.690 |
| Br1 | 3d | 67.613 | 70.423 |
| Br2 | 3d | 67.830 | 70.642 |
| Br3 | 3d | 67.862 | 70.678 |
| Br4 | 3d | 67.680 | 70.487 |

Its holes are made in a supercell of 48 atoms, in which a hole's images lie at least 10.4 Å away. The electron leaves the cell, whose charge a uniform background cancels.

The charge's images are screened by the electrons' permittivity, which r²SCAN gives, for independent particles and at zero frequency, as:

```
  frequency dependent      REAL DIELECTRIC FUNCTION (independent particle, no local field effects) density-density
     E(ev)        X           Y           Z          XY          YZ          ZX
  --------------------------------------------------------------------------------------------------------------
    0.000000    3.290774    3.250013    3.330296    0.000000    0.000000    0.030666
```

With it, Ewald's sum for a point charge in this supercell gives 0.529 eV, which the images have taken off the hole's energy and is added back.

A hole in Na1's 1s shell, on a 2×2×2 mesh. The settings with the hole are below, and then the last cycles without it and with it.

```
ENCUT = 450
LREAL = Auto
NBANDS = 139
ISMEAR = 0
SIGMA = 0.03
NELECT = 262.0
METAGGA = R2SCAN
ICORELEVEL = 2
CLNT = 1
CLN = 1
CLL = 0
CLZ = 1

       N       E                     dE             d eps       ncg     rms          rms(c)
DAV:   6    -0.605935131722E+03    0.33555E-03   -0.13010E-03  2344   0.794E-02    0.784E-02
DAV:   7    -0.605935137296E+03   -0.55741E-05   -0.17652E-04  1536   0.304E-02
   1 F= -.60593514E+03 E0= -.60593514E+03  d E =-.224601E-13
the core state eigenenergies are
   1-  1s  -1047.1427  2s    -56.2850

       N       E                     dE             d eps       ncg     rms          rms(c)
DAV:  20    -0.787459555806E+03   -0.14709E-02   -0.20191E-04  1648   0.347E-02    0.461E-01
DAV:  21    -0.787459602700E+03   -0.46894E-04   -0.23441E-05  1324   0.107E-02
   1 F= -.78745960E+03 E0= -.78745960E+03  d E =-.240807E-38
```

VASP's list of core levels for the supercell without the hole has it at -1047.1427 eV. So the hole adds (-787.460) − (-605.935) + (-1047.143) + 0.529 = -1228.139 eV to the level's depth.

A hole in Ga1's 2p shell, on a 2×2×2 mesh. The settings with the hole are below, and then the last cycles without it and with it.

```
ENCUT = 450
LREAL = Auto
NBANDS = 141
ISMEAR = 0
SIGMA = 0.03
NELECT = 266.0
METAGGA = R2SCAN
ICORELEVEL = 2
CLNT = 2
CLN = 2
CLL = 1
CLZ = 1

       N       E                     dE             d eps       ncg     rms          rms(c)
DAV:   6    -0.605931628199E+03    0.16062E-03   -0.11666E-03  2416   0.901E-02    0.753E-02
DAV:   7    -0.605931645702E+03   -0.17503E-04   -0.21608E-04  1872   0.555E-02
   1 F= -.60593165E+03 E0= -.60593165E+03  d E =-.154709E-11
the core state eigenenergies are
   9-  1s -10291.2062  2s  -1279.6724  2p  -1117.4709  3s   -152.9281  3p   -102.8765

       N       E                     dE             d eps       ncg     rms          rms(c)
DAV:  15    -0.960804903333E+03    0.96846E-04   -0.76577E-04  2680   0.113E-01    0.351E-02
DAV:  16    -0.960804932104E+03   -0.28771E-04   -0.42923E-04  2120   0.526E-02
   1 F= -.96080493E+03 E0= -.96080493E+03  d E =-.158770E-22
```

VASP's list of core levels for the supercell without the hole has it at -1117.4709 eV. So the hole adds (-960.805) − (-605.932) + (-1117.471) + 0.529 = -1471.816 eV to the level's depth.

A hole in Br1's 3d shell, on a 2×2×2 mesh. The settings with the hole are below, and then the last cycles without it and with it.

```
ENCUT = 450
LREAL = Auto
NBANDS = 136
ISMEAR = 0
SIGMA = 0.03
METAGGA = R2SCAN
ICORELEVEL = 2
CLNT = 3
CLN = 3
CLL = 2
CLZ = 1
NELECT = 256.0

       N       E                     dE             d eps       ncg     rms          rms(c)
DAV:   6    -0.605960145455E+03    0.26323E-03   -0.12801E-03  2176   0.765E-02    0.792E-02
DAV:   7    -0.605960160938E+03   -0.15483E-04   -0.16793E-04  1280   0.296E-02
   1 F= -.60596016E+03 E0= -.60596016E+03  d E =-.935089E-12
the core state eigenenergies are
  17-  1s -13387.2962  2s  -1752.8031  2p  -1549.8115  3s   -242.9335  3p   -177.5827
       3d    -68.9987

       N       E                     dE             d eps       ncg     rms          rms(c)
DAV:  15    -0.671172576206E+03   -0.93274E-05   -0.65564E-04  2296   0.576E-02    0.529E-02
DAV:  16    -0.671172577950E+03   -0.17444E-05   -0.51397E-05  1280   0.225E-02
   1 F= -.67117258E+03 E0= -.67117258E+03  d E =-.986663E-24
```

VASP's list of core levels for the supercell without the hole has it at -68.9987 eV. So the hole adds (-671.173) − (-605.960) + (-68.999) + 0.529 = -133.682 eV to the level's depth.

A hole in Br3's 3d shell, on a 2×2×2 mesh. The settings with the hole are below, and then the last cycles without it and with it.

```
ENCUT = 450
LREAL = Auto
NBANDS = 136
ISMEAR = 0
SIGMA = 0.03
METAGGA = R2SCAN
ICORELEVEL = 2
CLNT = 3
CLN = 3
CLL = 2
CLZ = 1
NELECT = 256.0

       N       E                     dE             d eps       ncg     rms          rms(c)
DAV:   6    -0.605959792337E+03    0.27054E-03   -0.12959E-03  2176   0.770E-02    0.804E-02
DAV:   7    -0.605959807934E+03   -0.15596E-04   -0.17370E-04  1280   0.299E-02
   1 F= -.60595981E+03 E0= -.60595981E+03  d E =-.953684E-12
the core state eigenenergies are
  17-  1s -13387.5451  2s  -1753.0537  2p  -1550.0619  3s   -243.1842  3p   -177.8333
       3d    -69.2496

       N       E                     dE             d eps       ncg     rms          rms(c)
DAV:  15    -0.670917457291E+03    0.83883E-05   -0.96979E-04  2328   0.750E-02    0.847E-02
DAV:  16    -0.670917432559E+03    0.24733E-04   -0.10052E-04  1352   0.300E-02
   1 F= -.67091743E+03 E0= -.67091743E+03  d E =-.921506E-21
```

VASP's list of core levels for the supercell without the hole has it at -69.2496 eV. So the hole adds (-670.917) − (-605.960) + (-69.250) + 0.529 = -133.679 eV to the level's depth.

| Site | Depth (eV) | Hole taken from | What it adds (eV) | Sum (eV) |
| --- | --- | --- | --- | --- |
| Na1 | 1045.748 | Na1 | -1228.139 | -182.391 |
| Ga1 | 1116.119 | Ga1 | -1471.816 | -355.696 |
| Br1 | 67.613 | Br1 | -133.682 | -66.069 |
| Br2 | 67.830 | Br3 | -133.679 | -65.849 |
| Br3 | 67.862 | Br3 | -133.679 | -65.817 |
| Br4 | 67.680 | Br1 | -133.682 | -66.003 |

### LiBr, a competing phase

Within 0.02 Å its space group is Fm-3m, and its cell of 2 atoms has these vectors in Å, which fix x, y and z: a₁ = (0.0000, 2.7228, 2.7228); a₂ = (2.7228, 0.0000, 2.7228); a₃ = (2.7228, 2.7228, 0.0000). Each atom's number in VASP's tables for this cell (a supercell has its own), its site and its fractional coordinates are:

```
  1 Li1   0.50000 0.50000 0.50000
  2 Br1   0.00000 0.00000 0.00000
```

| Site | Atoms in the cell | Neighbours (within 1.2 times either atom's nearest, as they are or scaled by covalent radii, with no atom but hydrogen between; a cation among anions lists only those) |
| --- | --- | --- |
| Li1 | 1 | 6 Br at 2.72 Å |
| Br1 | 1 | 6 Li at 2.72 Å |

The ground state in r²SCAN, on a 7×7×7 mesh, where the highest filled level is at -0.9428 and the lowest empty one at 4.9978 eV. Its core levels, by atom, are:

```
       N       E                     dE             d eps       ncg     rms          rms(c)
DAV:   7    -0.190750904192E+02    0.11720E-06   -0.90068E-09   560   0.359E-04
   1 F= -.19075090E+02 E0= -.19075090E+02  d E =-.343787E-37

the core state eigenenergies are
   1-  1s    -49.0655
   2-  1s -13386.6510  2s  -1752.1741  2p  -1549.1804  3s   -242.3232  3p   -176.9728
       3d    -68.3914
```

The ground state in LAK, on a 7×7×7 mesh, where the highest filled level is at -0.8994 and the lowest empty one at 5.4920 eV. Its core levels, by atom, are:

```
       N       E                     dE             d eps       ncg     rms          rms(c)
DAV:   8     0.117539387084E+02   -0.22963E-06   -0.29776E-08   576   0.122E-03
   1 F= 0.11753939E+02 E0= 0.11753939E+02  d E =-.349064E-24

the core state eigenenergies are
   1-  1s    -48.8976
   2-  1s -13401.6343  2s  -1759.8995  2p  -1557.7439  3s   -246.0079  3p   -180.3732
       3d    -71.0928
```

A level's depth is the highest filled level less its own energy:

| Site | Shell | Depth in r²SCAN (eV) | Depth in LAK (eV) |
| --- | --- | --- | --- |
| Li1 | 1s | 48.123 | 47.998 |
| Br1 | 3d | 67.449 | 70.193 |

Its holes are made in a supercell of 26 atoms, in which a hole's images lie at least 8.6 Å away. The electron leaves the cell, whose charge a uniform background cancels.

The charge's images are screened by the electrons' permittivity, which r²SCAN gives, for independent particles and at zero frequency, as:

```
  frequency dependent      REAL DIELECTRIC FUNCTION (independent particle, no local field effects) density-density
     E(ev)        X           Y           Z          XY          YZ          ZX
  --------------------------------------------------------------------------------------------------------------
    0.000000    3.415093    3.415093    3.415093    0.000000   -0.000000    0.000000
```

With it, Ewald's sum for a point charge in this supercell gives 0.754 eV, which the images have taken off the hole's energy and is added back.

A hole in Li1's 1s shell, on a 3×3×3 mesh. The settings with the hole are below, and then the last cycles without it and with it.

```
ENCUT = 450
LREAL = Auto
NBANDS = 60
ISMEAR = 0
SIGMA = 0.03
METAGGA = R2SCAN
ICORELEVEL = 2
CLNT = 1
CLN = 1
CLL = 0
CLZ = 1
NELECT = 104.0

       N       E                     dE             d eps       ncg     rms          rms(c)
DAV:   5    -0.248020978183E+03   -0.30497E-03   -0.35496E-04   840   0.109E-01    0.187E-02
DAV:   6    -0.248020977125E+03    0.10579E-05   -0.11975E-05   576   0.105E-02
   1 F= -.24802098E+03 E0= -.24802098E+03  d E =-.169971E-17
the core state eigenenergies are
   1-  1s    -48.1579

       N       E                     dE             d eps       ncg     rms          rms(c)
DAV:  11    -0.240547924446E+03    0.92023E-05   -0.46903E-04   800   0.680E-02    0.262E-02
DAV:  12    -0.240547930391E+03   -0.59449E-05   -0.20651E-05   560   0.191E-02
   1 F= -.24054793E+03 E0= -.24054793E+03  d E =-.466317E-12
```

VASP's list of core levels for the supercell without the hole has it at -48.1579 eV. So the hole adds (-240.548) − (-248.021) + (-48.158) + 0.754 = -39.931 eV to the level's depth.

A hole in Br1's 3d shell, on a 3×3×3 mesh. The settings with the hole are below, and then the last cycles without it and with it.

```
ENCUT = 450
LREAL = Auto
NBANDS = 60
ISMEAR = 0
SIGMA = 0.03
METAGGA = R2SCAN
ICORELEVEL = 2
CLNT = 2
CLN = 3
CLL = 2
CLZ = 1
NELECT = 104.0

       N       E                     dE             d eps       ncg     rms          rms(c)
DAV:   5    -0.248033823431E+03   -0.30881E-03   -0.35061E-04   828   0.109E-01    0.187E-02
DAV:   6    -0.248033822011E+03    0.14195E-05   -0.12046E-05   576   0.104E-02
   1 F= -.24803382E+03 E0= -.24803382E+03  d E =-.202281E-17
the core state eigenenergies are
  14-  1s -13385.6692  2s  -1751.1920  2p  -1548.1983  3s   -241.3406  3p   -175.9902
       3d    -67.4088

       N       E                     dE             d eps       ncg     rms          rms(c)
DAV:  10    -0.315016136852E+03   -0.83911E-04   -0.10924E-04   640   0.411E-02    0.234E-02
DAV:  11    -0.315016152574E+03   -0.15721E-04   -0.23840E-05   576   0.190E-02
   1 F= -.31501615E+03 E0= -.31501615E+03  d E =-.647333E-15
```

VASP's list of core levels for the supercell without the hole has it at -67.4088 eV. So the hole adds (-315.016) − (-248.034) + (-67.409) + 0.754 = -133.637 eV to the level's depth.

| Site | Depth (eV) | Hole taken from | What it adds (eV) | Sum (eV) |
| --- | --- | --- | --- | --- |
| Li1 | 48.123 | Li1 | -39.931 | 8.192 |
| Br1 | 67.449 | Br1 | -133.637 | -66.189 |

### NaBr, a competing phase

Within 0.02 Å its space group is Fm-3m, and its cell of 2 atoms has these vectors in Å, which fix x, y and z: a₁ = (0.0000, 2.9419, 2.9419); a₂ = (2.9419, 0.0000, 2.9419); a₃ = (2.9419, 2.9419, 0.0000). Each atom's number in VASP's tables for this cell (a supercell has its own), its site and its fractional coordinates are:

```
  1 Na1   0.50000 0.50000 0.50000
  2 Br1   0.00000 0.00000 0.00000
```

| Site | Atoms in the cell | Neighbours (within 1.2 times either atom's nearest, as they are or scaled by covalent radii, with no atom but hydrogen between; a cation among anions lists only those) |
| --- | --- | --- |
| Na1 | 1 | 6 Br at 2.94 Å |
| Br1 | 1 | 6 Na at 2.94 Å |

The ground state in r²SCAN, on a 7×7×7 mesh, where the highest filled level is at -0.9056 and the lowest empty one at 4.1987 eV. Its core levels, by atom, are:

```
       N       E                     dE             d eps       ncg     rms          rms(c)
DAV:   7    -0.204461759160E+02    0.88166E-07   -0.92691E-08   704   0.243E-03
   1 F= -.20446176E+02 E0= -.20446176E+02  d E =-.118413E-33

the core state eigenenergies are
   1-  1s  -1046.3332  2s    -55.4839
   2-  1s -13386.2762  2s  -1751.7941  2p  -1548.8012  3s   -241.9315  3p   -176.5807
       3d    -67.9985
```

The ground state in LAK, on a 7×7×7 mesh, where the highest filled level is at -0.9052 and the lowest empty one at 4.3808 eV. Its core levels, by atom, are:

```
       N       E                     dE             d eps       ncg     rms          rms(c)
DAV:   9     0.130871532320E+02    0.25063E-06   -0.15891E-09   336   0.337E-04
   1 F= 0.13087153E+02 E0= 0.13087153E+02  d E =-.328082E-30

the core state eigenenergies are
   1-  1s  -1047.9604  2s    -57.1061
   2-  1s -13401.3769  2s  -1759.6320  2p  -1557.4778  3s   -245.7203  3p   -180.0851
       3d    -70.8037
```

A level's depth is the highest filled level less its own energy:

| Site | Shell | Depth in r²SCAN (eV) | Depth in LAK (eV) |
| --- | --- | --- | --- |
| Na1 | 1s | 1045.428 | 1047.055 |
| Br1 | 3d | 67.093 | 69.899 |

Its holes are made in a supercell of 26 atoms, in which a hole's images lie at least 9.3 Å away. The electron leaves the cell, whose charge a uniform background cancels.

The charge's images are screened by the electrons' permittivity, which r²SCAN gives, for independent particles and at zero frequency, as:

```
  frequency dependent      REAL DIELECTRIC FUNCTION (independent particle, no local field effects) density-density
     E(ev)        X           Y           Z          XY          YZ          ZX
  --------------------------------------------------------------------------------------------------------------
    0.000000    2.892298    2.892298    2.892298    0.000000    0.000000   -0.000000
```

With it, Ewald's sum for a point charge in this supercell gives 0.824 eV, which the images have taken off the hole's energy and is added back.

A hole in Na1's 1s shell, on a 2×2×2 mesh. The settings with the hole are below, and then the last cycles without it and with it.

```
ENCUT = 450
LREAL = Auto
NBANDS = 63
ISMEAR = 0
SIGMA = 0.03
NELECT = 110.0
METAGGA = R2SCAN
ICORELEVEL = 2
CLNT = 1
CLN = 1
CLL = 0
CLZ = 1

       N       E                     dE             d eps       ncg     rms          rms(c)
DAV:   6    -0.266057567564E+03    0.39410E-04   -0.14785E-05   360   0.201E-02    0.446E-03
DAV:   7    -0.266057564807E+03    0.27571E-05   -0.29484E-06   344   0.926E-03
   1 F= -.26605756E+03 E0= -.26605756E+03  d E =-.292400E-17
the core state eigenenergies are
   1-  1s  -1046.1635  2s    -55.3098

       N       E                     dE             d eps       ncg     rms          rms(c)
DAV:  18    -0.448781135127E+03    0.12393E-03   -0.99401E-05   488   0.249E-02    0.593E-03
DAV:  19    -0.448781145784E+03   -0.10658E-04   -0.50911E-06   392   0.836E-03
   1 F= -.44878115E+03 E0= -.44878115E+03  d E =-.146652E-39
```

VASP's list of core levels for the supercell without the hole has it at -1046.1635 eV. So the hole adds (-448.781) − (-266.058) + (-1046.164) + 0.824 = -1228.063 eV to the level's depth.

A hole in Br1's 3d shell, on a 2×2×2 mesh. The settings with the hole are below, and then the last cycles without it and with it.

```
ENCUT = 450
LREAL = Auto
NBANDS = 60
ISMEAR = 0
SIGMA = 0.03
METAGGA = R2SCAN
ICORELEVEL = 2
CLNT = 2
CLN = 3
CLL = 2
CLZ = 1
NELECT = 104.0

       N       E                     dE             d eps       ncg     rms          rms(c)
DAV:   4    -0.266085478745E+03   -0.15630E-03   -0.27202E-04   636   0.689E-02    0.537E-02
DAV:   5    -0.266085453141E+03    0.25604E-04   -0.65858E-05   400   0.356E-02
   1 F= -.26608545E+03 E0= -.26608545E+03  d E =-.240798E-11
the core state eigenenergies are
  14-  1s -13386.0998  2s  -1751.6157  2p  -1548.6231  3s   -241.7496  3p   -176.3987
       3d    -67.8162

       N       E                     dE             d eps       ncg     rms          rms(c)
DAV:   9    -0.332486522725E+03   -0.24759E-03   -0.11766E-03   584   0.105E-01    0.307E-02
DAV:  10    -0.332486537423E+03   -0.14698E-04   -0.12526E-04   528   0.410E-02
   1 F= -.33248654E+03 E0= -.33248654E+03  d E =-.368975E-13
```

VASP's list of core levels for the supercell without the hole has it at -67.8162 eV. So the hole adds (-332.487) − (-266.085) + (-67.816) + 0.824 = -133.393 eV to the level's depth.

| Site | Depth (eV) | Hole taken from | What it adds (eV) | Sum (eV) |
| --- | --- | --- | --- | --- |
| Na1 | 1045.428 | Na1 | -1228.063 | -182.636 |
| Br1 | 67.093 | Br1 | -133.393 | -66.300 |

### GaCu5, a competing phase

Within 0.02 Å its space group is P-62m, and its cell of 6 atoms has these vectors in Å, which fix x, y and z: a₁ = (0.0000, 0.0000, 4.1811); a₂ = (4.4059, 0.0000, 0.0000); a₃ = (-2.2029, 3.8156, 0.0000). Each atom's number in VASP's tables for this cell (a supercell has its own), its site and its fractional coordinates are:

```
  1 Cu1   0.00000 0.66507 0.66507
  2 Cu1   0.00000 0.00000 0.33493
  3 Cu1   0.00000 0.33493 0.00000
  4 Cu2   0.50000 0.33333 0.66667
  5 Cu2   0.50000 0.66667 0.33333
  6 Ga1   0.50000 0.00000 0.00000
```

(This table is printed above, under “Field gradients at the nuclei of Na8Li7Ga7Cu8Br30, polymorph S4”.)

The ground state in r²SCAN, on a 8×9×9 mesh, where the Fermi level is at 6.3214 eV. Its core levels, by atom, are:

```
       N       E                     dE             d eps       ncg     rms          rms(c)
DAV:  18    -0.662345848638E+02    0.16617E-06   -0.60183E-07  2750   0.171E-02
   1 F= -.66234585E+02 E0= -.66229285E+02  d E =-.105991E-01

the core state eigenenergies are
   1-  1s  -8904.2708  2s  -1074.7158  2p   -930.3695  3s   -114.5109  3p    -71.1094
   2-  1s  -8904.2708  2s  -1074.7158  2p   -930.3695  3s   -114.5109  3p    -71.1094
   3-  1s  -8904.2708  2s  -1074.7158  2p   -930.3695  3s   -114.5109  3p    -71.1094
   4-  1s  -8904.4066  2s  -1074.8605  2p   -930.5134  3s   -114.6552  3p    -71.2532
   5-  1s  -8904.4066  2s  -1074.8605  2p   -930.5134  3s   -114.6552  3p    -71.2532
   6-  1s -10285.0389  2s  -1273.5818  2p  -1111.3786  3s   -146.6410  3p    -96.5818
```

The ground state in LAK, on a 8×9×9 mesh, where the Fermi level is at 6.7363 eV. Its core levels, by atom, are:

```
       N       E                     dE             d eps       ncg     rms          rms(c)
DAV:  14     0.700887861899E+02   -0.50997E-07   -0.91326E-08  2776   0.259E-03
   1 F= 0.70088786E+02 E0= 0.70093760E+02  d E =-.994669E-02

the core state eigenenergies are
   1-  1s  -8915.0700  2s  -1079.4919  2p   -935.8612  3s   -116.7330  3p    -72.9609
   2-  1s  -8915.0700  2s  -1079.4919  2p   -935.8612  3s   -116.7330  3p    -72.9609
   3-  1s  -8915.0700  2s  -1079.4919  2p   -935.8612  3s   -116.7330  3p    -72.9609
   4-  1s  -8915.2243  2s  -1079.6534  2p   -936.0223  3s   -116.8852  3p    -73.1112
   5-  1s  -8915.2243  2s  -1079.6534  2p   -936.0223  3s   -116.8852  3p    -73.1112
   6-  1s -10296.7285  2s  -1278.9468  2p  -1117.4767  3s   -149.0716  3p    -98.6652
```

A level's depth is the Fermi level less its own energy:

| Site | Shell | Depth in r²SCAN (eV) | Depth in LAK (eV) |
| --- | --- | --- | --- |
| Cu1 | 2p | 936.691 | 942.598 |
| Cu2 | 2p | 936.835 | 942.759 |
| Ga1 | 2p | 1117.700 | 1124.213 |

Its holes are made in a supercell of 48 atoms, in which a hole's images lie at least 8.8 Å away. It has no gap, so the electron stays in the cell, at the Fermi level.

A hole in Cu1's 2p shell, on a 5×4×4 mesh. The settings with the hole are below, and then the last cycles without it and with it.

```
ENCUT = 450
LREAL = Auto
NBANDS = 254
ISMEAR = 0
SIGMA = 0.1
METAGGA = R2SCAN
ICORELEVEL = 2
CLNT = 1
CLN = 2
CLL = 1
CLZ = 1
NELECT = 465.0

       N       E                     dE             d eps       ncg     rms          rms(c)
DAV:  12    -0.528596611954E+03   -0.41840E-04   -0.89725E-04 21378   0.201E-01    0.683E-02
DAV:  13    -0.528596601094E+03    0.10860E-04   -0.19497E-05 11146   0.433E-02
   1 F= -.52859660E+03 E0= -.52856308E+03  d E =-.670343E-01
the core state eigenenergies are
   1-  1s  -8903.1470  2s  -1073.5907  2p   -929.2447  3s   -113.3823  3p    -69.9812

       N       E                     dE             d eps       ncg     rms          rms(c)
DAV:  14    -0.794727336554E+03    0.13930E-03   -0.87554E-05 12278   0.537E-02    0.121E-02
DAV:  15    -0.794727297182E+03    0.39372E-04   -0.18277E-05 11098   0.303E-02
   1 F= -.79472730E+03 E0= -.79469327E+03  d E =-.680598E-01
```

VASP's list of core levels for the supercell without the hole has it at -929.2447 eV, and that run has its Fermi level at 7.4348 eV. So the hole adds (-794.693) − (-528.563) + (-929.245) − (7.435) = -1202.810 eV to the level's depth.

A hole in Cu2's 2p shell, on a 5×4×4 mesh. The settings with the hole are below, and then the last cycles without it and with it.

```
ENCUT = 450
LREAL = Auto
NBANDS = 254
ISMEAR = 0
SIGMA = 0.1
METAGGA = R2SCAN
ICORELEVEL = 2
CLNT = 1
CLN = 2
CLL = 1
CLZ = 1
NELECT = 465.0

       N       E                     dE             d eps       ncg     rms          rms(c)
DAV:  11    -0.528597776117E+03   -0.35975E-04   -0.78799E-04 20896   0.191E-01    0.104E-01
DAV:  12    -0.528597810227E+03   -0.34110E-04   -0.92386E-05 11256   0.110E-01
   1 F= -.52859781E+03 E0= -.52856430E+03  d E =-.670254E-01
the core state eigenenergies are
   1-  1s  -8903.2971  2s  -1073.7480  2p   -929.4017  3s   -113.5250  3p    -70.1228

       N       E                     dE             d eps       ncg     rms          rms(c)
DAV:  12    -0.794606882235E+03   -0.27590E-03   -0.56976E-04 19824   0.161E-01    0.470E-02
DAV:  13    -0.794606926607E+03   -0.44372E-04   -0.79588E-05 11840   0.791E-02
   1 F= -.79460693E+03 E0= -.79457362E+03  d E =-.666065E-01
```

VASP's list of core levels for the supercell without the hole has it at -929.4017 eV, and that run has its Fermi level at 7.4321 eV. So the hole adds (-794.574) − (-528.564) + (-929.402) − (7.432) = -1202.843 eV to the level's depth.

A hole in Ga1's 2p shell, on a 5×4×4 mesh. The settings with the hole are below, and then the last cycles without it and with it.

```
ENCUT = 450
LREAL = Auto
NBANDS = 259
ISMEAR = 0
SIGMA = 0.1
NELECT = 475.0
METAGGA = R2SCAN
ICORELEVEL = 2
CLNT = 2
CLN = 2
CLL = 1
CLZ = 1

       N       E                     dE             d eps       ncg     rms          rms(c)
DAV:   9    -0.528535107295E+03    0.11357E-03   -0.18246E-03 22304   0.439E-01    0.603E-02
DAV:  10    -0.528535072708E+03    0.34587E-04   -0.27487E-04 21624   0.251E-01
   1 F= -.52853507E+03 E0= -.52850155E+03  d E =-.670418E-01
the core state eigenenergies are
  41-  1s -10283.7719  2s  -1272.3155  2p  -1110.1124  3s   -145.3711  3p    -95.3118

       N       E                     dE             d eps       ncg     rms          rms(c)
DAV:  11    -0.884393309840E+03   -0.13070E-03   -0.70760E-04 23080   0.199E-01    0.305E-02
DAV:  12    -0.884393317875E+03   -0.80344E-05   -0.95452E-05 12320   0.729E-02
   1 F= -.88439332E+03 E0= -.88435943E+03  d E =-.677731E-01
```

VASP's list of core levels for the supercell without the hole has it at -1110.1124 eV, and that run has its Fermi level at 7.5682 eV. So the hole adds (-884.359) − (-528.502) + (-1110.112) − (7.568) = -1473.538 eV to the level's depth.

| Site | Depth (eV) | Hole taken from | What it adds (eV) | Sum (eV) |
| --- | --- | --- | --- | --- |
| Cu1 | 936.691 | Cu1 | -1202.810 | -266.119 |
| Cu2 | 936.835 | Cu2 | -1202.843 | -266.008 |
| Ga1 | 1117.700 | Ga1 | -1473.538 | -355.838 |

### GaCu3, a competing phase

Within 0.02 Å its space group is Pmmn, and its cell of 8 atoms has these vectors in Å, which fix x, y and z: a₁ = (-4.1714, 0.0000, 0.0000); a₂ = (0.0000, 0.0000, -4.5144); a₃ = (0.0000, -5.0916, 0.0000). Each atom's number in VASP's tables for this cell (a supercell has its own), its site and its fractional coordinates are:

```
  1 Cu1   0.00000 0.33568 0.50000
  2 Cu1   0.50000 0.66432 0.00000
  3 Cu2   0.00000 0.83746 0.25088
  4 Cu2   0.00000 0.83746 0.74912
  5 Cu2   0.50000 0.16254 0.24913
  6 Cu2   0.50000 0.16254 0.75088
  7 Ga1   0.00000 0.33209 0.00000
  8 Ga1   0.50000 0.66791 0.50000
```

(This table is printed above, under “Field gradients at the nuclei of Na8Li7Ga7Cu8Br30, polymorph S4”.)

The ground state in r²SCAN, on a 8×7×7 mesh, where the Fermi level is at 6.5226 eV. Its core levels, by atom, are:

```
       N       E                     dE             d eps       ncg     rms          rms(c)
DAV:  15    -0.889757710656E+02    0.10735E-05   -0.64616E-07  5226   0.834E-03
   1 F= -.88975771E+02 E0= -.88970007E+02  d E =-.115286E-01

the core state eigenenergies are
   1-  1s  -8904.2223  2s  -1074.6692  2p   -930.3228  3s   -114.4612  3p    -71.0594
   2-  1s  -8904.2223  2s  -1074.6692  2p   -930.3228  3s   -114.4612  3p    -71.0594
   3-  1s  -8904.1963  2s  -1074.6459  2p   -930.2989  3s   -114.4485  3p    -71.0464
   4-  1s  -8904.1963  2s  -1074.6459  2p   -930.2989  3s   -114.4485  3p    -71.0464
   5-  1s  -8904.1963  2s  -1074.6459  2p   -930.2989  3s   -114.4485  3p    -71.0464
   6-  1s  -8904.1963  2s  -1074.6459  2p   -930.2989  3s   -114.4485  3p    -71.0464
   7-  1s -10284.8121  2s  -1273.3502  2p  -1111.1474  3s   -146.4092  3p    -96.3500
   8-  1s -10284.8121  2s  -1273.3502  2p  -1111.1474  3s   -146.4092  3p    -96.3500
```

The ground state in LAK, on a 8×7×7 mesh, where the Fermi level is at 6.9094 eV. Its core levels, by atom, are:

```
       N       E                     dE             d eps       ncg     rms          rms(c)
DAV:  13     0.945679474456E+02   -0.29214E-06   -0.21247E-06  5354   0.241E-02
   1 F= 0.94567947E+02 E0= 0.94573319E+02  d E =-.107422E-01

the core state eigenenergies are
   1-  1s  -8915.0854  2s  -1079.5035  2p   -935.8739  3s   -116.7138  3p    -72.9395
   2-  1s  -8915.0854  2s  -1079.5035  2p   -935.8739  3s   -116.7138  3p    -72.9395
   3-  1s  -8915.0211  2s  -1079.4473  2p   -935.8158  3s   -116.6954  3p    -72.9213
   4-  1s  -8915.0211  2s  -1079.4473  2p   -935.8158  3s   -116.6954  3p    -72.9213
   5-  1s  -8915.0211  2s  -1079.4473  2p   -935.8158  3s   -116.6954  3p    -72.9213
   6-  1s  -8915.0211  2s  -1079.4473  2p   -935.8158  3s   -116.6954  3p    -72.9213
   7-  1s -10296.5367  2s  -1278.7494  2p  -1117.2798  3s   -148.8716  3p    -98.4653
   8-  1s -10296.5367  2s  -1278.7494  2p  -1117.2798  3s   -148.8716  3p    -98.4653
```

A level's depth is the Fermi level less its own energy:

| Site | Shell | Depth in r²SCAN (eV) | Depth in LAK (eV) |
| --- | --- | --- | --- |
| Cu1 | 2p | 936.845 | 942.783 |
| Cu2 | 2p | 936.822 | 942.725 |
| Ga1 | 2p | 1117.670 | 1124.189 |

Its holes are made in a supercell of 64 atoms, in which a hole's images lie at least 9.8 Å away. It has no gap, so the electron stays in the cell, at the Fermi level.

A hole in Cu1's 2p shell, on a 4×4×4 mesh. The settings with the hole are below, and then the last cycles without it and with it.

```
ENCUT = 450
LREAL = Auto
NBANDS = 317
ISMEAR = 0
SIGMA = 0.1
METAGGA = R2SCAN
ICORELEVEL = 2
CLNT = 1
CLN = 2
CLL = 1
CLZ = 1
NELECT = 577.0

       N       E                     dE             d eps       ncg     rms          rms(c)
DAV:  11    -0.710367481551E+03   -0.79637E-04   -0.92518E-04 15314   0.181E-01    0.275E-02
DAV:  12    -0.710367501436E+03   -0.19886E-04   -0.24527E-04 12198   0.132E-01
   1 F= -.71036750E+03 E0= -.71032087E+03  d E =-.932717E-01
the core state eigenenergies are
   1-  1s  -8903.6285  2s  -1074.0756  2p   -929.7292  3s   -113.8692  3p    -70.4678

       N       E                     dE             d eps       ncg     rms          rms(c)
DAV:  14    -0.976345657586E+03    0.18470E-03   -0.48254E-05  8516   0.551E-02    0.514E-02
DAV:  15    -0.976345653600E+03    0.39861E-05   -0.29304E-05  8070   0.306E-02
   1 F= -.97634565E+03 E0= -.97629695E+03  d E =-.974135E-01
```

VASP's list of core levels for the supercell without the hole has it at -929.7292 eV, and that run has its Fermi level at 7.1076 eV. So the hole adds (-976.297) − (-710.321) + (-929.729) − (7.108) = -1202.813 eV to the level's depth.

A hole in Ga1's 2p shell, on a 4×4×4 mesh. The settings with the hole are below, and then the last cycles without it and with it.

```
ENCUT = 450
LREAL = Auto
NBANDS = 322
ISMEAR = 0
SIGMA = 0.1
NELECT = 587.0
METAGGA = R2SCAN
ICORELEVEL = 2
CLNT = 2
CLN = 2
CLL = 1
CLZ = 1

       N       E                     dE             d eps       ncg     rms          rms(c)
DAV:  10    -0.710307336653E+03   -0.44587E-04   -0.93386E-04 15648   0.383E-01    0.275E-02
DAV:  11    -0.710307394902E+03   -0.58249E-04   -0.21225E-04 12046   0.102E-01
   1 F= -.71030739E+03 E0= -.71026076E+03  d E =-.932745E-01
the core state eigenenergies are
  49-  1s -10284.1281  2s  -1272.6666  2p  -1110.4640  3s   -145.7209  3p    -95.6616

       N       E                     dE             d eps       ncg     rms          rms(c)
DAV:  11    -0.106618290339E+04   -0.18844E-03   -0.15899E-03 23392   0.318E-01    0.413E-02
DAV:  12    -0.106618292249E+04   -0.19093E-04   -0.26810E-04 11560   0.129E-01
   1 F= -.10661829E+04 E0= -.10661346E+04  d E =-.966371E-01
```

VASP's list of core levels for the supercell without the hole has it at -1110.4640 eV, and that run has its Fermi level at 7.2069 eV. So the hole adds (-1066.135) − (-710.261) + (-1110.464) − (7.207) = -1473.545 eV to the level's depth.

| Site | Depth (eV) | Hole taken from | What it adds (eV) | Sum (eV) |
| --- | --- | --- | --- | --- |
| Cu1 | 936.845 | Cu1 | -1202.813 | -265.967 |
| Cu2 | 936.822 | Cu1 | -1202.813 | -265.991 |
| Ga1 | 1117.670 | Ga1 | -1473.545 | -355.875 |

### Shifts

The mean of Li's sums in LiBr, weighted by atoms, is 8.192 eV. So Li1's line lies at 10.320 − (8.192) = +2.13 eV from it. The column without the hole is the same difference of the depths alone, and the error bar is how much that changes in LAK.

| Element | Reference | Mean of its sums (eV) |
| --- | --- | --- |
| Li | LiBr | 8.192 |
| Na | NaGaBr4 | -182.391 |
| Cu | GaCu5 | -266.075 |
| Ga | NaGaBr4 | -355.696 |
| Br | NaGaBr4 | -65.934 |

| Line | Phase | Site | Atoms | Reference | Shift (eV) | That shell's level, without the hole (eV) | Own hole |
| --- | --- | --- | --- | --- | --- | --- | --- |
| Li 1s | S4 | Li1 | 1 | LiBr | +2.13 ± 0.17 | +2.26 | yes |
| Li 1s | S4 | Li2 | 1 | LiBr | +2.14 ± 0.14 | +2.34 | yes |
| Li 1s | S4 | Li3 | 1 | LiBr | +1.75 ± 0.16 | +2.07 | no |
| Li 1s | S4 | Li4 | 1 | LiBr | +2.10 ± 0.18 | +2.23 | no |
| Li 1s | S4 | Li5 | 1 | LiBr | +1.89 ± 0.15 | +2.02 | no |
| Li 1s | S4 | Li6 | 1 | LiBr | +1.69 ± 0.14 | +2.00 | yes |
| Li 1s | S4 | Li7 | 1 | LiBr | +1.94 ± 0.18 | +2.07 | no |
| Na 1s | S4 | Na1 | 1 | NaGaBr4 | +1.77 ± 0.18 | +2.02 | yes |
| Na 1s | S4 | Na2 | 1 | NaGaBr4 | +1.44 ± 0.19 | +1.76 | yes |
| Na 1s | S4 | Na3 | 1 | NaGaBr4 | +1.63 ± 0.20 | +1.94 | yes |
| Na 1s | S4 | Na4 | 1 | NaGaBr4 | +1.95 ± 0.19 | +2.25 | yes |
| Na 1s | S4 | Na5 | 1 | NaGaBr4 | +1.63 ± 0.18 | +1.95 | no |
| Na 1s | S4 | Na6 | 1 | NaGaBr4 | +1.92 ± 0.18 | +2.16 | yes |
| Na 1s | S4 | Na7 | 1 | NaGaBr4 | +1.50 ± 0.20 | +1.80 | yes |
| Na 1s | S4 | Na8 | 1 | NaGaBr4 | +2.05 ± 0.20 | +2.29 | yes |
| Na 1s | NaBr | Na1 | 1 | NaGaBr4 | -0.25 ± 0.01 | -0.32 | yes |
| Cu 2p | S4 | Cu1 | 1 | GaCu5 | -1.10 ± 0.02 | -3.14 | yes |
| Cu 2p | S4 | Cu2 | 1 | GaCu5 | -0.98 ± 0.03 | -2.97 | yes |
| Cu 2p | S4 | Cu3 | 1 | GaCu5 | -0.38 ± 0.01 | -1.63 | yes |
| Cu 2p | S4 | Cu4 | 1 | GaCu5 | -0.69 ± 0.01 | -2.25 | yes |
| Cu 2p | S4 | Cu5 | 1 | GaCu5 | -0.57 ± 0.05 | -2.21 | yes |
| Cu 2p | S4 | Cu6 | 1 | GaCu5 | +0.02 ± <0.01 | -0.98 | yes |
| Cu 2p | S4 | Cu7 | 1 | GaCu5 | -0.83 ± 0.01 | -2.83 | no |
| Cu 2p | S4 | Cu8 | 1 | GaCu5 | -0.79 ± 0.05 | -2.78 | yes |
| Cu 2p | GaCu5 | Cu1 | 3 | GaCu5 | -0.04 ± 0.01 | -0.06 | yes |
| Cu 2p | GaCu5 | Cu2 | 2 | GaCu5 | +0.07 ± 0.01 | +0.09 | yes |
| Cu 2p | GaCu3 | Cu1 | 2 | GaCu5 | +0.11 ± 0.02 | +0.10 | yes |
| Cu 2p | GaCu3 | Cu2 | 4 | GaCu5 | +0.08 ± 0.01 | +0.07 | no |
| Ga 2p | S4 | Ga1 | 1 | NaGaBr4 | +0.85 ± 0.24 | +1.20 | yes |
| Ga 2p | S4 | Ga2 | 1 | NaGaBr4 | +1.13 ± 0.26 | +1.04 | yes |
| Ga 2p | S4 | Ga3 | 1 | NaGaBr4 | +0.91 ± 0.25 | +1.30 | no |
| Ga 2p | S4 | Ga4 | 1 | NaGaBr4 | +0.89 ± 0.26 | +1.28 | yes |
| Ga 2p | S4 | Ga5 | 1 | NaGaBr4 | +1.07 ± 0.25 | +1.42 | no |
| Ga 2p | S4 | Ga6 | 1 | NaGaBr4 | +1.15 ± 0.24 | +1.33 | yes |
| Ga 2p | S4 | Ga7 | 1 | NaGaBr4 | +0.95 ± 0.23 | +1.61 | yes |
| Ga 2p | GaCu5 | Ga1 | 1 | NaGaBr4 | -0.14 ± 0.06 | +1.58 | yes |
| Ga 2p | GaCu3 | Ga1 | 2 | NaGaBr4 | -0.18 ± 0.05 | +1.55 | yes |
| Br 3d | S4 | Br1 | 1 | NaGaBr4 | +1.34 ± 0.14 | +1.55 | no |
| Br 3d | S4 | Br2 | 1 | NaGaBr4 | +1.41 ± 0.12 | +2.14 | no |
| Br 3d | S4 | Br3 | 1 | NaGaBr4 | +1.53 ± 0.14 | +1.97 | no |
| Br 3d | S4 | Br4 | 1 | NaGaBr4 | +1.42 ± 0.12 | +2.16 | no |
| Br 3d | S4 | Br5 | 1 | NaGaBr4 | +1.94 ± 0.11 | +2.23 | no |
| Br 3d | S4 | Br6 | 1 | NaGaBr4 | +1.50 ± 0.06 | +2.23 | no |
| Br 3d | S4 | Br7 | 1 | NaGaBr4 | +1.39 ± 0.11 | +2.12 | no |
| Br 3d | S4 | Br8 | 1 | NaGaBr4 | +1.53 ± 0.12 | +1.97 | no |
| Br 3d | S4 | Br9 | 1 | NaGaBr4 | +1.32 ± 0.14 | +1.61 | no |
| Br 3d | S4 | Br10 | 1 | NaGaBr4 | +1.22 ± 0.12 | +1.65 | no |
| Br 3d | S4 | Br11 | 1 | NaGaBr4 | +1.56 ± 0.13 | +1.99 | yes |
| Br 3d | S4 | Br12 | 1 | NaGaBr4 | +1.23 ± 0.14 | +1.67 | no |
| Br 3d | S4 | Br13 | 1 | NaGaBr4 | +1.50 ± 0.12 | +1.79 | no |
| Br 3d | S4 | Br14 | 1 | NaGaBr4 | +1.71 ± 0.11 | +2.00 | yes |
| Br 3d | S4 | Br15 | 1 | NaGaBr4 | +1.61 ± 0.11 | +2.05 | no |
| Br 3d | S4 | Br16 | 1 | NaGaBr4 | +1.69 ± 0.07 | +2.15 | no |
| Br 3d | S4 | Br17 | 1 | NaGaBr4 | +1.84 ± 0.12 | +2.30 | no |
| Br 3d | S4 | Br18 | 1 | NaGaBr4 | +1.49 ± 0.05 | +2.22 | no |
| Br 3d | S4 | Br19 | 1 | NaGaBr4 | +1.40 ± 0.12 | +1.84 | no |
| Br 3d | S4 | Br20 | 1 | NaGaBr4 | +1.27 ± 0.11 | +1.56 | yes |
| Br 3d | S4 | Br21 | 1 | NaGaBr4 | +1.31 ± 0.11 | +1.51 | yes |
| Br 3d | S4 | Br22 | 1 | NaGaBr4 | +1.48 ± 0.12 | +1.97 | yes |
| Br 3d | S4 | Br23 | 1 | NaGaBr4 | +1.43 ± 0.13 | +1.72 | no |
| Br 3d | S4 | Br24 | 1 | NaGaBr4 | +1.54 ± 0.12 | +1.84 | no |
| Br 3d | S4 | Br25 | 1 | NaGaBr4 | +1.44 ± 0.05 | +2.18 | yes |
| Br 3d | S4 | Br26 | 1 | NaGaBr4 | +1.55 ± 0.12 | +2.28 | no |
| Br 3d | S4 | Br27 | 1 | NaGaBr4 | +1.95 ± 0.09 | +2.41 | yes |
| Br 3d | S4 | Br28 | 1 | NaGaBr4 | +1.31 ± 0.12 | +1.78 | yes |
| Br 3d | S4 | Br29 | 1 | NaGaBr4 | +1.64 ± 0.12 | +2.08 | no |
| Br 3d | S4 | Br30 | 1 | NaGaBr4 | +1.37 ± 0.12 | +1.58 | no |
| Br 3d | NaGaBr4 | Br1 | 4 | NaGaBr4 | -0.13 ± <0.01 | -0.13 | yes |
| Br 3d | NaGaBr4 | Br2 | 4 | NaGaBr4 | +0.09 ± <0.01 | +0.08 | no |
| Br 3d | NaGaBr4 | Br3 | 4 | NaGaBr4 | +0.12 ± <0.01 | +0.12 | yes |
| Br 3d | NaGaBr4 | Br4 | 4 | NaGaBr4 | -0.07 ± <0.01 | -0.07 | no |
| Br 3d | LiBr | Br1 | 1 | NaGaBr4 | -0.25 ± 0.07 | -0.30 | yes |
| Br 3d | NaBr | Br1 | 1 | NaGaBr4 | -0.37 ± 0.01 | -0.65 | yes |

The spacing of two elements' lines needs no valence top, and no correction for images while both holes stay compact, so its change from a competing phase is the surer mark. Its error bar is how much the same change, taken from the depths alone, differs in LAK.

| Lines | Phase | Competing phase | Difference of the mean sums (eV) | The same in the competing phase (eV) | Change (eV) |
| --- | --- | --- | --- | --- | --- |
| Br 3d − Li 1s | S4 | LiBr | -74.577 | -74.380 | -0.20 ± 0.02 |
| Ga 2p − Na 1s | S4 | NaGaBr4 | -174.047 | -173.306 | -0.74 ± 0.06 |
| Br 3d − Na 1s | S4 | NaGaBr4 | 116.218 | 116.456 | -0.24 ± 0.08 |
| Br 3d − Na 1s | S4 | NaBr | 116.218 | 116.335 | -0.12 ± 0.06 |
| Ga 2p − Cu 2p | S4 | GaCu5 | -87.962 | -89.764 | +1.80 ± 0.28 |
| Ga 2p − Cu 2p | S4 | GaCu3 | -87.962 | -89.891 | +1.93 ± 0.28 |
| Br 3d − Ga 2p | S4 | NaGaBr4 | 290.265 | 289.762 | +0.50 ± 0.13 |

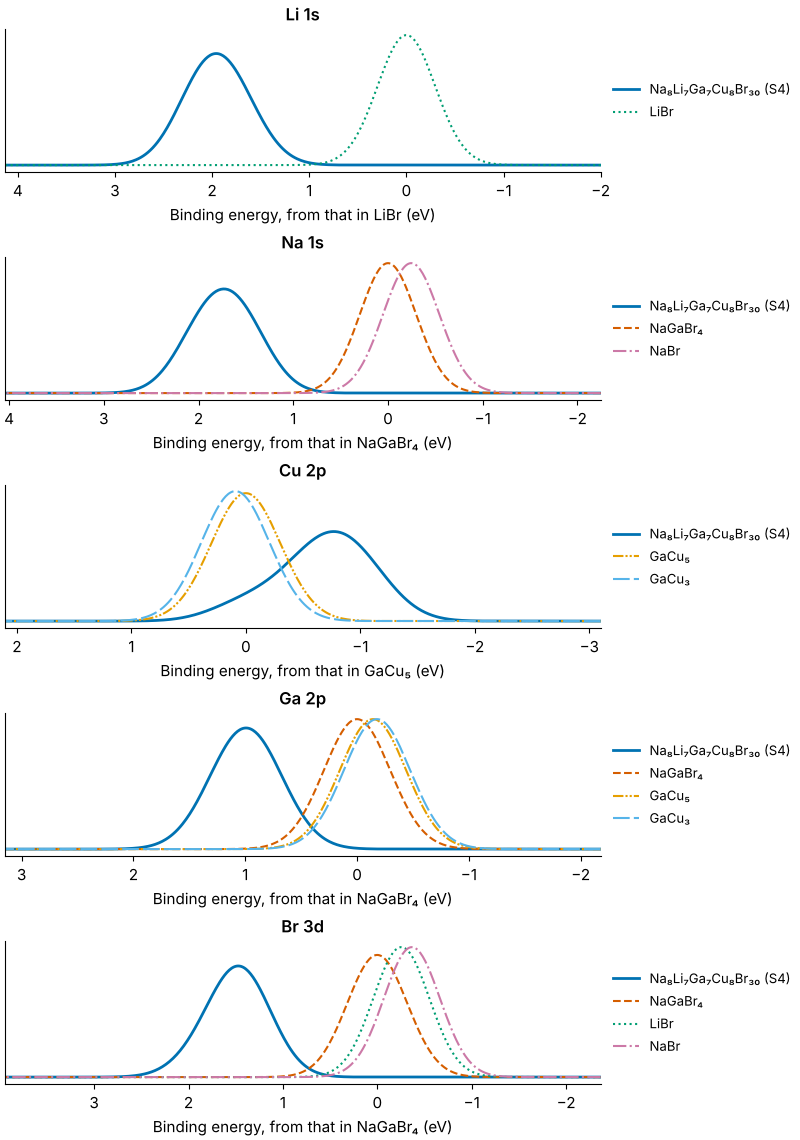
The core-level photoemission lines of Na8Li7Ga7Cu8Br30 (S4) and of its competing phases, with a core hole, in r²SCAN. Each crystal's energies are counted from its own valence top, or Fermi level if it has no gap, so unless both are metals, an offset between two crystals' lines includes the difference between those zeros. Each panel's zero is the mean line of the phase that its axis names. Lines are drawn 0.7 eV wide, without spin–orbit partners or satellites.

### Wall times

Each is the whole time from the start to the converged result. Like runs can differ several times over from one machine to another.

```
VASP, r²SCAN, core levels, Na8Li7Ga7Cu8Br30 (S4), 60 atoms, 500 eV, 3×2×2 k-points: 18.3 min on 16 virtual CPU cores (AMD EPYC)
VASP, LAK, core levels, Na8Li7Ga7Cu8Br30 (S4), 60 atoms, 500 eV, 3×2×2 k-points: 20.6 min on 16 virtual CPU cores (AMD EPYC)
VASP, r²SCAN, permittivity, Na8Li7Ga7Cu8Br30 (S4), 60 atoms, 450 eV, 3×3×3 k-points: 25.2 min on 60 virtual CPU cores (AMD EPYC)
VASP, r²SCAN, ground state, a hole in Li1's 1s and its K edge, Na8Li7Ga7Cu8Br30 (S4), 60 atoms, 450 eV, 2×2×2 k-points, then 1020 bands on 3×3×2: 14.3 min on 60 virtual CPU cores (AMD EPYC)
VASP, r²SCAN, ground state, a hole in Li2's 1s and its K edge, Na8Li7Ga7Cu8Br30 (S4), 60 atoms, 450 eV, 2×2×2 k-points, then 1020 bands on 3×3×2: 11.1 min on 60 virtual CPU cores (AMD EPYC)
VASP, r²SCAN, ground state, a hole in Li6's 1s and its K edge, Na8Li7Ga7Cu8Br30 (S4), 60 atoms, 450 eV, 2×2×2 k-points, then 1020 bands on 3×3×2: 10.5 min on 60 virtual CPU cores (AMD EPYC)
VASP, r²SCAN, ground state, a hole in Na1's 1s and its K edge, Na8Li7Ga7Cu8Br30 (S4), 60 atoms, 450 eV, 2×2×2 k-points, then 1020 bands on 3×3×2: 9.7 min on 60 virtual CPU cores (AMD EPYC)
VASP, r²SCAN, ground state, a hole in Na2's 1s and its K edge, Na8Li7Ga7Cu8Br30 (S4), 60 atoms, 450 eV, 2×2×2 k-points, then 1020 bands on 3×3×2: 11.2 min on 60 virtual CPU cores (AMD EPYC)
VASP, r²SCAN, ground state, a hole in Na3's 1s and its K edge, Na8Li7Ga7Cu8Br30 (S4), 60 atoms, 450 eV, 2×2×2 k-points, then 1020 bands on 3×3×2: 14.4 min on 60 virtual CPU cores (AMD EPYC)
VASP, r²SCAN, ground state, a hole in Na4's 1s and its K edge, Na8Li7Ga7Cu8Br30 (S4), 60 atoms, 450 eV, 2×2×2 k-points, then 1020 bands on 3×3×2: 14.1 min on 60 virtual CPU cores (AMD EPYC)
VASP, r²SCAN, ground state, a hole in Na6's 1s and its K edge, Na8Li7Ga7Cu8Br30 (S4), 60 atoms, 450 eV, 2×2×2 k-points, then 1020 bands on 3×3×2: 14.2 min on 60 virtual CPU cores (AMD EPYC)
VASP, r²SCAN, ground state, a hole in Na7's 1s and its K edge, Na8Li7Ga7Cu8Br30 (S4), 60 atoms, 450 eV, 2×2×2 k-points, then 1020 bands on 3×3×2: 11.5 min on 60 virtual CPU cores (AMD EPYC)
VASP, r²SCAN, ground state, a hole in Na8's 1s and its K edge, Na8Li7Ga7Cu8Br30 (S4), 60 atoms, 450 eV, 2×2×2 k-points, then 1020 bands on 3×3×2: 19.8 min on 60 virtual CPU cores (AMD EPYC)
VASP, r²SCAN, ground state and a hole in Cu1's 2p, Na8Li7Ga7Cu8Br30 (S4), 60 atoms, 450 eV, 2×2×2 k-points: 12.0 min on 16 virtual CPU cores (AMD EPYC)
VASP, r²SCAN, ground state and a hole in Cu2's 2p, Na8Li7Ga7Cu8Br30 (S4), 60 atoms, 450 eV, 2×2×2 k-points: 7.3 min on 16 virtual CPU cores (AMD EPYC)
VASP, r²SCAN, ground state and a hole in Cu3's 2p, Na8Li7Ga7Cu8Br30 (S4), 60 atoms, 450 eV, 2×2×2 k-points: 12.7 min on 16 virtual CPU cores (AMD EPYC)
VASP, r²SCAN, ground state and a hole in Cu4's 2p, Na8Li7Ga7Cu8Br30 (S4), 60 atoms, 450 eV, 2×2×2 k-points: 19.8 min on 16 virtual CPU cores (Intel(R) Xeon(R) Processor @ 2.80GHz)
VASP, r²SCAN, ground state and a hole in Cu5's 2p, Na8Li7Ga7Cu8Br30 (S4), 60 atoms, 450 eV, 2×2×2 k-points: 19.5 min on 16 virtual CPU cores (AMD EPYC)
VASP, r²SCAN, ground state and a hole in Cu6's 2p, Na8Li7Ga7Cu8Br30 (S4), 60 atoms, 450 eV, 2×2×2 k-points: 11.1 min on 16 virtual CPU cores (AMD EPYC)
VASP, r²SCAN, ground state and a hole in Cu8's 2p, Na8Li7Ga7Cu8Br30 (S4), 60 atoms, 450 eV, 2×2×2 k-points: 11.0 min on 16 virtual CPU cores (AMD EPYC)
VASP, r²SCAN, ground state and a hole in Ga1's 2p, Na8Li7Ga7Cu8Br30 (S4), 60 atoms, 450 eV, 2×2×2 k-points: 17.9 min on 16 virtual CPU cores (Intel(R) Xeon(R) Processor @ 2.80GHz)
VASP, r²SCAN, ground state and a hole in Ga2's 2p, Na8Li7Ga7Cu8Br30 (S4), 60 atoms, 450 eV, 2×2×2 k-points: 12.7 min on 16 virtual CPU cores (AMD EPYC)
VASP, r²SCAN, ground state and a hole in Ga4's 2p, Na8Li7Ga7Cu8Br30 (S4), 60 atoms, 450 eV, 2×2×2 k-points: 10.7 min on 16 virtual CPU cores (AMD EPYC)
VASP, r²SCAN, ground state and a hole in Ga6's 2p, Na8Li7Ga7Cu8Br30 (S4), 60 atoms, 450 eV, 2×2×2 k-points: 9.1 min on 16 virtual CPU cores (AMD EPYC)
VASP, r²SCAN, ground state and a hole in Ga7's 2p, Na8Li7Ga7Cu8Br30 (S4), 60 atoms, 450 eV, 2×2×2 k-points: 10.3 min on 16 virtual CPU cores (AMD EPYC)
VASP, r²SCAN, ground state and a hole in Br11's 3d, Na8Li7Ga7Cu8Br30 (S4), 60 atoms, 450 eV, 2×2×2 k-points: 5.4 min on 16 virtual CPU cores (AMD EPYC)
VASP, r²SCAN, ground state and a hole in Br14's 3d, Na8Li7Ga7Cu8Br30 (S4), 60 atoms, 450 eV, 2×2×2 k-points: 9.8 min on 16 virtual CPU cores (AMD EPYC)
VASP, r²SCAN, ground state and a hole in Br20's 3d, Na8Li7Ga7Cu8Br30 (S4), 60 atoms, 450 eV, 2×2×2 k-points: 12.3 min on 16 virtual CPU cores (Intel(R) Xeon(R) Processor)
VASP, r²SCAN, ground state and a hole in Br21's 3d, Na8Li7Ga7Cu8Br30 (S4), 60 atoms, 450 eV, 2×2×2 k-points: 13.2 min on 16 virtual CPU cores (AMD EPYC)
VASP, r²SCAN, ground state and a hole in Br22's 3d, Na8Li7Ga7Cu8Br30 (S4), 60 atoms, 450 eV, 2×2×2 k-points: 7.9 min on 16 virtual CPU cores (AMD EPYC)
VASP, r²SCAN, ground state and a hole in Br25's 3d, Na8Li7Ga7Cu8Br30 (S4), 60 atoms, 450 eV, 2×2×2 k-points: 10.0 min on 16 virtual CPU cores (AMD EPYC)
VASP, r²SCAN, ground state and a hole in Br27's 3d, Na8Li7Ga7Cu8Br30 (S4), 60 atoms, 450 eV, 2×2×2 k-points: 8.9 min on 16 virtual CPU cores (AMD EPYC)
VASP, r²SCAN, ground state and a hole in Br28's 3d, Na8Li7Ga7Cu8Br30 (S4), 60 atoms, 450 eV, 2×2×2 k-points: 8.3 min on 16 virtual CPU cores (AMD EPYC)
VASP, r²SCAN, core levels, NaGaBr4, 24 atoms, 500 eV, 4×3×2 k-points: 4.6 min on 16 virtual CPU cores (AMD EPYC)
VASP, LAK, core levels, NaGaBr4, 24 atoms, 500 eV, 4×3×2 k-points: 3.5 min on 16 virtual CPU cores (AMD EPYC)
VASP, r²SCAN, permittivity, NaGaBr4, 24 atoms, 450 eV, 3×3×2 k-points: 6.2 min on 16 virtual CPU cores (AMD EPYC)
VASP, r²SCAN, ground state, a hole in Na1's 1s and its K edge, NaGaBr4, 48 atoms, 450 eV, 2×2×2 k-points, then 976 bands on 3×3×2: 20.0 min on 16 virtual CPU cores (AMD EPYC)
VASP, r²SCAN, ground state and a hole in Ga1's 2p, NaGaBr4, 48 atoms, 450 eV, 2×2×2 k-points: 5.4 min on 16 virtual CPU cores (AMD EPYC)
VASP, r²SCAN, ground state and a hole in Br1's 3d, NaGaBr4, 48 atoms, 450 eV, 2×2×2 k-points: 5.8 min on 16 virtual CPU cores (AMD EPYC)
VASP, r²SCAN, ground state and a hole in Br3's 3d, NaGaBr4, 48 atoms, 450 eV, 2×2×2 k-points: 8.0 min on 16 virtual CPU cores (AMD EPYC)
VASP, r²SCAN, core levels, LiBr, 2 atoms, 500 eV, 7×7×7 k-points: 0.17 min on 16 virtual CPU cores (Intel(R) Xeon(R) Processor)
VASP, LAK, core levels, LiBr, 2 atoms, 500 eV, 7×7×7 k-points: 0.25 min on 16 virtual CPU cores (AMD EPYC)
VASP, r²SCAN, permittivity, LiBr, 2 atoms, 450 eV, 7×7×7 k-points: 0.20 min on 16 virtual CPU cores (AMD EPYC)
VASP, r²SCAN, ground state, a hole in Li1's 1s and its K edge, LiBr, 26 atoms, 450 eV, 3×3×3 k-points, then 352 bands on 4×4×4: 3.3 min on 16 virtual CPU cores (AMD EPYC)
VASP, r²SCAN, ground state and a hole in Br1's 3d, LiBr, 26 atoms, 450 eV, 3×3×3 k-points: 1.6 min on 16 virtual CPU cores (AMD EPYC)
VASP, r²SCAN, core levels, NaBr, 2 atoms, 500 eV, 7×7×7 k-points: 0.22 min on 16 virtual CPU cores (Intel(R) Xeon(R) Processor)
VASP, LAK, core levels, NaBr, 2 atoms, 500 eV, 7×7×7 k-points: 0.22 min on 16 virtual CPU cores (AMD EPYC)
VASP, r²SCAN, permittivity, NaBr, 2 atoms, 450 eV, 6×6×6 k-points: 0.53 min on 16 virtual CPU cores (AMD EPYC)
VASP, r²SCAN, ground state, a hole in Na1's 1s and its K edge, NaBr, 26 atoms, 450 eV, 2×2×2 k-points, then 432 bands on 3×3×3: 3.5 min on 16 virtual CPU cores (AMD EPYC)
VASP, r²SCAN, ground state and a hole in Br1's 3d, NaBr, 26 atoms, 450 eV, 2×2×2 k-points: 2.8 min on 16 virtual CPU cores (Intel(R) Xeon(R) Processor)
VASP, r²SCAN, core levels, GaCu5, 6 atoms, 500 eV, 8×9×9 k-points: 1.1 min on 16 virtual CPU cores (AMD EPYC)
VASP, LAK, core levels, GaCu5, 6 atoms, 500 eV, 8×9×9 k-points: 1.2 min on 16 virtual CPU cores (AMD EPYC)
VASP, r²SCAN, ground state and a hole in Cu1's 2p, GaCu5, 48 atoms, 450 eV, 5×4×4 k-points: 51.5 min on 16 virtual CPU cores (AMD EPYC)
VASP, r²SCAN, ground state and a hole in Cu2's 2p, GaCu5, 48 atoms, 450 eV, 5×4×4 k-points: 22.3 min on 16 virtual CPU cores (AMD EPYC)
VASP, r²SCAN, ground state and a hole in Ga1's 2p, GaCu5, 48 atoms, 450 eV, 5×4×4 k-points: 20.0 min on 16 virtual CPU cores (AMD EPYC)
VASP, r²SCAN, core levels, GaCu3, 8 atoms, 500 eV, 8×7×7 k-points: 0.88 min on 16 virtual CPU cores (Intel(R) Xeon(R) Processor)
VASP, LAK, core levels, GaCu3, 8 atoms, 500 eV, 8×7×7 k-points: 1.6 min on 16 virtual CPU cores (AMD EPYC)
VASP, r²SCAN, ground state and a hole in Cu1's 2p, GaCu3, 64 atoms, 450 eV, 4×4×4 k-points: 29.7 min on 16 virtual CPU cores (AMD EPYC)
VASP, r²SCAN, ground state and a hole in Ga1's 2p, GaCu3, 64 atoms, 450 eV, 4×4×4 k-points: 25.9 min on 16 virtual CPU cores (AMD EPYC)
```

Further known sources of error: a numerical error that none of the above covers.

## Valence photoemission of Na8Li7Ga7Cu8Br30, polymorph S4

An X-ray ejects a valence electron from close to a nucleus, where its orbital is much as in the free atom. So the spectrum is the density of filled states, with each element's s, p, d and f parts weighted by that atomic shell's cross-section: I(E) = Σ (σ/s) × D(E), with s the share that is explained below. The weights fall at different rates as the photons harden, so two photon energies tell the orbitals apart.

The states are from r²SCAN, at a cutoff of 500 eV, on the structure that r²SCAN+rVV10 relaxed, and are repeated in LAK, a meta-GGA of another design, for an error bar. Their energies are Kohn–Sham levels, which put localised bands at too small a binding energy. Spin–orbit splitting, satellites, lifetimes and the angle of emission are left out. Spectra are broadened to 0.6 eV at half height.

A cross-section is for a whole electron, while D(E) counts only the part of each state that lies inside the atoms' spheres. So each cross-section is divided by the share of the free atom's orbital that lies inside the same sphere. That is rough where the share is small, as for a cation's empty outer shells.

Nothing bound by more than 34 eV is shown.

Polymorph S4 has the space group P1 and 60 atoms in its cell. Taken as metals: GaCu5, GaCu3.

For reference, NaGaBr4, LiBr, NaBr, GaCu5 and GaCu3 are relaxed in the same way and put through the same calculation. They made up the lowest mixture of competing phases at 0 K in the learned potential of the structure search. DFT may favour another mixture, so a sample that split could hold other phases, with other spectra.

The cross-sections are calculated for free atoms in their ground configurations, in the Hartree–Fock–Slater model, without relativity. For each electron of a shell l they are σ = (4π²αω/3)[l R(l − 1)² + (l + 1) R(l + 1)²]/(2l + 1), with R the radial dipole integral to the continuum. Each orbital is given the cross-section of the element's outermost shell of that kind. Where the filled s or p shell beneath is in the valence too, states within 6 eV of that deep band's peak are given the deep shell's cross-section instead. A d or f part with no such shell in the valence is mostly the neighbours' tails, and gets no weight.

| Shell | Level in the free atom (eV) | Barns per electron at 1.5 keV | Barns per electron at 6 keV | Radius set for the sphere (Å) | Share inside it |
| --- | --- | --- | --- | --- | --- |
| Li 2s | -5.5 | 10.7 | 0.123 | 1.28 | 0.203 |
| Li 2p | -3.5 | 0.0302 | 0.0000921 | 1.28 | 0.132 |
| Na 3s | -5.1 | 85.5 | 2.13 | 1.45 | 0.228 |
| Na 3p | -3.0 | 5.25 | 0.0344 | 1.45 | 0.0663 |
| Na 2p | -36.3 | 423 | 2.74 | 1.45 | 0.999 |
| Cu 4s | -6.9 | 288 | 15.4 | 1.32 | 0.382 |
| Cu 4p | -3.4 | 62.2 | 1.28 | 1.32 | 0.0978 |
| Cu 3d | -10.2 | 784 | 3.57 | 1.32 | 0.975 |
| Ga 4s | -11.4 | 585 | 32.7 | 1.22 | 0.576 |
| Ga 4p | -4.9 | 236 | 5.33 | 1.22 | 0.267 |
| Ga 3d | -27.8 | 1440 | 7.24 | 1.22 | 0.994 |
| Br 4s | -23.4 | 1240 | 75.1 | 1.2 | 0.854 |
| Br 4p | -11.2 | 868 | 23.5 | 1.2 | 0.684 |

### Na8Li7Ga7Cu8Br30, polymorph S4

In r²SCAN, on a 3×3×3 mesh, the highest filled level is at 1.9578 eV. The settings and the last cycles are below, and then, as a sample of VASP's projections, those of the highest filled band at the first k-point. The atoms are 7 Li, 8 Na, 8 Cu, 7 Ga, 30 Br, in that order.

```
ENCUT = 500
ISMEAR = 0
SIGMA = 0.03
METAGGA = R2SCAN
LORBIT = 1
RWIGS = 1.28 1.45 1.32 1.22 1.2

       N       E                     dE             d eps       ncg     rms          rms(c)
DAV:   4    -0.687569690343E+03   -0.19392E-03   -0.15068E-04  7296   0.633E-02    0.140E-01
DAV:   5    -0.687569691257E+03   -0.91379E-06   -0.26495E-05  5832   0.176E-02
   1 F= -.68756969E+03 E0= -.68756969E+03  d E =-.229388E-15

band   233 # energy    1.93304018 # occ.  2.00000000
ion      s     py     pz     px    dxy    dyz    dz2    dxz  x2-y2  fy3x2   fxyz   fyz2    fz3   fxz2   fzx2    fx3    tot
    1  0.000  0.000  0.000  0.000  0.000  0.000  0.000  0.000  0.000  0.000  0.000  0.000  0.000  0.000  0.000  0.000  0.000
    2  0.000  0.000  0.000  0.000  0.000  0.000  0.000  0.000  0.000  0.000  0.000  0.000  0.000  0.000  0.000  0.000  0.000
    3  0.000  0.000  0.000  0.000  0.000  0.000  0.000  0.000  0.000  0.000  0.000  0.000  0.000  0.000  0.000  0.000  0.000
    4  0.000  0.000  0.000  0.000  0.000  0.000  0.000  0.000  0.000  0.000  0.000  0.000  0.000  0.000  0.000  0.000  0.000
    5  0.000  0.000  0.000  0.000  0.000  0.000  0.000  0.000  0.000  0.000  0.000  0.000  0.000  0.000  0.000  0.000  0.001
    6  0.000  0.000  0.000  0.000  0.000  0.000  0.000  0.000  0.000  0.000  0.000  0.000  0.000  0.000  0.000  0.000  0.001
    7  0.000  0.000  0.000  0.000  0.000  0.000  0.000  0.000  0.000  0.000  0.000  0.000  0.000  0.000  0.000  0.000  0.000
    8  0.000  0.000  0.000  0.000  0.000  0.000  0.000  0.000  0.000  0.000  0.000  0.000  0.000  0.000  0.000  0.000  0.000
    9  0.000  0.000  0.000  0.000  0.000  0.000  0.000  0.000  0.000  0.000  0.000  0.000  0.000  0.000  0.000  0.000  0.000
   10  0.000  0.000  0.000  0.000  0.000  0.000  0.000  0.000  0.000  0.000  0.000  0.000  0.000  0.000  0.000  0.000  0.000
   11  0.000  0.000  0.000  0.000  0.000  0.000  0.000  0.000  0.000  0.000  0.000  0.000  0.000  0.000  0.000  0.000  0.000
   12  0.000  0.000  0.000  0.000  0.000  0.000  0.000  0.000  0.000  0.000  0.000  0.000  0.000  0.000  0.000  0.000  0.001
   13  0.000  0.000  0.000  0.000  0.000  0.000  0.000  0.000  0.000  0.000  0.000  0.000  0.000  0.000  0.000  0.000  0.000
   14  0.000  0.000  0.000  0.000  0.000  0.000  0.000  0.000  0.000  0.000  0.000  0.000  0.000  0.000  0.000  0.000  0.000
   15  0.000  0.000  0.000  0.000  0.000  0.000  0.000  0.000  0.000  0.000  0.000  0.000  0.000  0.000  0.000  0.000  0.000
   16  0.005  0.003  0.000  0.000  0.000  0.006  0.129  0.213  0.000  0.000  0.000  0.000  0.000  0.000  0.000  0.000  0.357
   17  0.001  0.003  0.000  0.001  0.025  0.001  0.107  0.113  0.017  0.000  0.000  0.000  0.000  0.000  0.000  0.000  0.268
   18  0.000  0.000  0.000  0.000  0.000  0.002  0.000  0.000  0.000  0.000  0.000  0.000  0.000  0.000  0.000  0.000  0.003
   19  0.000  0.000  0.002  0.000  0.004  0.009  0.000  0.016  0.000  0.000  0.000  0.000  0.000  0.000  0.000  0.000  0.032
   20  0.000  0.000  0.000  0.000  0.000  0.003  0.000  0.002  0.002  0.000  0.000  0.000  0.000  0.000  0.000  0.000  0.008
   21  0.000  0.000  0.000  0.000  0.001  0.001  0.000  0.000  0.000  0.000  0.000  0.000  0.000  0.000  0.000  0.000  0.003
   22  0.000  0.000  0.000  0.000  0.007  0.001  0.001  0.000  0.000  0.000  0.000  0.000  0.000  0.000  0.000  0.000  0.009
   23  0.000  0.000  0.000  0.000  0.004  0.000  0.001  0.001  0.007  0.000  0.000  0.000  0.000  0.000  0.000  0.000  0.013
   24  0.005  0.000  0.000  0.000  0.000  0.000  0.000  0.000  0.000  0.000  0.000  0.000  0.000  0.000  0.000  0.000  0.005
   25  0.000  0.000  0.000  0.000  0.000  0.000  0.000  0.000  0.000  0.000  0.000  0.000  0.000  0.000  0.000  0.000  0.000
   26  0.002  0.000  0.000  0.000  0.000  0.000  0.000  0.000  0.000  0.000  0.000  0.000  0.000  0.000  0.000  0.000  0.002
   27  0.001  0.000  0.000  0.000  0.000  0.000  0.000  0.000  0.000  0.000  0.000  0.000  0.000  0.000  0.000  0.000  0.002
   28  0.000  0.000  0.000  0.000  0.000  0.000  0.000  0.000  0.000  0.000  0.000  0.000  0.000  0.000  0.000  0.000  0.001
   29  0.005  0.000  0.001  0.001  0.000  0.000  0.000  0.000  0.000  0.000  0.000  0.000  0.000  0.000  0.000  0.000  0.007
   30  0.002  0.000  0.000  0.000  0.000  0.000  0.000  0.000  0.000  0.000  0.000  0.000  0.000  0.000  0.000  0.000  0.002
   31  0.000  0.001  0.000  0.000  0.000  0.000  0.000  0.000  0.000  0.000  0.000  0.000  0.000  0.000  0.000  0.000  0.001
   32  0.001  0.007  0.001  0.011  0.000  0.000  0.000  0.000  0.000  0.000  0.000  0.000  0.000  0.000  0.000  0.000  0.020
   33  0.000  0.001  0.000  0.000  0.000  0.000  0.000  0.000  0.000  0.000  0.000  0.000  0.000  0.000  0.000  0.000  0.001
   34  0.000  0.001  0.000  0.001  0.000  0.000  0.000  0.000  0.000  0.000  0.000  0.000  0.000  0.000  0.000  0.000  0.003
   35  0.000  0.000  0.000  0.000  0.000  0.000  0.000  0.000  0.000  0.000  0.000  0.000  0.000  0.000  0.000  0.000  0.001
   36  0.000  0.025  0.004  0.015  0.000  0.000  0.000  0.000  0.000  0.000  0.000  0.000  0.000  0.000  0.000  0.000  0.046
   37  0.000  0.000  0.001  0.000  0.000  0.000  0.000  0.000  0.000  0.000  0.000  0.000  0.000  0.000  0.000  0.000  0.001
   38  0.000  0.000  0.001  0.000  0.000  0.000  0.000  0.000  0.000  0.000  0.000  0.000  0.000  0.000  0.000  0.000  0.001
   39  0.000  0.000  0.000  0.000  0.000  0.000  0.000  0.000  0.000  0.000  0.000  0.000  0.000  0.000  0.000  0.000  0.000
   40  0.000  0.000  0.000  0.000  0.000  0.000  0.000  0.000  0.000  0.000  0.000  0.000  0.000  0.000  0.000  0.000  0.000
   41  0.000  0.000  0.000  0.000  0.000  0.000  0.000  0.000  0.000  0.000  0.000  0.000  0.000  0.000  0.000  0.000  0.000
   42  0.000  0.000  0.000  0.000  0.000  0.000  0.000  0.000  0.000  0.000  0.000  0.000  0.000  0.000  0.000  0.000  0.001
   43  0.000  0.001  0.000  0.000  0.000  0.000  0.000  0.000  0.000  0.000  0.000  0.000  0.000  0.000  0.000  0.000  0.001
   44  0.000  0.000  0.000  0.001  0.000  0.000  0.000  0.000  0.000  0.000  0.000  0.000  0.000  0.000  0.000  0.000  0.001
   45  0.000  0.000  0.000  0.001  0.000  0.000  0.000  0.000  0.000  0.000  0.000  0.000  0.000  0.000  0.000  0.000  0.001
   46  0.000  0.007  0.012  0.000  0.000  0.000  0.000  0.000  0.000  0.000  0.000  0.000  0.000  0.000  0.000  0.000  0.021
   47  0.000  0.000  0.000  0.000  0.000  0.000  0.000  0.000  0.000  0.000  0.000  0.000  0.000  0.000  0.000  0.000  0.001
   48  0.000  0.000  0.000  0.001  0.000  0.000  0.000  0.000  0.000  0.000  0.000  0.000  0.000  0.000  0.000  0.000  0.002
   49  0.000  0.001  0.000  0.000  0.000  0.000  0.000  0.000  0.000  0.000  0.000  0.000  0.000  0.000  0.000  0.000  0.001
   50  0.000  0.002  0.014  0.001  0.000  0.000  0.000  0.000  0.000  0.000  0.000  0.000  0.000  0.000  0.000  0.000  0.018
   51  0.000  0.000  0.000  0.000  0.000  0.000  0.000  0.000  0.000  0.000  0.000  0.000  0.000  0.000  0.000  0.000  0.000
   52  0.000  0.000  0.000  0.000  0.000  0.000  0.000  0.000  0.000  0.000  0.000  0.000  0.000  0.000  0.000  0.000  0.001
   53  0.000  0.007  0.000  0.001  0.000  0.000  0.000  0.000  0.000  0.000  0.000  0.000  0.000  0.000  0.000  0.000  0.009
   54  0.000  0.001  0.006  0.001  0.000  0.000  0.000  0.000  0.000  0.000  0.000  0.000  0.000  0.000  0.000  0.000  0.009
   55  0.000  0.001  0.001  0.000  0.000  0.000  0.000  0.000  0.000  0.000  0.000  0.000  0.000  0.000  0.000  0.000  0.002
   56  0.000  0.000  0.000  0.000  0.000  0.000  0.000  0.000  0.000  0.000  0.000  0.000  0.000  0.000  0.000  0.000  0.001
   57  0.000  0.004  0.000  0.000  0.000  0.000  0.000  0.000  0.000  0.000  0.000  0.000  0.000  0.000  0.000  0.000  0.005
   58  0.000  0.001  0.001  0.001  0.000  0.000  0.000  0.000  0.000  0.000  0.000  0.000  0.000  0.000  0.000  0.000  0.003
   59  0.000  0.001  0.001  0.000  0.000  0.000  0.000  0.000  0.000  0.000  0.000  0.000  0.000  0.000  0.000  0.000  0.002
   60  0.000  0.000  0.000  0.000  0.000  0.000  0.000  0.000  0.000  0.000  0.000  0.000  0.000  0.000  0.000  0.000  0.000
tot    0.027  0.070  0.047  0.042  0.042  0.024  0.239  0.347  0.027  0.000  0.000  0.000  0.000  0.000  0.000  0.000  0.867
```

In LAK, on a 3×3×3 mesh, the highest filled level is at 2.2107 eV. The settings and the last cycles are below, and then, as a sample of VASP's projections, those of the highest filled band at the first k-point. The atoms are 7 Li, 8 Na, 8 Cu, 7 Ga, 30 Br, in that order.

```
ENCUT = 500
ISMEAR = 0
SIGMA = 0.03
METAGGA = LAK
LORBIT = 1
RWIGS = 1.28 1.45 1.32 1.22 1.2

       N       E                     dE             d eps       ncg     rms          rms(c)
DAV:  16     0.608727160717E+03    0.17131E-03   -0.92124E-06  4808   0.122E-02    0.211E-03
DAV:  17     0.608727213572E+03    0.52855E-04   -0.67969E-06  4720   0.974E-03
   1 F= 0.60872721E+03 E0= 0.60872721E+03  d E =-.559555E-47

band   233 # energy    2.18917673 # occ.  2.00000000
ion      s     py     pz     px    dxy    dyz    dz2    dxz  x2-y2  fy3x2   fxyz   fyz2    fz3   fxz2   fzx2    fx3    tot
    1  0.000  0.000  0.000  0.000  0.000  0.000  0.000  0.000  0.000  0.000  0.000  0.000  0.000  0.000  0.000  0.000  0.000
    2  0.000  0.000  0.000  0.000  0.000  0.000  0.000  0.000  0.000  0.000  0.000  0.000  0.000  0.000  0.000  0.000  0.000
    3  0.000  0.000  0.000  0.000  0.000  0.000  0.000  0.000  0.000  0.000  0.000  0.000  0.000  0.000  0.000  0.000  0.000
    4  0.000  0.000  0.000  0.000  0.000  0.000  0.000  0.000  0.000  0.000  0.000  0.000  0.000  0.000  0.000  0.000  0.000
    5  0.000  0.000  0.000  0.000  0.000  0.000  0.000  0.000  0.000  0.000  0.000  0.000  0.000  0.000  0.000  0.000  0.000
    6  0.000  0.000  0.000  0.000  0.000  0.000  0.000  0.000  0.000  0.000  0.000  0.000  0.000  0.000  0.000  0.000  0.001
    7  0.000  0.000  0.000  0.000  0.000  0.000  0.000  0.000  0.000  0.000  0.000  0.000  0.000  0.000  0.000  0.000  0.000
    8  0.000  0.000  0.000  0.000  0.000  0.000  0.000  0.000  0.000  0.000  0.000  0.000  0.000  0.000  0.000  0.000  0.000
    9  0.000  0.000  0.000  0.000  0.000  0.000  0.000  0.000  0.000  0.000  0.000  0.000  0.000  0.000  0.000  0.000  0.000
   10  0.000  0.000  0.000  0.000  0.000  0.000  0.000  0.000  0.000  0.000  0.000  0.000  0.000  0.000  0.000  0.000  0.000
   11  0.000  0.000  0.000  0.000  0.000  0.000  0.000  0.000  0.000  0.000  0.000  0.000  0.000  0.000  0.000  0.000  0.000
   12  0.000  0.000  0.000  0.000  0.000  0.000  0.000  0.000  0.000  0.000  0.000  0.000  0.000  0.000  0.000  0.000  0.001
   13  0.000  0.000  0.000  0.000  0.000  0.000  0.000  0.000  0.000  0.000  0.000  0.000  0.000  0.000  0.000  0.000  0.000
   14  0.000  0.000  0.000  0.000  0.000  0.000  0.000  0.000  0.000  0.000  0.000  0.000  0.000  0.000  0.000  0.000  0.000
   15  0.000  0.000  0.000  0.000  0.000  0.000  0.000  0.000  0.000  0.000  0.000  0.000  0.000  0.000  0.000  0.000  0.000
   16  0.005  0.003  0.000  0.000  0.000  0.007  0.128  0.213  0.000  0.000  0.000  0.000  0.000  0.000  0.000  0.000  0.357
   17  0.002  0.003  0.000  0.001  0.025  0.001  0.115  0.122  0.017  0.000  0.000  0.000  0.000  0.000  0.000  0.000  0.286
   18  0.000  0.000  0.000  0.000  0.000  0.002  0.000  0.000  0.000  0.000  0.000  0.000  0.000  0.000  0.000  0.000  0.003
   19  0.000  0.000  0.002  0.000  0.004  0.009  0.000  0.016  0.000  0.000  0.000  0.000  0.000  0.000  0.000  0.000  0.032
   20  0.000  0.000  0.000  0.000  0.000  0.003  0.000  0.002  0.002  0.000  0.000  0.000  0.000  0.000  0.000  0.000  0.007
   21  0.000  0.000  0.000  0.000  0.001  0.001  0.000  0.000  0.000  0.000  0.000  0.000  0.000  0.000  0.000  0.000  0.003
   22  0.000  0.000  0.000  0.000  0.007  0.001  0.001  0.000  0.000  0.000  0.000  0.000  0.000  0.000  0.000  0.000  0.011
   23  0.000  0.000  0.000  0.000  0.004  0.000  0.001  0.001  0.007  0.000  0.000  0.000  0.000  0.000  0.000  0.000  0.013
   24  0.005  0.000  0.000  0.000  0.000  0.000  0.000  0.000  0.000  0.000  0.000  0.000  0.000  0.000  0.000  0.000  0.005
   25  0.000  0.000  0.000  0.000  0.000  0.000  0.000  0.000  0.000  0.000  0.000  0.000  0.000  0.000  0.000  0.000  0.000
   26  0.002  0.000  0.000  0.000  0.000  0.000  0.000  0.000  0.000  0.000  0.000  0.000  0.000  0.000  0.000  0.000  0.002
   27  0.001  0.000  0.000  0.000  0.000  0.000  0.000  0.000  0.000  0.000  0.000  0.000  0.000  0.000  0.000  0.000  0.002
   28  0.000  0.000  0.000  0.000  0.000  0.000  0.000  0.000  0.000  0.000  0.000  0.000  0.000  0.000  0.000  0.000  0.001
   29  0.004  0.000  0.001  0.001  0.000  0.000  0.000  0.000  0.000  0.000  0.000  0.000  0.000  0.000  0.000  0.000  0.006
   30  0.002  0.000  0.000  0.000  0.000  0.000  0.000  0.000  0.000  0.000  0.000  0.000  0.000  0.000  0.000  0.000  0.002
   31  0.000  0.000  0.000  0.000  0.000  0.000  0.000  0.000  0.000  0.000  0.000  0.000  0.000  0.000  0.000  0.000  0.000
   32  0.001  0.006  0.000  0.010  0.000  0.000  0.000  0.000  0.000  0.000  0.000  0.000  0.000  0.000  0.000  0.000  0.018
   33  0.000  0.001  0.000  0.000  0.000  0.000  0.000  0.000  0.000  0.000  0.000  0.000  0.000  0.000  0.000  0.000  0.001
   34  0.000  0.001  0.000  0.001  0.000  0.000  0.000  0.000  0.000  0.000  0.000  0.000  0.000  0.000  0.000  0.000  0.003
   35  0.000  0.000  0.000  0.000  0.000  0.000  0.000  0.000  0.000  0.000  0.000  0.000  0.000  0.000  0.000  0.000  0.000
   36  0.000  0.023  0.004  0.014  0.000  0.000  0.000  0.000  0.000  0.000  0.000  0.000  0.000  0.000  0.000  0.000  0.043
   37  0.000  0.000  0.001  0.000  0.000  0.000  0.000  0.000  0.000  0.000  0.000  0.000  0.000  0.000  0.000  0.000  0.001
   38  0.000  0.000  0.000  0.000  0.000  0.000  0.000  0.000  0.000  0.000  0.000  0.000  0.000  0.000  0.000  0.000  0.001
   39  0.000  0.000  0.000  0.000  0.000  0.000  0.000  0.000  0.000  0.000  0.000  0.000  0.000  0.000  0.000  0.000  0.000
   40  0.000  0.000  0.000  0.000  0.000  0.000  0.000  0.000  0.000  0.000  0.000  0.000  0.000  0.000  0.000  0.000  0.000
   41  0.000  0.000  0.000  0.000  0.000  0.000  0.000  0.000  0.000  0.000  0.000  0.000  0.000  0.000  0.000  0.000  0.000
   42  0.000  0.000  0.000  0.000  0.000  0.000  0.000  0.000  0.000  0.000  0.000  0.000  0.000  0.000  0.000  0.000  0.000
   43  0.000  0.001  0.000  0.000  0.000  0.000  0.000  0.000  0.000  0.000  0.000  0.000  0.000  0.000  0.000  0.000  0.001
   44  0.000  0.000  0.000  0.000  0.000  0.000  0.000  0.000  0.000  0.000  0.000  0.000  0.000  0.000  0.000  0.000  0.001
   45  0.000  0.000  0.000  0.001  0.000  0.000  0.000  0.000  0.000  0.000  0.000  0.000  0.000  0.000  0.000  0.000  0.001
   46  0.000  0.007  0.011  0.001  0.000  0.000  0.000  0.000  0.000  0.000  0.000  0.000  0.000  0.000  0.000  0.000  0.020
   47  0.000  0.000  0.000  0.000  0.000  0.000  0.000  0.000  0.000  0.000  0.000  0.000  0.000  0.000  0.000  0.000  0.001
   48  0.000  0.000  0.000  0.001  0.000  0.000  0.000  0.000  0.000  0.000  0.000  0.000  0.000  0.000  0.000  0.000  0.002
   49  0.000  0.001  0.000  0.000  0.000  0.000  0.000  0.000  0.000  0.000  0.000  0.000  0.000  0.000  0.000  0.000  0.001
   50  0.000  0.001  0.012  0.001  0.000  0.000  0.000  0.000  0.000  0.000  0.000  0.000  0.000  0.000  0.000  0.000  0.016
   51  0.000  0.000  0.000  0.000  0.000  0.000  0.000  0.000  0.000  0.000  0.000  0.000  0.000  0.000  0.000  0.000  0.000
   52  0.000  0.000  0.000  0.000  0.000  0.000  0.000  0.000  0.000  0.000  0.000  0.000  0.000  0.000  0.000  0.000  0.001
   53  0.000  0.006  0.000  0.001  0.000  0.000  0.000  0.000  0.000  0.000  0.000  0.000  0.000  0.000  0.000  0.000  0.008
   54  0.000  0.001  0.006  0.001  0.000  0.000  0.000  0.000  0.000  0.000  0.000  0.000  0.000  0.000  0.000  0.000  0.008
   55  0.000  0.001  0.001  0.000  0.000  0.000  0.000  0.000  0.000  0.000  0.000  0.000  0.000  0.000  0.000  0.000  0.002
   56  0.000  0.000  0.000  0.000  0.000  0.000  0.000  0.000  0.000  0.000  0.000  0.000  0.000  0.000  0.000  0.000  0.001
   57  0.000  0.004  0.000  0.000  0.000  0.000  0.000  0.000  0.000  0.000  0.000  0.000  0.000  0.000  0.000  0.000  0.005
   58  0.000  0.001  0.001  0.001  0.000  0.000  0.000  0.000  0.000  0.000  0.000  0.000  0.000  0.000  0.000  0.000  0.003
   59  0.000  0.001  0.001  0.000  0.000  0.000  0.000  0.000  0.000  0.000  0.000  0.000  0.000  0.000  0.000  0.000  0.001
   60  0.000  0.000  0.000  0.000  0.000  0.000  0.000  0.000  0.000  0.000  0.000  0.000  0.000  0.000  0.000  0.000  0.000
tot    0.026  0.065  0.043  0.039  0.043  0.025  0.247  0.356  0.027  0.000  0.000  0.000  0.000  0.000  0.000  0.000  0.873
```

The filled states of r²SCAN, per eV and atom, summed from VASP's projections with a Gaussian of standard deviation 0.15 eV, and the two spectra in barns per eV and atom, are below. Rows with next to no filled states are left out.

| Binding energy (eV) | Li s | Li p | Na s | Na p | Cu s | Cu p | Cu d | Ga s | Ga p | Ga d | Br s | Br p | At 1.5 keV | At 6 keV |
| --- | --- | --- | --- | --- | --- | --- | --- | --- | --- | --- | --- | --- | --- | --- |
| -0.4 | 0.000 | 0.000 | 0.000 | 0.000 | 0.000 | 0.000 | 0.001 | 0.000 | 0.000 | 0.000 | 0.000 | 0.000 | 15.7 | 0.185 |
| -0.2 | 0.000 | 0.000 | 0.000 | 0.000 | 0.000 | 0.000 | 0.024 | 0.001 | 0.000 | 0.000 | 0.000 | 0.005 | 57.9 | 0.677 |
| 0.0 | 0.000 | 0.000 | 0.000 | 0.000 | 0.001 | 0.002 | 0.108 | 0.002 | 0.001 | 0.000 | 0.000 | 0.022 | 147 | 1.7 |
| 0.2 | 0.000 | 0.000 | 0.000 | 0.000 | 0.002 | 0.004 | 0.237 | 0.006 | 0.001 | 0.000 | 0.001 | 0.044 | 284 | 3.27 |
| 0.4 | 0.000 | 0.000 | 0.000 | 0.000 | 0.002 | 0.007 | 0.421 | 0.016 | 0.002 | 0.000 | 0.001 | 0.077 | 449 | 5.05 |
| 0.6 | 0.000 | 0.000 | 0.000 | 0.000 | 0.003 | 0.008 | 0.588 | 0.021 | 0.003 | 0.000 | 0.001 | 0.092 | 601 | 6.42 |
| 0.8 | 0.000 | 0.001 | 0.000 | 0.000 | 0.004 | 0.008 | 0.755 | 0.019 | 0.003 | 0.000 | 0.002 | 0.091 | 697 | 6.95 |
| 1.0 | 0.000 | 0.000 | 0.000 | 0.000 | 0.004 | 0.007 | 0.800 | 0.016 | 0.003 | 0.000 | 0.002 | 0.081 | 693 | 6.6 |
| 1.2 | 0.000 | 0.000 | 0.000 | 0.000 | 0.002 | 0.005 | 0.604 | 0.015 | 0.003 | 0.000 | 0.001 | 0.060 | 595 | 5.72 |
| 1.4 | 0.000 | 0.000 | 0.000 | 0.000 | 0.001 | 0.003 | 0.443 | 0.017 | 0.002 | 0.000 | 0.001 | 0.057 | 470 | 4.83 |
| 1.6 | 0.000 | 0.000 | 0.000 | 0.000 | 0.001 | 0.002 | 0.330 | 0.017 | 0.002 | 0.000 | 0.001 | 0.052 | 365 | 4.17 |
| 1.8 | 0.000 | 0.000 | 0.000 | 0.000 | 0.001 | 0.003 | 0.230 | 0.011 | 0.002 | 0.000 | 0.000 | 0.044 | 305 | 4.12 |
| 2.0 | 0.000 | 0.000 | 0.000 | 0.000 | 0.001 | 0.003 | 0.166 | 0.009 | 0.002 | 0.001 | 0.000 | 0.077 | 332 | 5.81 |
| 2.2 | 0.000 | 0.001 | 0.000 | 0.001 | 0.002 | 0.003 | 0.168 | 0.011 | 0.004 | 0.001 | 0.001 | 0.218 | 471 | 9.91 |
| 2.4 | 0.000 | 0.003 | 0.001 | 0.003 | 0.003 | 0.003 | 0.171 | 0.008 | 0.004 | 0.001 | 0.001 | 0.422 | 671 | 15.4 |
| 2.6 | 0.001 | 0.005 | 0.001 | 0.004 | 0.003 | 0.003 | 0.173 | 0.007 | 0.006 | 0.002 | 0.001 | 0.591 | 840 | 20 |
| 2.8 | 0.001 | 0.006 | 0.002 | 0.005 | 0.003 | 0.004 | 0.156 | 0.008 | 0.007 | 0.002 | 0.001 | 0.641 | 917 | 22.3 |
| 3.0 | 0.001 | 0.007 | 0.002 | 0.006 | 0.003 | 0.005 | 0.140 | 0.008 | 0.008 | 0.002 | 0.002 | 0.620 | 913 | 22.4 |
| 3.2 | 0.002 | 0.008 | 0.003 | 0.006 | 0.003 | 0.006 | 0.126 | 0.007 | 0.009 | 0.002 | 0.002 | 0.591 | 866 | 21.4 |
| 3.4 | 0.002 | 0.007 | 0.003 | 0.005 | 0.004 | 0.008 | 0.111 | 0.007 | 0.010 | 0.002 | 0.002 | 0.533 | 800 | 19.9 |
| 3.6 | 0.003 | 0.006 | 0.003 | 0.005 | 0.004 | 0.009 | 0.097 | 0.006 | 0.009 | 0.002 | 0.002 | 0.481 | 739 | 18.4 |
| 3.8 | 0.003 | 0.005 | 0.004 | 0.004 | 0.004 | 0.011 | 0.087 | 0.005 | 0.009 | 0.001 | 0.002 | 0.464 | 699 | 17.6 |
| 4.0 | 0.004 | 0.005 | 0.005 | 0.004 | 0.004 | 0.013 | 0.077 | 0.004 | 0.009 | 0.001 | 0.003 | 0.455 | 677 | 17.2 |
| 4.2 | 0.006 | 0.005 | 0.006 | 0.004 | 0.005 | 0.014 | 0.066 | 0.004 | 0.009 | 0.001 | 0.003 | 0.460 | 656 | 16.8 |
| 4.4 | 0.007 | 0.005 | 0.007 | 0.004 | 0.005 | 0.015 | 0.052 | 0.003 | 0.010 | 0.001 | 0.003 | 0.456 | 602 | 15.6 |
| 4.6 | 0.005 | 0.004 | 0.005 | 0.003 | 0.007 | 0.012 | 0.033 | 0.003 | 0.010 | 0.001 | 0.002 | 0.357 | 489 | 12.8 |
| 4.8 | 0.002 | 0.002 | 0.003 | 0.002 | 0.011 | 0.008 | 0.018 | 0.003 | 0.008 | 0.000 | 0.002 | 0.210 | 356 | 9.61 |
| 5.0 | 0.001 | 0.001 | 0.001 | 0.001 | 0.023 | 0.004 | 0.011 | 0.003 | 0.006 | 0.000 | 0.002 | 0.152 | 262 | 7.38 |
| 5.2 | 0.001 | 0.001 | 0.001 | 0.001 | 0.029 | 0.003 | 0.010 | 0.003 | 0.004 | 0.000 | 0.002 | 0.139 | 205 | 6 |
| 5.4 | 0.000 | 0.000 | 0.000 | 0.000 | 0.021 | 0.002 | 0.007 | 0.003 | 0.002 | 0.000 | 0.001 | 0.090 | 156 | 4.73 |
| 5.6 | 0.000 | 0.000 | 0.000 | 0.000 | 0.015 | 0.001 | 0.004 | 0.010 | 0.001 | 0.000 | 0.001 | 0.061 | 115 | 3.71 |
| 5.8 | 0.000 | 0.000 | 0.000 | 0.000 | 0.007 | 0.001 | 0.002 | 0.021 | 0.001 | 0.000 | 0.001 | 0.042 | 88.8 | 3.13 |
| 6.0 | 0.000 | 0.000 | 0.000 | 0.000 | 0.003 | 0.001 | 0.002 | 0.023 | 0.000 | 0.000 | 0.001 | 0.025 | 79.2 | 3.03 |
| 6.2 | 0.000 | 0.000 | 0.000 | 0.000 | 0.003 | 0.001 | 0.002 | 0.034 | 0.001 | 0.000 | 0.002 | 0.032 | 88.9 | 3.56 |
| 6.4 | 0.000 | 0.000 | 0.000 | 0.000 | 0.004 | 0.002 | 0.002 | 0.047 | 0.001 | 0.000 | 0.003 | 0.043 | 107 | 4.37 |
| 6.6 | 0.000 | 0.000 | 0.000 | 0.000 | 0.006 | 0.002 | 0.003 | 0.060 | 0.001 | 0.000 | 0.004 | 0.052 | 109 | 4.49 |
| 6.8 | 0.000 | 0.000 | 0.000 | 0.000 | 0.004 | 0.001 | 0.002 | 0.037 | 0.000 | 0.000 | 0.003 | 0.031 | 79.8 | 3.31 |
| 7.0 | 0.000 | 0.000 | 0.000 | 0.000 | 0.001 | 0.000 | 0.000 | 0.007 | 0.000 | 0.000 | 0.001 | 0.006 | 42.7 | 1.79 |
| 7.2 | 0.000 | 0.000 | 0.000 | 0.000 | 0.002 | 0.000 | 0.000 | 0.007 | 0.000 | 0.000 | 0.001 | 0.004 | 28.8 | 1.27 |
| 7.4 | 0.000 | 0.000 | 0.000 | 0.000 | 0.007 | 0.001 | 0.001 | 0.023 | 0.000 | 0.000 | 0.002 | 0.012 | 31 | 1.39 |
| 7.6 | 0.000 | 0.000 | 0.000 | 0.000 | 0.004 | 0.001 | 0.001 | 0.014 | 0.000 | 0.000 | 0.001 | 0.007 | 25 | 1.13 |
| 7.8 | 0.000 | 0.000 | 0.000 | 0.000 | 0.000 | 0.000 | 0.000 | 0.001 | 0.000 | 0.000 | 0.000 | 0.001 | 11.3 | 0.512 |
| 14.2 | 0.000 | 0.000 | 0.000 | 0.000 | 0.000 | 0.000 | 0.000 | 0.000 | 0.000 | 0.002 | 0.000 | 0.000 | 80.6 | 0.631 |
| 14.4 | 0.000 | 0.000 | 0.000 | 0.000 | 0.000 | 0.000 | 0.000 | 0.000 | 0.000 | 0.066 | 0.003 | 0.000 | 354 | 2.83 |
| 14.6 | 0.000 | 0.000 | 0.000 | 0.000 | 0.000 | 0.000 | 0.000 | 0.000 | 0.000 | 0.484 | 0.026 | 0.000 | 994 | 8.37 |
| 14.8 | 0.000 | 0.000 | 0.000 | 0.000 | 0.000 | 0.000 | 0.000 | 0.000 | 0.000 | 1.335 | 0.074 | 0.000 | 1850 | 18 |
| 15.0 | 0.000 | 0.000 | 0.000 | 0.000 | 0.001 | 0.001 | 0.001 | 0.000 | 0.000 | 1.922 | 0.177 | 0.000 | 2340 | 30.7 |
| 15.2 | 0.000 | 0.001 | 0.000 | 0.001 | 0.001 | 0.001 | 0.001 | 0.000 | 0.000 | 1.080 | 0.458 | 0.000 | 2150 | 43 |
| 15.4 | 0.001 | 0.001 | 0.000 | 0.001 | 0.001 | 0.002 | 0.001 | 0.000 | 0.000 | 0.442 | 0.547 | 0.000 | 1650 | 51.5 |
| 15.6 | 0.001 | 0.001 | 0.000 | 0.001 | 0.001 | 0.002 | 0.002 | 0.001 | 0.001 | 0.177 | 0.624 | 0.000 | 1330 | 57.5 |
| 15.8 | 0.001 | 0.001 | 0.000 | 0.001 | 0.002 | 0.004 | 0.003 | 0.002 | 0.001 | 0.103 | 0.778 | 0.000 | 1160 | 58.9 |
| 16.0 | 0.001 | 0.000 | 0.000 | 0.000 | 0.004 | 0.004 | 0.003 | 0.002 | 0.001 | 0.064 | 0.623 | 0.000 | 906 | 48.9 |
| 16.2 | 0.000 | 0.000 | 0.000 | 0.000 | 0.003 | 0.002 | 0.001 | 0.001 | 0.000 | 0.027 | 0.299 | 0.000 | 547 | 30.1 |
| 16.4 | 0.000 | 0.000 | 0.000 | 0.000 | 0.001 | 0.000 | 0.000 | 0.001 | 0.000 | 0.006 | 0.083 | 0.000 | 238 | 13.2 |
| 16.6 | 0.000 | 0.000 | 0.000 | 0.000 | 0.000 | 0.000 | 0.000 | 0.000 | 0.000 | 0.001 | 0.008 | 0.000 | 71.3 | 3.98 |
| 24.0 | 0.000 | 0.000 | 0.000 | 0.028 | 0.000 | 0.000 | 0.000 | 0.000 | 0.000 | 0.000 | 0.000 | 0.000 | 70.4 | 0.458 |
| 24.2 | 0.000 | 0.000 | 0.000 | 0.347 | 0.000 | 0.000 | 0.000 | 0.000 | 0.000 | 0.000 | 0.000 | 0.000 | 205 | 1.34 |
| 24.4 | 0.000 | 0.000 | 0.000 | 1.087 | 0.000 | 0.000 | 0.000 | 0.000 | 0.000 | 0.000 | 0.000 | 0.000 | 369 | 2.4 |
| 24.6 | 0.000 | 0.000 | 0.000 | 1.277 | 0.000 | 0.000 | 0.000 | 0.000 | 0.000 | 0.000 | 0.000 | 0.000 | 431 | 2.8 |
| 24.8 | 0.000 | 0.000 | 0.000 | 0.915 | 0.000 | 0.000 | 0.000 | 0.000 | 0.000 | 0.000 | 0.000 | 0.000 | 338 | 2.2 |
| 25.0 | 0.000 | 0.000 | 0.000 | 0.280 | 0.000 | 0.000 | 0.000 | 0.000 | 0.000 | 0.000 | 0.000 | 0.000 | 176 | 1.14 |
| 25.2 | 0.000 | 0.000 | 0.000 | 0.019 | 0.000 | 0.000 | 0.000 | 0.000 | 0.000 | 0.000 | 0.000 | 0.000 | 57.8 | 0.375 |

The peaks at 1.5 keV are below. A peak's place in LAK is the energy that has the same share of the electrons above it.

| Phase | Binding energy (eV) | In LAK (eV) | Height (b/eV per atom) | Made of |
| --- | --- | --- | --- | --- |
| S4 | 0.9 ± <0.1 | 0.9 | 709 | Cu d 81%, Br p 15% |
| S4 | 2.9 ± 0.1 | 3.0 | 923 | Br p 84%, Cu d 13% |
| S4 | 15.0 ± 0.2 | 15.2 | 2340 | Ga d 85%, Br s 15% |
| S4 | 24.6 ± 0.3 | 24.9 | 431 | Na p 100% |

### NaGaBr4, a competing phase

In r²SCAN, on a 4×4×2 mesh, the highest filled level is at -1.0006 eV. The settings and the last cycles are below, and then, as a sample of VASP's projections, those of the highest filled band at the first k-point. The atoms are 4 Na, 4 Ga, 16 Br, in that order.

```
ENCUT = 500
ISMEAR = 0
SIGMA = 0.03
METAGGA = R2SCAN
LORBIT = 1
RWIGS = 1.45 1.22 1.2

       N       E                     dE             d eps       ncg     rms          rms(c)
DAV:  17    -0.302746775868E+03   -0.67340E-04   -0.34353E-05  3488   0.210E-02    0.209E-02
DAV:  18    -0.302746781544E+03   -0.56762E-05   -0.35218E-06  2880   0.109E-02
   1 F= -.30274678E+03 E0= -.30274678E+03  d E =-.276829E-25

band    96 # energy   -1.00062413 # occ.  2.00000000
ion      s     py     pz     px    dxy    dyz    dz2    dxz  x2-y2    tot
    1  0.000  0.000  0.000  0.000  0.000  0.000  0.000  0.000  0.000  0.001
    2  0.000  0.000  0.000  0.000  0.000  0.000  0.000  0.000  0.000  0.001
    3  0.000  0.000  0.000  0.000  0.000  0.000  0.000  0.000  0.000  0.001
    4  0.000  0.000  0.000  0.000  0.000  0.000  0.000  0.000  0.000  0.001
    5  0.000  0.000  0.000  0.000  0.001  0.000  0.001  0.000  0.000  0.003
    6  0.000  0.000  0.000  0.000  0.001  0.000  0.001  0.000  0.000  0.003
    7  0.000  0.000  0.000  0.000  0.001  0.000  0.001  0.000  0.000  0.003
    8  0.000  0.000  0.000  0.000  0.001  0.000  0.001  0.000  0.000  0.003
    9  0.000  0.029  0.000  0.002  0.000  0.000  0.000  0.000  0.000  0.031
   10  0.000  0.013  0.000  0.004  0.000  0.000  0.000  0.000  0.000  0.017
   11  0.000  0.013  0.000  0.004  0.000  0.000  0.000  0.000  0.000  0.017
   12  0.000  0.013  0.000  0.004  0.000  0.000  0.000  0.000  0.000  0.017
   13  0.000  0.013  0.000  0.004  0.000  0.000  0.000  0.000  0.000  0.017
   14  0.000  0.003  0.000  0.000  0.000  0.000  0.000  0.000  0.000  0.003
   15  0.000  0.003  0.000  0.000  0.000  0.000  0.000  0.000  0.000  0.003
   16  0.000  0.003  0.000  0.000  0.000  0.000  0.000  0.000  0.000  0.003
   17  0.000  0.101  0.003  0.002  0.000  0.000  0.000  0.000  0.000  0.107
   18  0.000  0.101  0.003  0.002  0.000  0.000  0.000  0.000  0.000  0.107
   19  0.000  0.101  0.003  0.002  0.000  0.000  0.000  0.000  0.000  0.107
   20  0.000  0.101  0.003  0.002  0.000  0.000  0.000  0.000  0.000  0.107
   21  0.000  0.029  0.000  0.002  0.000  0.000  0.000  0.000  0.000  0.031
   22  0.000  0.029  0.000  0.002  0.000  0.000  0.000  0.000  0.000  0.031
   23  0.000  0.029  0.000  0.002  0.000  0.000  0.000  0.000  0.000  0.031
   24  0.000  0.003  0.000  0.000  0.000  0.000  0.000  0.000  0.000  0.003
tot    0.001  0.585  0.014  0.035  0.004  0.002  0.004  0.000  0.003  0.647
```

In LAK, on a 4×4×2 mesh, the highest filled level is at -0.9748 eV. The settings and the last cycles are below, and then, as a sample of VASP's projections, those of the highest filled band at the first k-point. The atoms are 4 Na, 4 Ga, 16 Br, in that order.

```
ENCUT = 500
ISMEAR = 0
SIGMA = 0.03
METAGGA = LAK
LORBIT = 1
RWIGS = 1.45 1.22 1.2

       N       E                     dE             d eps       ncg     rms          rms(c)
DAV:  10     0.300123110514E+03    0.27025E-03   -0.86515E-05  4304   0.374E-02    0.273E-02
DAV:  11     0.300123127501E+03    0.16987E-04   -0.31830E-05  3128   0.210E-02
   1 F= 0.30012313E+03 E0= 0.30012313E+03  d E =-.213942E-17

band    96 # energy   -0.97484899 # occ.  2.00000000
ion      s     py     pz     px    dxy    dyz    dz2    dxz  x2-y2    tot
    1  0.000  0.000  0.000  0.000  0.000  0.000  0.000  0.000  0.000  0.001
    2  0.000  0.000  0.000  0.000  0.000  0.000  0.000  0.000  0.000  0.001
    3  0.000  0.000  0.000  0.000  0.000  0.000  0.000  0.000  0.000  0.001
    4  0.000  0.000  0.000  0.000  0.000  0.000  0.000  0.000  0.000  0.001
    5  0.000  0.000  0.000  0.000  0.001  0.000  0.001  0.000  0.000  0.003
    6  0.000  0.000  0.000  0.000  0.001  0.000  0.001  0.000  0.000  0.003
    7  0.000  0.000  0.000  0.000  0.001  0.000  0.001  0.000  0.000  0.003
    8  0.000  0.000  0.000  0.000  0.001  0.000  0.001  0.000  0.000  0.003
    9  0.000  0.028  0.000  0.002  0.000  0.000  0.000  0.000  0.000  0.030
   10  0.000  0.012  0.000  0.004  0.000  0.000  0.000  0.000  0.000  0.016
   11  0.000  0.012  0.000  0.004  0.000  0.000  0.000  0.000  0.000  0.016
   12  0.000  0.012  0.000  0.004  0.000  0.000  0.000  0.000  0.000  0.016
   13  0.000  0.012  0.000  0.004  0.000  0.000  0.000  0.000  0.000  0.016
   14  0.000  0.003  0.000  0.000  0.000  0.000  0.000  0.000  0.000  0.004
   15  0.000  0.003  0.000  0.000  0.000  0.000  0.000  0.000  0.000  0.004
   16  0.000  0.003  0.000  0.000  0.000  0.000  0.000  0.000  0.000  0.004
   17  0.000  0.101  0.003  0.002  0.000  0.000  0.000  0.000  0.000  0.107
   18  0.000  0.101  0.003  0.002  0.000  0.000  0.000  0.000  0.000  0.107
   19  0.000  0.101  0.003  0.002  0.000  0.000  0.000  0.000  0.000  0.107
   20  0.000  0.101  0.003  0.002  0.000  0.000  0.000  0.000  0.000  0.107
   21  0.000  0.028  0.000  0.002  0.000  0.000  0.000  0.000  0.000  0.030
   22  0.000  0.028  0.000  0.002  0.000  0.000  0.000  0.000  0.000  0.030
   23  0.000  0.028  0.000  0.002  0.000  0.000  0.000  0.000  0.000  0.030
   24  0.000  0.003  0.000  0.000  0.000  0.000  0.000  0.000  0.000  0.004
tot    0.001  0.584  0.014  0.033  0.004  0.002  0.004  0.000  0.003  0.645
```

The filled states of r²SCAN, per eV and atom, summed from VASP's projections with a Gaussian of standard deviation 0.15 eV, and the two spectra in barns per eV and atom, are below. Rows with next to no filled states are left out.

| Binding energy (eV) | Na s | Na p | Na d | Ga s | Ga p | Ga d | Br s | Br p | Br d | At 1.5 keV | At 6 keV |
| --- | --- | --- | --- | --- | --- | --- | --- | --- | --- | --- | --- |
| -0.4 | 0.000 | 0.000 | 0.000 | 0.000 | 0.000 | 0.000 | 0.000 | 0.002 | 0.000 | 53.4 | 1.44 |
| -0.2 | 0.000 | 0.000 | 0.000 | 0.000 | 0.000 | 0.000 | 0.000 | 0.053 | 0.000 | 224 | 6.02 |
| 0.0 | 0.000 | 0.001 | 0.001 | 0.000 | 0.001 | 0.003 | 0.001 | 0.388 | 0.000 | 581 | 15.6 |
| 0.2 | 0.001 | 0.003 | 0.003 | 0.000 | 0.002 | 0.008 | 0.002 | 0.900 | 0.000 | 1010 | 27.1 |
| 0.4 | 0.001 | 0.006 | 0.005 | 0.000 | 0.003 | 0.010 | 0.002 | 1.097 | 0.000 | 1290 | 34.7 |
| 0.6 | 0.002 | 0.007 | 0.006 | 0.001 | 0.005 | 0.010 | 0.002 | 1.125 | 0.000 | 1360 | 36.5 |
| 0.8 | 0.002 | 0.009 | 0.005 | 0.001 | 0.007 | 0.011 | 0.002 | 0.991 | 0.000 | 1270 | 34.2 |
| 1.0 | 0.002 | 0.010 | 0.003 | 0.001 | 0.010 | 0.012 | 0.002 | 0.858 | 0.000 | 1140 | 30.6 |
| 1.2 | 0.004 | 0.010 | 0.002 | 0.001 | 0.011 | 0.013 | 0.003 | 0.790 | 0.000 | 991 | 26.5 |
| 1.4 | 0.006 | 0.007 | 0.002 | 0.001 | 0.009 | 0.011 | 0.003 | 0.622 | 0.000 | 803 | 21.5 |
| 1.6 | 0.010 | 0.004 | 0.001 | 0.000 | 0.006 | 0.008 | 0.002 | 0.427 | 0.000 | 599 | 16 |
| 1.8 | 0.012 | 0.001 | 0.000 | 0.000 | 0.006 | 0.005 | 0.002 | 0.285 | 0.000 | 454 | 12.2 |
| 2.0 | 0.005 | 0.001 | 0.000 | 0.000 | 0.021 | 0.003 | 0.003 | 0.212 | 0.001 | 459 | 12.3 |
| 2.2 | 0.002 | 0.002 | 0.001 | 0.001 | 0.069 | 0.005 | 0.007 | 0.441 | 0.003 | 620 | 16.7 |
| 2.4 | 0.004 | 0.004 | 0.001 | 0.001 | 0.097 | 0.006 | 0.010 | 0.631 | 0.004 | 770 | 20.8 |
| 2.6 | 0.004 | 0.005 | 0.001 | 0.001 | 0.089 | 0.005 | 0.009 | 0.595 | 0.003 | 745 | 20.1 |
| 2.8 | 0.004 | 0.003 | 0.001 | 0.000 | 0.061 | 0.003 | 0.006 | 0.411 | 0.002 | 540 | 14.6 |
| 3.0 | 0.002 | 0.001 | 0.000 | 0.000 | 0.020 | 0.001 | 0.002 | 0.134 | 0.001 | 278 | 7.49 |
| 3.2 | 0.000 | 0.000 | 0.000 | 0.000 | 0.002 | 0.000 | 0.000 | 0.014 | 0.000 | 94.2 | 2.54 |
| 4.8 | 0.000 | 0.000 | 0.000 | 0.004 | 0.000 | 0.000 | 0.001 | 0.004 | 0.000 | 81.8 | 3.45 |
| 5.0 | 0.000 | 0.000 | 0.000 | 0.063 | 0.000 | 0.000 | 0.015 | 0.067 | 0.002 | 233 | 9.84 |
| 5.2 | 0.000 | 0.000 | 0.000 | 0.216 | 0.000 | 0.000 | 0.052 | 0.230 | 0.006 | 366 | 15.4 |
| 5.4 | 0.000 | 0.000 | 0.000 | 0.142 | 0.000 | 0.000 | 0.034 | 0.152 | 0.004 | 314 | 13.2 |
| 5.6 | 0.000 | 0.000 | 0.000 | 0.018 | 0.000 | 0.000 | 0.004 | 0.019 | 0.000 | 148 | 6.22 |
| 5.8 | 0.000 | 0.000 | 0.000 | 0.000 | 0.000 | 0.000 | 0.000 | 0.000 | 0.000 | 38.2 | 1.61 |
| 12.6 | 0.000 | 0.000 | 0.000 | 0.000 | 0.000 | 0.003 | 0.005 | 0.000 | 0.000 | 212 | 8.17 |
| 12.8 | 0.000 | 0.000 | 0.000 | 0.000 | 0.002 | 0.086 | 0.138 | 0.000 | 0.000 | 758 | 29 |
| 13.0 | 0.000 | 0.001 | 0.000 | 0.001 | 0.010 | 0.519 | 0.787 | 0.000 | 0.000 | 1540 | 58.6 |
| 13.2 | 0.001 | 0.001 | 0.000 | 0.001 | 0.012 | 0.781 | 1.100 | 0.000 | 0.000 | 1810 | 67.6 |
| 13.4 | 0.000 | 0.001 | 0.000 | 0.000 | 0.004 | 0.300 | 0.396 | 0.000 | 0.000 | 1340 | 45.6 |
| 13.6 | 0.000 | 0.000 | 0.000 | 0.000 | 0.000 | 0.140 | 0.034 | 0.000 | 0.000 | 1090 | 22.9 |
| 13.8 | 0.000 | 0.000 | 0.000 | 0.003 | 0.000 | 1.054 | 0.048 | 0.001 | 0.000 | 1610 | 23.6 |
| 14.0 | 0.000 | 0.001 | 0.000 | 0.021 | 0.000 | 1.657 | 0.353 | 0.004 | 0.000 | 2280 | 41.9 |
| 14.2 | 0.001 | 0.001 | 0.000 | 0.032 | 0.002 | 0.790 | 0.671 | 0.008 | 0.000 | 2600 | 60.2 |
| 14.4 | 0.000 | 0.001 | 0.000 | 0.011 | 0.009 | 1.508 | 0.785 | 0.013 | 0.001 | 2610 | 63.5 |
| 14.6 | 0.000 | 0.000 | 0.000 | 0.001 | 0.007 | 1.147 | 0.497 | 0.009 | 0.001 | 1970 | 46 |
| 14.8 | 0.000 | 0.000 | 0.000 | 0.000 | 0.001 | 0.156 | 0.067 | 0.001 | 0.000 | 918 | 20.7 |
| 15.0 | 0.000 | 0.000 | 0.000 | 0.000 | 0.000 | 0.004 | 0.002 | 0.000 | 0.000 | 242 | 5.35 |
| 22.0 | 0.000 | 0.003 | 0.000 | 0.000 | 0.000 | 0.000 | 0.000 | 0.000 | 0.000 | 59.2 | 0.383 |
| 22.2 | 0.000 | 0.151 | 0.000 | 0.000 | 0.000 | 0.000 | 0.000 | 0.000 | 0.000 | 243 | 1.57 |
| 22.4 | 0.000 | 1.501 | 0.000 | 0.000 | 0.000 | 0.000 | 0.000 | 0.000 | 0.000 | 540 | 3.49 |
| 22.6 | 0.000 | 2.531 | 0.000 | 0.000 | 0.000 | 0.000 | 0.000 | 0.000 | 0.000 | 647 | 4.19 |
| 22.8 | 0.000 | 0.723 | 0.000 | 0.000 | 0.000 | 0.000 | 0.000 | 0.000 | 0.000 | 419 | 2.71 |
| 23.0 | 0.000 | 0.035 | 0.000 | 0.000 | 0.000 | 0.000 | 0.000 | 0.000 | 0.000 | 147 | 0.949 |

The peaks at 1.5 keV are below. A peak's place in LAK is the energy that has the same share of the electrons above it.

| Phase | Binding energy (eV) | In LAK (eV) | Height (b/eV per atom) | Made of |
| --- | --- | --- | --- | --- |
| NaGaBr4 | 0.6 ± <0.1 | 0.6 | 1360 | Br p 98% |
| NaGaBr4 | 2.5 ± <0.1 | 2.5 | 784 | Br p 88% |
| NaGaBr4 | 5.2 ± 0.1 | 5.1 | 366 | Br p 50%, Ga s 37%, Br s 13% |
| NaGaBr4 | 13.2 ± <0.1 | 13.2 | 1810 | Br s 58%, Ga d 41% |
| NaGaBr4 | 14.3 ± <0.1 | 14.3 | 2660 | Ga d 65%, Br s 34% |
| NaGaBr4 | 22.6 ± 0.1 | 22.7 | 647 | Na p 100% |

### LiBr, a competing phase

In r²SCAN, on a 9×9×9 mesh, the highest filled level is at -0.0656 eV. The settings and the last cycles are below, and then, as a sample of VASP's projections, those of the highest filled band at the first k-point. The atoms are 1 Li, 1 Br, in that order.

```
ENCUT = 500
ISMEAR = 0
SIGMA = 0.03
METAGGA = R2SCAN
LORBIT = 1
RWIGS = 1.28 1.2

       N       E                     dE             d eps       ncg     rms          rms(c)
DAV:   6    -0.208882384290E+02    0.20028E-05   -0.45921E-07  1232   0.387E-03    0.302E-04
DAV:   7    -0.208882380573E+02    0.37163E-06   -0.18385E-08   656   0.960E-04
   1 F= -.20888238E+02 E0= -.20888238E+02  d E =-.178898E-21

band     5 # energy   -0.06563763 # occ.  2.00000000
ion      s     py     pz     px    dxy    dyz    dz2    dxz  x2-y2    tot
    1  0.000  0.008  0.000  0.015  0.000  0.000  0.000  0.000  0.000  0.023
    2  0.000  0.212  0.004  0.427  0.000  0.000  0.000  0.000  0.000  0.644
tot    0.000  0.220  0.004  0.443  0.000  0.000  0.000  0.000  0.000  0.667
```

In LAK, on a 9×9×9 mesh, the highest filled level is at -0.0172 eV. The settings and the last cycles are below, and then, as a sample of VASP's projections, those of the highest filled band at the first k-point. The atoms are 1 Li, 1 Br, in that order.

```
ENCUT = 500
ISMEAR = 0
SIGMA = 0.03
METAGGA = LAK
LORBIT = 1
RWIGS = 1.28 1.2

       N       E                     dE             d eps       ncg     rms          rms(c)
DAV:   7     0.993083685567E+01   -0.22479E-05   -0.26027E-07   720   0.371E-03    0.304E-04
DAV:   8     0.993083615427E+01   -0.70140E-06   -0.30813E-08   608   0.112E-03
   1 F= 0.99308362E+01 E0= 0.99308362E+01  d E =-.588254E-42

band     5 # energy   -0.01718018 # occ.  2.00000000
ion      s     py     pz     px    dxy    dyz    dz2    dxz  x2-y2    tot
    1  0.000  0.000  0.009  0.013  0.000  0.000  0.000  0.000  0.000  0.023
    2  0.000  0.008  0.264  0.368  0.000  0.000  0.000  0.000  0.000  0.641
tot    0.000  0.008  0.274  0.382  0.000  0.000  0.000  0.000  0.000  0.663
```

The filled states of r²SCAN, per eV and atom, summed from VASP's projections with a Gaussian of standard deviation 0.15 eV, and the two spectra in barns per eV and atom, are below. Rows with next to no filled states are left out.

| Binding energy (eV) | Li s | Li p | Li d | Br s | Br p | At 1.5 keV | At 6 keV |
| --- | --- | --- | --- | --- | --- | --- | --- |
| -0.4 | 0.000 | 0.000 | 0.000 | 0.000 | 0.002 | 36.2 | 0.979 |
| -0.2 | 0.000 | 0.001 | 0.000 | 0.000 | 0.042 | 146 | 3.94 |
| 0.0 | 0.000 | 0.004 | 0.003 | 0.000 | 0.243 | 381 | 10.3 |
| 0.2 | 0.000 | 0.011 | 0.010 | 0.000 | 0.589 | 691 | 18.7 |
| 0.4 | 0.002 | 0.018 | 0.015 | 0.001 | 0.829 | 932 | 25.3 |
| 0.6 | 0.003 | 0.026 | 0.015 | 0.001 | 0.847 | 1020 | 27.6 |
| 0.8 | 0.005 | 0.032 | 0.011 | 0.001 | 0.792 | 989 | 26.8 |
| 1.0 | 0.009 | 0.035 | 0.008 | 0.002 | 0.715 | 904 | 24.6 |
| 1.2 | 0.009 | 0.037 | 0.006 | 0.003 | 0.665 | 767 | 20.9 |
| 1.4 | 0.006 | 0.025 | 0.004 | 0.003 | 0.404 | 599 | 16.3 |
| 1.6 | 0.007 | 0.023 | 0.003 | 0.003 | 0.340 | 484 | 13.2 |
| 1.8 | 0.012 | 0.022 | 0.003 | 0.004 | 0.353 | 439 | 12 |
| 2.0 | 0.013 | 0.018 | 0.003 | 0.004 | 0.309 | 426 | 11.7 |
| 2.2 | 0.019 | 0.014 | 0.003 | 0.005 | 0.300 | 466 | 12.8 |
| 2.4 | 0.030 | 0.024 | 0.004 | 0.005 | 0.463 | 555 | 15.2 |
| 2.6 | 0.035 | 0.034 | 0.004 | 0.004 | 0.558 | 581 | 15.9 |
| 2.8 | 0.026 | 0.025 | 0.003 | 0.002 | 0.398 | 456 | 12.4 |
| 3.0 | 0.011 | 0.009 | 0.001 | 0.000 | 0.150 | 250 | 6.8 |
| 3.2 | 0.002 | 0.001 | 0.000 | 0.000 | 0.024 | 92.4 | 2.51 |
| 3.4 | 0.000 | 0.000 | 0.000 | 0.000 | 0.001 | 22.1 | 0.6 |
| 12.8 | 0.000 | 0.000 | 0.000 | 0.003 | 0.000 | 109 | 6.57 |
| 13.0 | 0.000 | 0.000 | 0.000 | 0.095 | 0.000 | 439 | 26.5 |
| 13.2 | 0.001 | 0.004 | 0.003 | 0.729 | 0.000 | 1020 | 61.7 |
| 13.4 | 0.003 | 0.010 | 0.004 | 1.395 | 0.000 | 1420 | 85.9 |
| 13.6 | 0.005 | 0.007 | 0.002 | 0.951 | 0.000 | 1250 | 75.1 |
| 13.8 | 0.004 | 0.003 | 0.000 | 0.402 | 0.000 | 734 | 44.3 |
| 14.0 | 0.002 | 0.000 | 0.000 | 0.124 | 0.000 | 311 | 18.8 |
| 14.2 | 0.000 | 0.000 | 0.000 | 0.016 | 0.000 | 95.9 | 5.78 |
| 14.4 | 0.000 | 0.000 | 0.000 | 0.001 | 0.000 | 20.3 | 1.22 |

The peaks at 1.5 keV are below. A peak's place in LAK is the energy that has the same share of the electrons above it.

| Phase | Binding energy (eV) | In LAK (eV) | Height (b/eV per atom) | Made of |
| --- | --- | --- | --- | --- |
| LiBr | 0.6 ± <0.1 | 0.6 | 1020 | Br p 100% |
| LiBr | 2.5 ± 0.1 | 2.4 | 585 | Br p 99% |
| LiBr | 13.4 ± <0.1 | 13.4 | 1420 | Br s 100% |

### NaBr, a competing phase

In r²SCAN, on a 8×8×8 mesh, the highest filled level is at -0.9056 eV. The settings and the last cycles are below, and then, as a sample of VASP's projections, those of the highest filled band at the first k-point. The atoms are 1 Na, 1 Br, in that order.

```
ENCUT = 500
ISMEAR = 0
SIGMA = 0.03
METAGGA = R2SCAN
LORBIT = 1
RWIGS = 1.45 1.2

       N       E                     dE             d eps       ncg     rms          rms(c)
DAV:   6    -0.204461857805E+02   -0.62540E-05   -0.18645E-07  1136   0.342E-03    0.951E-04
DAV:   7    -0.204461861978E+02   -0.41723E-06   -0.10001E-07   528   0.255E-03
   1 F= -.20446186E+02 E0= -.20446186E+02  d E =-.154737E-29

band     7 # energy   -0.90558389 # occ.  2.00000000
ion      s     py     pz     px    dxy    dyz    dz2    dxz  x2-y2    tot
    1  0.000  0.007  0.000  0.007  0.000  0.000  0.000  0.000  0.000  0.013
    2  0.000  0.309  0.000  0.315  0.000  0.000  0.000  0.000  0.000  0.624
tot    0.000  0.316  0.000  0.321  0.000  0.000  0.000  0.000  0.000  0.637
```

In LAK, on a 8×8×8 mesh, the highest filled level is at -0.9052 eV. The settings and the last cycles are below, and then, as a sample of VASP's projections, those of the highest filled band at the first k-point. The atoms are 1 Na, 1 Br, in that order.

```
ENCUT = 500
ISMEAR = 0
SIGMA = 0.03
METAGGA = LAK
LORBIT = 1
RWIGS = 1.45 1.2

       N       E                     dE             d eps       ncg     rms          rms(c)
DAV:   7     0.130871389840E+02    0.10431E-04   -0.32416E-07   832   0.433E-03    0.474E-04
DAV:   8     0.130871397072E+02    0.72314E-06   -0.14452E-08   672   0.103E-03
   1 F= 0.13087140E+02 E0= 0.13087140E+02  d E =-.399997E-26

band     7 # energy   -0.90520475 # occ.  2.00000000
ion      s     py     pz     px    dxy    dyz    dz2    dxz  x2-y2    tot
    1  0.000  0.007  0.000  0.007  0.000  0.000  0.000  0.000  0.000  0.013
    2  0.000  0.311  0.000  0.311  0.000  0.000  0.000  0.000  0.000  0.621
tot    0.000  0.317  0.000  0.317  0.000  0.000  0.000  0.000  0.000  0.634
```

The filled states of r²SCAN, per eV and atom, summed from VASP's projections with a Gaussian of standard deviation 0.15 eV, and the two spectra in barns per eV and atom, are below. Rows with next to no filled states are left out.

| Binding energy (eV) | Na s | Na p | Na d | Br s | Br p | At 1.5 keV | At 6 keV |
| --- | --- | --- | --- | --- | --- | --- | --- |
| -0.4 | 0.000 | 0.000 | 0.000 | 0.000 | 0.001 | 38.9 | 1.05 |
| -0.2 | 0.000 | 0.001 | 0.000 | 0.000 | 0.036 | 178 | 4.81 |
| 0.0 | 0.000 | 0.004 | 0.004 | 0.000 | 0.279 | 523 | 14.2 |
| 0.2 | 0.001 | 0.012 | 0.018 | 0.000 | 0.857 | 1030 | 28 |
| 0.4 | 0.003 | 0.025 | 0.029 | 0.001 | 1.367 | 1430 | 38.8 |
| 0.6 | 0.007 | 0.035 | 0.023 | 0.001 | 1.301 | 1460 | 39.6 |
| 0.8 | 0.009 | 0.033 | 0.012 | 0.001 | 0.926 | 1190 | 32.3 |
| 1.0 | 0.010 | 0.025 | 0.007 | 0.002 | 0.610 | 869 | 23.5 |
| 1.2 | 0.012 | 0.019 | 0.005 | 0.002 | 0.439 | 665 | 18.1 |
| 1.4 | 0.019 | 0.015 | 0.004 | 0.003 | 0.396 | 642 | 17.5 |
| 1.6 | 0.038 | 0.024 | 0.006 | 0.004 | 0.621 | 729 | 19.8 |
| 1.8 | 0.047 | 0.029 | 0.007 | 0.003 | 0.712 | 710 | 19.3 |
| 2.0 | 0.030 | 0.012 | 0.003 | 0.001 | 0.359 | 488 | 13.2 |
| 2.2 | 0.011 | 0.002 | 0.001 | 0.000 | 0.096 | 225 | 6.1 |
| 2.4 | 0.001 | 0.000 | 0.000 | 0.000 | 0.011 | 69.3 | 1.88 |
| 12.4 | 0.000 | 0.000 | 0.000 | 0.001 | 0.000 | 88.1 | 5.31 |
| 12.6 | 0.000 | 0.000 | 0.000 | 0.049 | 0.000 | 415 | 25 |
| 12.8 | 0.001 | 0.004 | 0.002 | 0.655 | 0.000 | 1090 | 65.6 |
| 13.0 | 0.003 | 0.010 | 0.005 | 1.719 | 0.000 | 1600 | 96.6 |
| 13.2 | 0.004 | 0.006 | 0.002 | 1.068 | 0.000 | 1350 | 81.2 |
| 13.4 | 0.002 | 0.001 | 0.000 | 0.220 | 0.000 | 661 | 39.8 |
| 13.6 | 0.000 | 0.000 | 0.000 | 0.017 | 0.000 | 193 | 11.7 |
| 21.6 | 0.000 | 0.001 | 0.000 | 0.000 | 0.000 | 78.9 | 0.513 |
| 21.8 | 0.000 | 0.095 | 0.000 | 0.000 | 0.000 | 425 | 2.76 |
| 22.0 | 0.000 | 2.049 | 0.000 | 0.000 | 0.000 | 1230 | 8.02 |
| 22.2 | 0.000 | 7.517 | 0.000 | 0.001 | 0.000 | 1940 | 12.6 |
| 22.4 | 0.000 | 4.667 | 0.000 | 0.001 | 0.000 | 1640 | 10.7 |
| 22.6 | 0.000 | 0.491 | 0.000 | 0.000 | 0.000 | 752 | 4.89 |
| 22.8 | 0.000 | 0.009 | 0.000 | 0.000 | 0.000 | 186 | 1.21 |

The peaks at 1.5 keV are below. A peak's place in LAK is the energy that has the same share of the electrons above it.

| Phase | Binding energy (eV) | In LAK (eV) | Height (b/eV per atom) | Made of |
| --- | --- | --- | --- | --- |
| NaBr | 0.5 ± <0.1 | 0.5 | 1500 | Br p 100% |
| NaBr | 1.7 ± <0.1 | 1.7 | 746 | Br p 97% |
| NaBr | 13.0 ± <0.1 | 13.0 | 1600 | Br s 100% |
| NaBr | 22.2 ± 0.1 | 22.3 | 1940 | Na p 100% |

### GaCu5, a competing phase

In r²SCAN, on a 9×10×10 mesh, the Fermi level is at 6.7804 eV. The settings and the last cycles are below, and then, as a sample of VASP's projections, those of the highest filled band at the first k-point. The atoms are 5 Cu, 1 Ga, in that order.

```
ENCUT = 500
ISMEAR = 0
SIGMA = 0.1
METAGGA = R2SCAN
LORBIT = 1
RWIGS = 1.32 1.22

       N       E                     dE             d eps       ncg     rms          rms(c)
DAV:  13    -0.662247691154E+02    0.32801E-04   -0.76649E-06  4854   0.424E-02    0.238E-02
DAV:  14    -0.662247706178E+02   -0.15024E-05   -0.19298E-06  4638   0.148E-02
   1 F= -.66224771E+02 E0= -.66221632E+02  d E =-.627628E-02

band    32 # energy    4.54102233 # occ.  2.00000000
ion      s     py     pz     px    dxy    dyz    dz2    dxz  x2-y2  fy3x2   fxyz   fyz2    fz3   fxz2   fzx2    fx3    tot
    1  0.000  0.000  0.000  0.000  0.000  0.086  0.000  0.271  0.000  0.000  0.000  0.000  0.000  0.000  0.000  0.000  0.357
    2  0.000  0.000  0.000  0.000  0.000  0.022  0.000  0.115  0.000  0.000  0.000  0.000  0.000  0.000  0.000  0.000  0.137
    3  0.000  0.000  0.000  0.000  0.000  0.053  0.000  0.002  0.000  0.000  0.000  0.000  0.000  0.000  0.000  0.000  0.055
    4  0.000  0.000  0.000  0.000  0.000  0.003  0.000  0.215  0.000  0.000  0.000  0.000  0.000  0.000  0.000  0.000  0.218
    5  0.000  0.000  0.000  0.000  0.000  0.134  0.000  0.084  0.000  0.000  0.000  0.000  0.000  0.000  0.000  0.000  0.218
    6  0.000  0.000  0.000  0.000  0.000  0.000  0.000  0.000  0.000  0.000  0.000  0.000  0.000  0.000  0.000  0.000  0.000
tot    0.000  0.000  0.000  0.000  0.000  0.297  0.000  0.687  0.000  0.000  0.000  0.000  0.000  0.000  0.001  0.000  0.985
```

In LAK, on a 9×10×10 mesh, the Fermi level is at 7.1936 eV. The settings and the last cycles are below, and then, as a sample of VASP's projections, those of the highest filled band at the first k-point. The atoms are 5 Cu, 1 Ga, in that order.

```
ENCUT = 500
ISMEAR = 0
SIGMA = 0.1
METAGGA = LAK
LORBIT = 1
RWIGS = 1.32 1.22

       N       E                     dE             d eps       ncg     rms          rms(c)
DAV:  12     0.701837966186E+02    0.14743E-04   -0.20210E-06  4964   0.164E-02    0.207E-03
DAV:  13     0.701837934180E+02   -0.32007E-05   -0.74644E-07  4716   0.860E-03
   1 F= 0.70183793E+02 E0= 0.70186977E+02  d E =-.636780E-02

band    32 # energy    4.94820829 # occ.  2.00000000
ion      s     py     pz     px    dxy    dyz    dz2    dxz  x2-y2  fy3x2   fxyz   fyz2    fz3   fxz2   fzx2    fx3    tot
    1  0.000  0.000  0.000  0.000  0.000  0.084  0.000  0.271  0.000  0.000  0.000  0.000  0.000  0.000  0.000  0.000  0.355
    2  0.000  0.000  0.000  0.000  0.000  0.025  0.000  0.128  0.000  0.000  0.000  0.000  0.000  0.000  0.000  0.000  0.153
    3  0.000  0.000  0.000  0.000  0.000  0.043  0.000  0.003  0.000  0.000  0.000  0.000  0.000  0.000  0.000  0.000  0.045
    4  0.000  0.000  0.000  0.000  0.000  0.005  0.000  0.210  0.000  0.000  0.000  0.000  0.000  0.000  0.000  0.000  0.216
    5  0.000  0.000  0.000  0.000  0.000  0.123  0.000  0.093  0.000  0.000  0.000  0.000  0.000  0.000  0.000  0.000  0.216
    6  0.000  0.000  0.000  0.000  0.000  0.000  0.000  0.000  0.000  0.000  0.000  0.000  0.000  0.000  0.000  0.000  0.000
tot    0.000  0.000  0.000  0.000  0.000  0.280  0.000  0.704  0.000  0.000  0.000  0.000  0.000  0.000  0.001  0.000  0.985
```

The filled states of r²SCAN, per eV and atom, summed from VASP's projections with a Gaussian of standard deviation 0.15 eV, and the two spectra in barns per eV and atom, are below. Rows with next to no filled states are left out.

| Binding energy (eV) | Cu s | Cu p | Cu d | Cu f | Ga s | Ga p | Ga d | At 1.5 keV | At 6 keV |
| --- | --- | --- | --- | --- | --- | --- | --- | --- | --- |
| -0.4 | 0.000 | 0.001 | 0.001 | 0.000 | 0.000 | 0.000 | 0.000 | 8.26 | 0.13 |
| -0.2 | 0.002 | 0.006 | 0.009 | 0.000 | 0.000 | 0.001 | 0.000 | 29.3 | 0.457 |
| 0.0 | 0.009 | 0.023 | 0.044 | 0.000 | 0.001 | 0.005 | 0.001 | 69.5 | 1.07 |
| 0.2 | 0.015 | 0.043 | 0.089 | 0.001 | 0.003 | 0.011 | 0.001 | 119 | 1.79 |
| 0.4 | 0.019 | 0.057 | 0.127 | 0.001 | 0.005 | 0.016 | 0.002 | 161 | 2.36 |
| 0.6 | 0.022 | 0.051 | 0.149 | 0.001 | 0.005 | 0.014 | 0.002 | 190 | 2.66 |
| 0.8 | 0.025 | 0.050 | 0.179 | 0.001 | 0.005 | 0.013 | 0.002 | 212 | 2.81 |
| 1.0 | 0.022 | 0.053 | 0.193 | 0.001 | 0.004 | 0.015 | 0.002 | 238 | 2.94 |
| 1.2 | 0.023 | 0.053 | 0.250 | 0.001 | 0.005 | 0.016 | 0.002 | 276 | 3.12 |
| 1.4 | 0.024 | 0.049 | 0.307 | 0.001 | 0.005 | 0.015 | 0.001 | 328 | 3.32 |
| 1.6 | 0.023 | 0.044 | 0.386 | 0.001 | 0.005 | 0.013 | 0.001 | 426 | 3.61 |
| 1.8 | 0.019 | 0.034 | 0.541 | 0.001 | 0.004 | 0.009 | 0.001 | 673 | 4.48 |
| 2.0 | 0.015 | 0.025 | 1.194 | 0.001 | 0.003 | 0.006 | 0.001 | 1180 | 6.54 |
| 2.2 | 0.012 | 0.026 | 2.446 | 0.003 | 0.003 | 0.005 | 0.002 | 1840 | 9.41 |
| 2.4 | 0.012 | 0.033 | 3.141 | 0.004 | 0.003 | 0.006 | 0.005 | 2310 | 11.6 |
| 2.6 | 0.012 | 0.040 | 3.206 | 0.006 | 0.003 | 0.007 | 0.007 | 2380 | 11.9 |
| 2.8 | 0.010 | 0.044 | 2.472 | 0.005 | 0.002 | 0.006 | 0.005 | 2190 | 11.1 |
| 3.0 | 0.010 | 0.056 | 2.264 | 0.006 | 0.001 | 0.007 | 0.005 | 2100 | 10.8 |
| 3.2 | 0.014 | 0.068 | 2.788 | 0.007 | 0.002 | 0.012 | 0.005 | 2190 | 11.4 |
| 3.4 | 0.015 | 0.077 | 2.845 | 0.008 | 0.002 | 0.017 | 0.004 | 2200 | 11.6 |
| 3.6 | 0.013 | 0.076 | 2.469 | 0.007 | 0.001 | 0.016 | 0.003 | 2020 | 10.8 |
| 3.8 | 0.011 | 0.075 | 1.872 | 0.006 | 0.001 | 0.014 | 0.004 | 1810 | 10 |
| 4.0 | 0.018 | 0.105 | 2.037 | 0.006 | 0.002 | 0.018 | 0.006 | 1780 | 10.2 |
| 4.2 | 0.027 | 0.116 | 2.325 | 0.006 | 0.002 | 0.020 | 0.008 | 1750 | 10.3 |
| 4.4 | 0.028 | 0.082 | 1.830 | 0.004 | 0.002 | 0.017 | 0.008 | 1540 | 9.37 |
| 4.6 | 0.034 | 0.057 | 1.278 | 0.002 | 0.001 | 0.016 | 0.006 | 1240 | 8.26 |
| 4.8 | 0.060 | 0.059 | 1.109 | 0.002 | 0.001 | 0.026 | 0.005 | 1020 | 7.93 |
| 5.0 | 0.086 | 0.063 | 0.934 | 0.002 | 0.001 | 0.033 | 0.005 | 842 | 7.85 |
| 5.2 | 0.094 | 0.054 | 0.611 | 0.001 | 0.002 | 0.027 | 0.004 | 644 | 7.22 |
| 5.4 | 0.088 | 0.044 | 0.366 | 0.001 | 0.004 | 0.022 | 0.003 | 453 | 6.17 |
| 5.6 | 0.074 | 0.035 | 0.222 | 0.001 | 0.005 | 0.019 | 0.002 | 315 | 5.18 |
| 5.8 | 0.063 | 0.029 | 0.151 | 0.000 | 0.007 | 0.016 | 0.001 | 237 | 4.62 |
| 6.0 | 0.068 | 0.031 | 0.121 | 0.000 | 0.009 | 0.017 | 0.001 | 202 | 4.55 |
| 6.2 | 0.078 | 0.035 | 0.105 | 0.000 | 0.011 | 0.018 | 0.001 | 184 | 4.65 |
| 6.4 | 0.070 | 0.030 | 0.078 | 0.000 | 0.012 | 0.015 | 0.001 | 168 | 4.63 |
| 6.6 | 0.075 | 0.031 | 0.064 | 0.000 | 0.013 | 0.014 | 0.001 | 152 | 4.58 |
| 6.8 | 0.075 | 0.029 | 0.049 | 0.000 | 0.013 | 0.013 | 0.001 | 137 | 4.44 |
| 7.0 | 0.074 | 0.026 | 0.034 | 0.000 | 0.010 | 0.012 | 0.001 | 119 | 4.09 |
| 7.2 | 0.064 | 0.020 | 0.023 | 0.000 | 0.007 | 0.009 | 0.000 | 98.2 | 3.57 |
| 7.4 | 0.058 | 0.016 | 0.015 | 0.000 | 0.005 | 0.008 | 0.000 | 77.8 | 2.96 |
| 7.6 | 0.044 | 0.011 | 0.008 | 0.000 | 0.002 | 0.006 | 0.000 | 59 | 2.33 |
| 7.8 | 0.035 | 0.008 | 0.005 | 0.000 | 0.002 | 0.004 | 0.000 | 44.7 | 1.82 |
| 8.0 | 0.021 | 0.006 | 0.005 | 0.000 | 0.005 | 0.002 | 0.000 | 38.4 | 1.58 |
| 8.2 | 0.011 | 0.009 | 0.009 | 0.000 | 0.017 | 0.001 | 0.000 | 41.7 | 1.71 |
| 8.4 | 0.009 | 0.012 | 0.012 | 0.000 | 0.028 | 0.000 | 0.000 | 50.4 | 2.09 |
| 8.6 | 0.013 | 0.013 | 0.011 | 0.000 | 0.030 | 0.001 | 0.000 | 60.4 | 2.57 |
| 8.8 | 0.021 | 0.017 | 0.011 | 0.000 | 0.037 | 0.001 | 0.000 | 70.7 | 3.1 |
| 9.0 | 0.026 | 0.017 | 0.010 | 0.000 | 0.038 | 0.001 | 0.000 | 80.4 | 3.61 |
| 9.2 | 0.038 | 0.020 | 0.009 | 0.000 | 0.044 | 0.001 | 0.000 | 86.5 | 3.97 |
| 9.4 | 0.040 | 0.017 | 0.007 | 0.000 | 0.040 | 0.001 | 0.000 | 84.8 | 3.97 |
| 9.6 | 0.039 | 0.013 | 0.005 | 0.000 | 0.033 | 0.001 | 0.000 | 76.5 | 3.65 |
| 9.8 | 0.037 | 0.010 | 0.003 | 0.000 | 0.027 | 0.001 | 0.000 | 66.7 | 3.24 |
| 10.0 | 0.036 | 0.008 | 0.002 | 0.000 | 0.022 | 0.001 | 0.000 | 58 | 2.86 |
| 10.2 | 0.034 | 0.006 | 0.002 | 0.000 | 0.019 | 0.001 | 0.000 | 50.3 | 2.52 |
| 10.4 | 0.029 | 0.004 | 0.001 | 0.000 | 0.015 | 0.000 | 0.000 | 43.4 | 2.21 |
| 10.6 | 0.029 | 0.003 | 0.001 | 0.000 | 0.014 | 0.000 | 0.000 | 37.3 | 1.92 |
| 10.8 | 0.023 | 0.002 | 0.001 | 0.000 | 0.011 | 0.000 | 0.000 | 31.1 | 1.62 |
| 11.0 | 0.020 | 0.001 | 0.000 | 0.000 | 0.009 | 0.000 | 0.000 | 24 | 1.26 |
| 11.2 | 0.013 | 0.000 | 0.000 | 0.000 | 0.006 | 0.000 | 0.000 | 16 | 0.847 |
| 11.4 | 0.005 | 0.000 | 0.000 | 0.000 | 0.002 | 0.000 | 0.000 | 8.26 | 0.439 |
| 14.8 | 0.000 | 0.000 | 0.000 | 0.000 | 0.000 | 0.000 | 0.002 | 239 | 1.21 |
| 15.0 | 0.000 | 0.000 | 0.000 | 0.000 | 0.000 | 0.000 | 0.134 | 1100 | 5.59 |
| 15.2 | 0.002 | 0.003 | 0.004 | 0.001 | 0.000 | 0.000 | 1.836 | 2730 | 13.9 |
| 15.4 | 0.006 | 0.007 | 0.010 | 0.001 | 0.000 | 0.000 | 4.301 | 3680 | 18.7 |
| 15.6 | 0.003 | 0.003 | 0.004 | 0.001 | 0.000 | 0.000 | 1.720 | 2670 | 13.6 |
| 15.8 | 0.000 | 0.000 | 0.000 | 0.000 | 0.000 | 0.000 | 0.117 | 1050 | 5.34 |
| 16.0 | 0.000 | 0.000 | 0.000 | 0.000 | 0.000 | 0.000 | 0.001 | 223 | 1.14 |

The peaks at 1.5 keV are below. A peak's place in LAK is the energy that has the same share of the electrons above it.

| Phase | Binding energy (eV) | In LAK (eV) | Height (b/eV per atom) | Made of |
| --- | --- | --- | --- | --- |
| GaCu5 | 2.5 ± <0.1 | 2.5 | 2400 | Cu d 98% |
| GaCu5 | 15.4 ± 0.1 | 15.5 | 3680 | Ga d 100% |

### GaCu3, a competing phase

In r²SCAN, on a 9×8×7 mesh, the Fermi level is at 7.2004 eV. The settings and the last cycles are below, and then, as a sample of VASP's projections, those of the highest filled band at the first k-point. The atoms are 6 Cu, 2 Ga, in that order.

```
ENCUT = 500
ISMEAR = 0
SIGMA = 0.1
METAGGA = R2SCAN
LORBIT = 1
RWIGS = 1.32 1.22

       N       E                     dE             d eps       ncg     rms          rms(c)
DAV:  15    -0.889322492764E+02    0.16945E-04   -0.30935E-06  7116   0.221E-02    0.208E-02
DAV:  16    -0.889322516544E+02   -0.23780E-05   -0.13876E-06  7104   0.101E-02
   1 F= -.88932252E+02 E0= -.88927234E+02  d E =-.100345E-01

band    46 # energy    6.80646155 # occ.  1.99999997
ion      s     py     pz     px    dxy    dyz    dz2    dxz  x2-y2  fy3x2   fxyz   fyz2    fz3   fxz2   fzx2    fx3    tot
    1  0.031  0.000  0.014  0.000  0.000  0.000  0.086  0.000  0.008  0.000  0.000  0.000  0.000  0.000  0.000  0.000  0.140
    2  0.031  0.000  0.014  0.000  0.000  0.000  0.086  0.000  0.008  0.000  0.000  0.000  0.000  0.000  0.000  0.000  0.140
    3  0.019  0.002  0.017  0.000  0.000  0.000  0.075  0.000  0.005  0.000  0.000  0.000  0.000  0.000  0.000  0.000  0.118
    4  0.019  0.002  0.017  0.000  0.000  0.000  0.075  0.000  0.005  0.000  0.000  0.000  0.000  0.000  0.000  0.000  0.118
    5  0.019  0.002  0.017  0.000  0.000  0.000  0.075  0.000  0.005  0.000  0.000  0.000  0.000  0.000  0.000  0.000  0.118
    6  0.019  0.002  0.017  0.000  0.000  0.000  0.075  0.000  0.005  0.000  0.000  0.000  0.000  0.000  0.000  0.000  0.118
    7  0.019  0.000  0.017  0.000  0.000  0.000  0.006  0.000  0.000  0.000  0.000  0.000  0.000  0.000  0.000  0.000  0.042
    8  0.019  0.000  0.017  0.000  0.000  0.000  0.006  0.000  0.000  0.000  0.000  0.000  0.000  0.000  0.000  0.000  0.042
tot    0.176  0.009  0.130  0.000  0.000  0.000  0.484  0.000  0.036  0.000  0.000  0.000  0.000  0.000  0.001  0.000  0.837
```

In LAK, on a 9×8×7 mesh, the Fermi level is at 7.5905 eV. The settings and the last cycles are below, and then, as a sample of VASP's projections, those of the highest filled band at the first k-point. The atoms are 6 Cu, 2 Ga, in that order.

```
ENCUT = 500
ISMEAR = 0
SIGMA = 0.1
METAGGA = LAK
LORBIT = 1
RWIGS = 1.32 1.22

       N       E                     dE             d eps       ncg     rms          rms(c)
DAV:  15     0.947894888616E+02   -0.10468E-04   -0.74414E-07  7032   0.637E-03    0.285E-04
DAV:  16     0.947894890415E+02    0.17990E-06   -0.54501E-07  7098   0.587E-03
   1 F= 0.94789489E+02 E0= 0.94794737E+02  d E =-.104956E-01

band    46 # energy    7.22894249 # occ.  1.99999968
ion      s     py     pz     px    dxy    dyz    dz2    dxz  x2-y2  fy3x2   fxyz   fyz2    fz3   fxz2   fzx2    fx3    tot
    1  0.029  0.000  0.015  0.000  0.000  0.000  0.087  0.000  0.009  0.000  0.000  0.000  0.000  0.000  0.000  0.000  0.140
    2  0.029  0.000  0.015  0.000  0.000  0.000  0.087  0.000  0.009  0.000  0.000  0.000  0.000  0.000  0.000  0.000  0.140
    3  0.019  0.002  0.017  0.000  0.000  0.000  0.074  0.000  0.005  0.000  0.000  0.000  0.000  0.000  0.000  0.000  0.117
    4  0.019  0.002  0.017  0.000  0.000  0.000  0.074  0.000  0.005  0.000  0.000  0.000  0.000  0.000  0.000  0.000  0.117
    5  0.019  0.002  0.017  0.000  0.000  0.000  0.074  0.000  0.005  0.000  0.000  0.000  0.000  0.000  0.000  0.000  0.117
    6  0.019  0.002  0.017  0.000  0.000  0.000  0.074  0.000  0.005  0.000  0.000  0.000  0.000  0.000  0.000  0.000  0.117
    7  0.017  0.000  0.018  0.000  0.000  0.000  0.006  0.000  0.000  0.000  0.000  0.000  0.000  0.000  0.000  0.000  0.042
    8  0.017  0.000  0.018  0.000  0.000  0.000  0.006  0.000  0.000  0.000  0.000  0.000  0.000  0.000  0.000  0.000  0.042
tot    0.168  0.008  0.134  0.000  0.000  0.000  0.483  0.000  0.037  0.000  0.000  0.000  0.000  0.000  0.001  0.000  0.833
```

The filled states of r²SCAN, per eV and atom, summed from VASP's projections with a Gaussian of standard deviation 0.15 eV, and the two spectra in barns per eV and atom, are below. Rows with next to no filled states are left out.

| Binding energy (eV) | Cu s | Cu p | Cu d | Cu f | Ga s | Ga p | Ga d | At 1.5 keV | At 6 keV |
| --- | --- | --- | --- | --- | --- | --- | --- | --- | --- |
| -0.4 | 0.000 | 0.000 | 0.001 | 0.000 | 0.000 | 0.000 | 0.000 | 10.1 | 0.172 |
| -0.2 | 0.002 | 0.005 | 0.011 | 0.000 | 0.001 | 0.002 | 0.000 | 35.5 | 0.598 |
| 0.0 | 0.009 | 0.023 | 0.051 | 0.001 | 0.005 | 0.009 | 0.001 | 82.8 | 1.37 |
| 0.2 | 0.018 | 0.045 | 0.100 | 0.001 | 0.007 | 0.018 | 0.003 | 137 | 2.22 |
| 0.4 | 0.021 | 0.055 | 0.132 | 0.001 | 0.008 | 0.023 | 0.003 | 177 | 2.78 |
| 0.6 | 0.021 | 0.056 | 0.149 | 0.001 | 0.009 | 0.024 | 0.003 | 196 | 2.95 |
| 0.8 | 0.019 | 0.050 | 0.151 | 0.001 | 0.007 | 0.021 | 0.003 | 201 | 2.87 |
| 1.0 | 0.018 | 0.045 | 0.157 | 0.001 | 0.006 | 0.019 | 0.002 | 211 | 2.82 |
| 1.2 | 0.020 | 0.047 | 0.203 | 0.001 | 0.006 | 0.020 | 0.002 | 235 | 2.93 |
| 1.4 | 0.022 | 0.050 | 0.244 | 0.001 | 0.007 | 0.021 | 0.002 | 262 | 3.05 |
| 1.6 | 0.019 | 0.043 | 0.253 | 0.001 | 0.006 | 0.017 | 0.002 | 299 | 3.14 |
| 1.8 | 0.020 | 0.040 | 0.315 | 0.001 | 0.006 | 0.015 | 0.002 | 406 | 3.55 |
| 2.0 | 0.021 | 0.038 | 0.556 | 0.001 | 0.006 | 0.014 | 0.002 | 688 | 4.75 |
| 2.2 | 0.020 | 0.034 | 1.339 | 0.001 | 0.005 | 0.012 | 0.003 | 1180 | 6.86 |
| 2.4 | 0.015 | 0.030 | 2.259 | 0.002 | 0.004 | 0.009 | 0.004 | 1740 | 9.19 |
| 2.6 | 0.011 | 0.033 | 2.780 | 0.003 | 0.004 | 0.008 | 0.006 | 2140 | 10.9 |
| 2.8 | 0.008 | 0.034 | 2.990 | 0.004 | 0.004 | 0.008 | 0.008 | 2290 | 11.5 |
| 3.0 | 0.009 | 0.036 | 2.704 | 0.004 | 0.003 | 0.009 | 0.009 | 2220 | 11.2 |
| 3.2 | 0.011 | 0.046 | 2.440 | 0.005 | 0.002 | 0.014 | 0.008 | 2100 | 10.8 |
| 3.4 | 0.011 | 0.061 | 2.422 | 0.006 | 0.002 | 0.021 | 0.006 | 2010 | 10.5 |
| 3.6 | 0.010 | 0.065 | 2.380 | 0.006 | 0.002 | 0.022 | 0.005 | 1900 | 10.1 |
| 3.8 | 0.009 | 0.062 | 1.941 | 0.005 | 0.002 | 0.021 | 0.005 | 1760 | 9.62 |
| 4.0 | 0.015 | 0.077 | 1.889 | 0.004 | 0.002 | 0.023 | 0.007 | 1740 | 9.81 |
| 4.2 | 0.024 | 0.094 | 2.319 | 0.004 | 0.002 | 0.031 | 0.011 | 1760 | 10.3 |
| 4.4 | 0.028 | 0.078 | 1.945 | 0.003 | 0.002 | 0.038 | 0.010 | 1610 | 9.98 |
| 4.6 | 0.041 | 0.064 | 1.426 | 0.002 | 0.002 | 0.045 | 0.009 | 1310 | 9.06 |
| 4.8 | 0.063 | 0.058 | 1.074 | 0.002 | 0.002 | 0.046 | 0.009 | 1000 | 8.07 |
| 5.0 | 0.070 | 0.049 | 0.689 | 0.001 | 0.003 | 0.040 | 0.007 | 721 | 6.96 |
| 5.2 | 0.065 | 0.039 | 0.415 | 0.001 | 0.004 | 0.034 | 0.005 | 493 | 5.78 |
| 5.4 | 0.056 | 0.030 | 0.241 | 0.001 | 0.006 | 0.027 | 0.003 | 340 | 4.89 |
| 5.6 | 0.058 | 0.029 | 0.185 | 0.000 | 0.009 | 0.026 | 0.002 | 258 | 4.45 |
| 5.8 | 0.055 | 0.026 | 0.143 | 0.000 | 0.011 | 0.023 | 0.002 | 217 | 4.3 |
| 6.0 | 0.055 | 0.025 | 0.116 | 0.000 | 0.013 | 0.022 | 0.001 | 198 | 4.42 |
| 6.2 | 0.066 | 0.028 | 0.110 | 0.000 | 0.016 | 0.024 | 0.001 | 194 | 4.79 |
| 6.4 | 0.079 | 0.031 | 0.099 | 0.000 | 0.017 | 0.026 | 0.001 | 189 | 5.09 |
| 6.6 | 0.081 | 0.030 | 0.076 | 0.000 | 0.015 | 0.025 | 0.001 | 168 | 4.87 |
| 6.8 | 0.068 | 0.023 | 0.046 | 0.000 | 0.010 | 0.019 | 0.001 | 131 | 4.04 |
| 7.0 | 0.048 | 0.015 | 0.025 | 0.000 | 0.005 | 0.013 | 0.001 | 89.7 | 2.93 |
| 7.2 | 0.031 | 0.009 | 0.011 | 0.000 | 0.003 | 0.008 | 0.000 | 56.6 | 1.95 |
| 7.4 | 0.020 | 0.005 | 0.007 | 0.000 | 0.003 | 0.005 | 0.000 | 37.6 | 1.35 |
| 7.6 | 0.007 | 0.004 | 0.007 | 0.000 | 0.007 | 0.002 | 0.000 | 35.2 | 1.3 |
| 7.8 | 0.005 | 0.008 | 0.014 | 0.000 | 0.021 | 0.001 | 0.000 | 52.1 | 1.98 |
| 8.0 | 0.009 | 0.017 | 0.025 | 0.000 | 0.046 | 0.001 | 0.000 | 81.5 | 3.19 |
| 8.2 | 0.016 | 0.025 | 0.029 | 0.000 | 0.063 | 0.001 | 0.001 | 108 | 4.35 |
| 8.4 | 0.025 | 0.027 | 0.025 | 0.000 | 0.065 | 0.002 | 0.001 | 121 | 5.03 |
| 8.6 | 0.035 | 0.027 | 0.020 | 0.000 | 0.064 | 0.003 | 0.001 | 121 | 5.18 |
| 8.8 | 0.037 | 0.024 | 0.015 | 0.000 | 0.055 | 0.003 | 0.001 | 110 | 4.82 |
| 9.0 | 0.033 | 0.018 | 0.010 | 0.000 | 0.042 | 0.003 | 0.001 | 92.4 | 4.14 |
| 9.2 | 0.030 | 0.013 | 0.006 | 0.000 | 0.032 | 0.002 | 0.000 | 78 | 3.58 |
| 9.4 | 0.032 | 0.012 | 0.005 | 0.000 | 0.031 | 0.002 | 0.000 | 71 | 3.33 |
| 9.6 | 0.034 | 0.012 | 0.004 | 0.000 | 0.031 | 0.002 | 0.000 | 67.3 | 3.21 |
| 9.8 | 0.031 | 0.010 | 0.003 | 0.000 | 0.028 | 0.002 | 0.000 | 62.2 | 3.01 |
| 10.0 | 0.028 | 0.008 | 0.002 | 0.000 | 0.023 | 0.001 | 0.000 | 57.2 | 2.81 |
| 10.2 | 0.033 | 0.008 | 0.002 | 0.000 | 0.025 | 0.001 | 0.000 | 54 | 2.69 |
| 10.4 | 0.029 | 0.005 | 0.001 | 0.000 | 0.021 | 0.001 | 0.000 | 50.3 | 2.54 |
| 10.6 | 0.031 | 0.005 | 0.001 | 0.000 | 0.021 | 0.001 | 0.000 | 45.2 | 2.31 |
| 10.8 | 0.024 | 0.003 | 0.000 | 0.000 | 0.015 | 0.001 | 0.000 | 38.9 | 2.01 |
| 11.0 | 0.023 | 0.002 | 0.000 | 0.000 | 0.014 | 0.000 | 0.000 | 33.4 | 1.75 |
| 11.2 | 0.022 | 0.002 | 0.000 | 0.000 | 0.013 | 0.000 | 0.000 | 28.1 | 1.48 |
| 11.4 | 0.015 | 0.001 | 0.000 | 0.000 | 0.008 | 0.000 | 0.000 | 20.9 | 1.11 |
| 11.6 | 0.010 | 0.000 | 0.000 | 0.000 | 0.005 | 0.000 | 0.000 | 12.9 | 0.692 |
| 11.8 | 0.003 | 0.000 | 0.000 | 0.000 | 0.002 | 0.000 | 0.000 | 6.03 | 0.325 |
| 14.8 | 0.000 | 0.000 | 0.000 | 0.000 | 0.000 | 0.000 | 0.004 | 406 | 2.06 |
| 15.0 | 0.000 | 0.000 | 0.000 | 0.000 | 0.000 | 0.000 | 0.260 | 1780 | 9.05 |
| 15.2 | 0.003 | 0.005 | 0.006 | 0.000 | 0.000 | 0.000 | 3.070 | 4250 | 21.6 |
| 15.4 | 0.008 | 0.010 | 0.012 | 0.001 | 0.000 | 0.000 | 6.364 | 5490 | 27.9 |
| 15.6 | 0.003 | 0.004 | 0.005 | 0.000 | 0.000 | 0.000 | 2.320 | 3850 | 19.6 |
| 15.8 | 0.000 | 0.000 | 0.000 | 0.000 | 0.000 | 0.000 | 0.149 | 1460 | 7.45 |
| 16.0 | 0.000 | 0.000 | 0.000 | 0.000 | 0.000 | 0.000 | 0.002 | 302 | 1.54 |

The peaks at 1.5 keV are below. A peak's place in LAK is the energy that has the same share of the electrons above it.

| Phase | Binding energy (eV) | In LAK (eV) | Height (b/eV per atom) | Made of |
| --- | --- | --- | --- | --- |
| GaCu3 | 2.8 ± <0.1 | 2.8 | 2290 | Cu d 98% |
| GaCu3 | 15.4 ± 0.1 | 15.5 | 5490 | Ga d 100% |

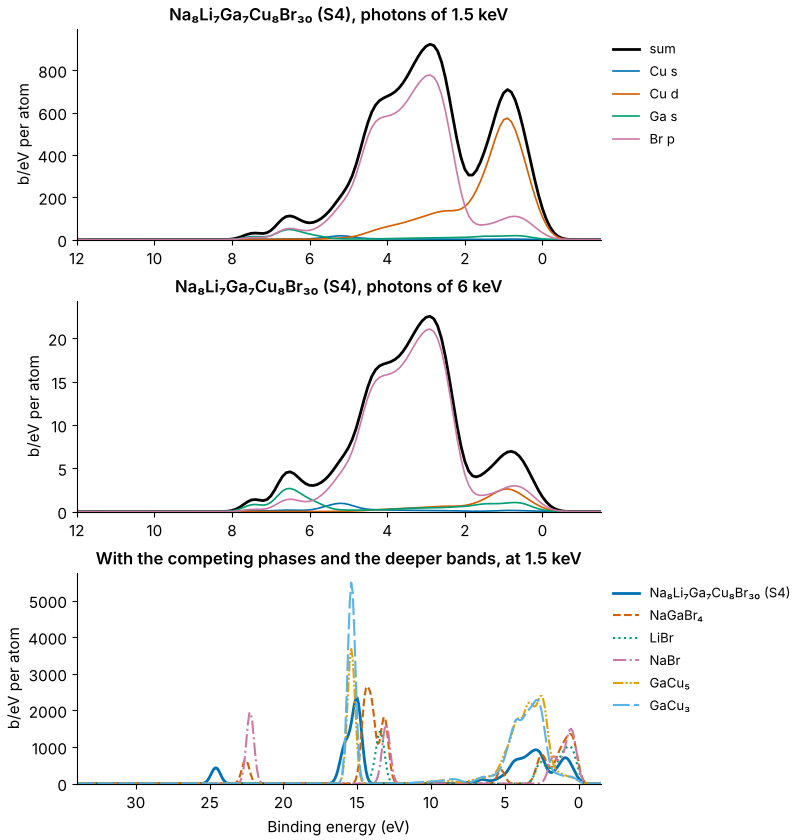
The valence photoemission of Na8Li7Ga7Cu8Br30 (S4) in r²SCAN without spin–orbit coupling, by orbital at two photon energies, and beside its competing phases. Each crystal's energies are counted from its own valence top, or Fermi level if it has no gap, and lines are drawn 0.6 eV wide. The first two panels are scaled to the upper band, so a deeper peak may run off them.

### Wall times

Each is the whole time from the start to the converged result. Like runs can differ several times over from one machine to another.

```
VASP, r²SCAN, valence states, Na8Li7Ga7Cu8Br30 (S4), 60 atoms, 500 eV, 3×3×3 k-points: 275.3 min on 16 virtual CPU cores (Intel(R) Xeon(R) Processor)
VASP, LAK, valence states, Na8Li7Ga7Cu8Br30 (S4), 60 atoms, 500 eV, 3×3×3 k-points: 35.4 min on 16 virtual CPU cores (AMD EPYC)
VASP, r²SCAN, valence states, NaGaBr4, 24 atoms, 500 eV, 4×4×2 k-points: 5.2 min on 16 virtual CPU cores (AMD EPYC)
VASP, LAK, valence states, NaGaBr4, 24 atoms, 500 eV, 4×4×2 k-points: 6.6 min on 16 virtual CPU cores (AMD EPYC)
VASP, r²SCAN, valence states, LiBr, 2 atoms, 500 eV, 9×9×9 k-points: 0.18 min on 16 virtual CPU cores (AMD EPYC)
VASP, LAK, valence states, LiBr, 2 atoms, 500 eV, 9×9×9 k-points: 0.22 min on 16 virtual CPU cores (AMD EPYC)
VASP, r²SCAN, valence states, NaBr, 2 atoms, 500 eV, 8×8×8 k-points: 0.23 min on 16 virtual CPU cores (AMD EPYC)
VASP, LAK, valence states, NaBr, 2 atoms, 500 eV, 8×8×8 k-points: 0.28 min on 16 virtual CPU cores (AMD EPYC)
VASP, r²SCAN, valence states, GaCu5, 6 atoms, 500 eV, 9×10×10 k-points: 0.90 min on 16 virtual CPU cores (AMD EPYC)
VASP, LAK, valence states, GaCu5, 6 atoms, 500 eV, 9×10×10 k-points: 0.67 min on 16 virtual CPU cores (AMD EPYC)
VASP, r²SCAN, valence states, GaCu3, 8 atoms, 500 eV, 9×8×7 k-points: 1.2 min on 16 virtual CPU cores (AMD EPYC)
VASP, LAK, valence states, GaCu3, 8 atoms, 500 eV, 9×8×7 k-points: 1.5 min on 16 virtual CPU cores (AMD EPYC)
```

## X-ray absorption at the K edges of Na8Li7Ga7Cu8Br30, polymorph S4

At a K edge an X-ray lifts a 1s electron into the empty states that have p character at the same atom. The edge's place follows the atom's charge, and its shape the neighbours' arrangement, so it is a fingerprint of the site that needs no long-range order. An electron-loss spectrum at small angles has the same shape.

The hole pulls those states down, so it is put in. For each absorbing site a supercell is converged in r²SCAN at a cutoff of 450 eV, with the atoms held and one electron taken from that atom's 1s shell. With that density held, many more bands are found on a mesh at least as fine, and VASP sums the dipole transitions into the imaginary permittivity ε₂. It prints that multiplied by the factor CH_AMPLIFICATION, and the cross-section is σ = ωε₂V/c, with V the supercell's volume.

A transition's energy is the cost of making the hole, plus the empty level's own energy, which in a metal is counted from the Fermi level. That holds a constant of the absorber's PAW file, so only differences between crystals have meaning. The absorbing atom can have a fuller PAW file than the others, with its hole or without, so one supercell's energy and count of electrons can differ from one absorbing element to the next. The holes are made on sites that are picked to differ in the ground state's core levels and in neighbours, and each stands for the sites that are most like it in both. Quadrupole transitions, spin–orbit coupling, vibrations, multiplets and the hole's lifetime are left out.

Polymorph S4 has the space group P1 and 60 atoms in its cell. Taken as metals: GaCu5, GaCu3.

For reference, NaGaBr4, LiBr, NaBr, GaCu5 and GaCu3 are relaxed in the same way and put through the same calculation. They made up the lowest mixture of competing phases at 0 K in the learned potential of the structure search. DFT may favour another mixture, so a sample that split could hold other phases, with other spectra.

### Na8Li7Ga7Cu8Br30, polymorph S4

Within 0.02 Å its space group is P1, and its cell of 60 atoms has these vectors in Å, which fix x, y and z: a₁ = (10.6054, 0.0000, 0.0000); a₂ = (-4.3575, 11.6603, 0.0000); a₃ = (-1.3501, -5.7354, 11.7430). Each atom's number in VASP's tables for this cell (a supercell has its own), its site and its fractional coordinates are:

(This output is printed above, under “Field gradients at the nuclei of Na8Li7Ga7Cu8Br30, polymorph S4”.)

(This table is printed above, under “NMR shieldings of Na8Li7Ga7Cu8Br30, polymorph S4”.)

Its holes are made in a supercell of 60 atoms, in which a hole's images lie at least 10.6 Å away. The electron leaves the cell, whose charge a uniform background cancels.

With this electronic permittivity, from r²SCAN for independent particles, the images' energy is 0.389 eV.

```
  frequency dependent      REAL DIELECTRIC FUNCTION (independent particle, no local field effects) density-density
     E(ev)        X           Y           Z
  ------------------------------------------------
    0.000000    4.673944    4.629106    4.709112
```

Only the diagonal is shown and used.

A hole in Li1's 1s shell, on a 2×2×2 mesh. The settings with the hole are below, and then the last cycles without it and with it.

(This output is printed above, under “Core-level photoemission of Na8Li7Ga7Cu8Br30, polymorph S4”.)

The transitions use 1020 bands on a 3×3×2 mesh, and are amplified 90 times. These are VASP's rows round the strongest, with the energy in eV on its own scale and ε₂ along xx, yy and zz, cut of the off-diagonal columns, which aren't used:

```
     57.458983672873      1.661936081396      0.809075817985      1.155947375471
     57.475757985850      1.755813417386      0.855943653098      1.126493597486
     57.492532298828      1.828206356975      0.928373220478      1.027200342858
     57.509306611805      1.899201975935      1.040052164306      0.931706471610
     57.526080924782      1.984240195535      1.185286160354      0.898137442816
     57.542855237760      2.072221678294      1.328223792517      0.948650255801
     57.559629550737      2.103247053255      1.400206259069      1.065051328101
     57.576403863714      1.999807181520      1.337114652670      1.196105952387
     57.593178176692      1.742790458117      1.138009157257      1.282379229230
     57.609952489669      1.404884713372      0.878026449830      1.283066645553
     57.626726802646      1.096291581406      0.654132492247      1.186477702936
     57.643501115624      0.885179505089      0.520771270824      1.010203511684
     57.660275428601      0.769619492102      0.472403061814      0.797009247975
```

In the strongest row the mean of xx, yy and zz is 1.52, so before any further broadening σ = 57.6 eV × (1.52/90) × 1452 Å³/(ħc = 1973.3 eV Å) = 71.7 Mb, as 1 Å² is 100 Mb. The table's scale differs from the bands' by a constant, and on theirs that row is at 5.35 eV.

With the PAW file's arbitrary constant, the hole changes the energy by (-666.933) − (-675.102) = 8.169 eV, and the lowest empty level is at 3.345 eV. So on the scale with that constant, which isn't the photon's energy, the transitions begin at 11.514 eV. This site stands for Li1, Li4, Li5, Li7.

A hole in Li2's 1s shell, on a 2×2×2 mesh. The settings with the hole are below, and then the last cycles without it and with it.

(This output is printed above, under “Core-level photoemission of Na8Li7Ga7Cu8Br30, polymorph S4”.)

The transitions use 1020 bands on a 3×3×2 mesh, and are amplified 90 times. These are VASP's rows round the strongest, with the energy in eV on its own scale and ε₂ along xx, yy and zz, cut of the off-diagonal columns, which aren't used:

```
     56.849475820639      0.291172930073      0.307733416348      0.160355402783
     56.866269114413      0.333585755860      0.356508678664      0.186895150773
     56.883062408188      0.457241831317      0.477122188735      0.285201091010
     56.899855701962      0.636368597291      0.624224903657      0.458176713944
     56.916648995737      0.817486014842      0.732975596253      0.682938599865
     56.933442289511      0.944983926439      0.761521326282      0.905462688827
     56.950235583286      0.988743585308      0.713089960808      1.054760592098
     56.967028877060      0.958960438614      0.622404617866      1.083572447418
     56.983822170835      0.899109239180      0.526742306294      1.004332250080
     57.000615464609      0.857676648806      0.445919038769      0.877283973803
     57.017408758384      0.858101707577      0.380179031105      0.758848255113
     57.034202052158      0.892324397434      0.321903392595      0.666196421533
     57.050995345933      0.939044433240      0.267719911020      0.589027598275
```

In the strongest row the mean of xx, yy and zz is 0.919, so before any further broadening σ = 57.0 eV × (0.919/90) × 1452 Å³/(ħc = 1973.3 eV Å) = 42.8 Mb, as 1 Å² is 100 Mb. The table's scale differs from the bands' by a constant, and on theirs that row is at 4.74 eV.

With the PAW file's arbitrary constant, the hole changes the energy by (-666.927) − (-675.103) = 8.175 eV, and the lowest empty level is at 3.056 eV. So on the scale with that constant, which isn't the photon's energy, the transitions begin at 11.232 eV. This site stands for Li2.

A hole in Li6's 1s shell, on a 2×2×2 mesh. The settings with the hole are below, and then the last cycles without it and with it.

(This output is printed above, under “Core-level photoemission of Na8Li7Ga7Cu8Br30, polymorph S4”.)

The transitions use 1020 bands on a 3×3×2 mesh, and are amplified 90 times. These are VASP's rows round the strongest, with the energy in eV on its own scale and ε₂ along xx, yy and zz, cut of the off-diagonal columns, which aren't used:

```
     57.576705387597      0.259532045764      0.727819773595      0.237973721062
     57.593480178425      0.240480238337      0.781220723942      0.192799636620
     57.610254969254      0.243480034335      0.889608264187      0.167524013850
     57.627029760082      0.285792717075      1.039820101852      0.171566788440
     57.643804550910      0.366747917069      1.190491399860      0.194881448104
     57.660579341738      0.462514562309      1.293356623124      0.219948406136
     57.677354132566      0.535705041629      1.314893247119      0.235746679531
     57.694128923394      0.559219261020      1.254305867841      0.241707641567
     57.710903714223      0.535911214282      1.145907357134      0.241930565991
     57.727678505051      0.491584249260      1.035144672957      0.239670453252
     57.744453295879      0.448912417940      0.945377748508      0.237526009297
     57.761228086707      0.414663585080      0.870248327041      0.238646552522
     57.778002877535      0.389374856655      0.797543483524      0.244621464726
```

In the strongest row the mean of xx, yy and zz is 0.695, so before any further broadening σ = 57.7 eV × (0.695/90) × 1452 Å³/(ħc = 1973.3 eV Å) = 32.8 Mb, as 1 Å² is 100 Mb. The table's scale differs from the bands' by a constant, and on theirs that row is at 5.46 eV.

With the PAW file's arbitrary constant, the hole changes the energy by (-667.369) − (-675.102) = 7.733 eV, and the lowest empty level is at 3.420 eV. So on the scale with that constant, which isn't the photon's energy, the transitions begin at 11.154 eV. This site stands for Li3, Li6.

A hole in Na1's 1s shell, on a 2×2×2 mesh. The settings with the hole are below, and then the last cycles without it and with it.

(This output is printed above, under “Core-level photoemission of Na8Li7Ga7Cu8Br30, polymorph S4”.)

The transitions use 1020 bands on a 3×3×2 mesh, and are amplified 40000 times. These are VASP's rows round the strongest, with the energy in eV on its own scale and ε₂ along xx, yy and zz, cut of the off-diagonal columns, which aren't used:

```
   1040.776517020573      0.350460101986      0.298839155439      0.218980261175
   1040.802073407991      0.440968568682      0.249469868183      0.271361582578
   1040.827629795408      0.459241494810      0.252832029468      0.308987815335
   1040.853186182826      0.414780180051      0.269111961753      0.342904291516
   1040.878742570244      0.376221175236      0.320424032887      0.405052802156
   1040.904298957662      0.358058292466      0.409504631981      0.475983001574
   1040.929855345080      0.321591509677      0.451625738543      0.488817226451
   1040.955411732498      0.248289449834      0.392591184696      0.426691597693
   1040.980968119915      0.176585209147      0.307076160289      0.356597957859
   1041.006524507333      0.147097745546      0.274526892298      0.317145487968
   1041.032080894751      0.164679415526      0.272618001131      0.276353854442
   1041.057637282169      0.212373880762      0.248086103740      0.219388763373
   1041.083193669587      0.259213960474      0.202570344724      0.175820898913
```

In the strongest row the mean of xx, yy and zz is 0.421, so before any further broadening σ = 1040.9 eV × (0.421/40000) × 1452 Å³/(ħc = 1973.3 eV Å) = 0.806 Mb, as 1 Å² is 100 Mb. The table's scale differs from the bands' by a constant, and on theirs that row is at 7.18 eV.

With the PAW file's arbitrary constant, the hole changes the energy by (-857.874) − (-675.088) = -182.785 eV, and the lowest empty level is at 3.251 eV. So on the scale with that constant, which isn't the photon's energy, the transitions begin at -179.534 eV. This site stands for Na1.

A hole in Na2's 1s shell, on a 2×2×2 mesh. The settings with the hole are below, and then the last cycles without it and with it.

(This output is printed above, under “Core-level photoemission of Na8Li7Ga7Cu8Br30, polymorph S4”.)

The transitions use 1020 bands on a 3×3×2 mesh, and are amplified 40000 times. These are VASP's rows round the strongest, with the energy in eV on its own scale and ε₂ along xx, yy and zz, cut of the off-diagonal columns, which aren't used:

```
   1039.989012050823      0.463325484453      0.081937398694      0.108240303035
   1040.014539784562      0.516323139583      0.102200719800      0.119848980368
   1040.040067518301      0.460045284381      0.124765567569      0.117154511953
   1040.065595252040      0.346398933750      0.167252884513      0.117752227998
   1040.091122985779      0.300095571975      0.260106155185      0.129631510770
   1040.116650719518      0.383081567109      0.383437880617      0.142826263569
   1040.142178453257      0.505111535161      0.454146621129      0.143086719570
   1040.167706186996      0.538344708200      0.436216901301      0.124832015322
   1040.193233920735      0.481839150379      0.401818734507      0.099176455347
   1040.218761654474      0.424974754541      0.430675453577      0.095297783195
   1040.244289388213      0.391877397062      0.515516871300      0.127423147331
   1040.269817121952      0.354834830826      0.574353405551      0.164767998315
   1040.295344855691      0.321734761211      0.557208966491      0.170585750903
```

In the strongest row the mean of xx, yy and zz is 0.367, so before any further broadening σ = 1040.1 eV × (0.367/40000) × 1452 Å³/(ħc = 1973.3 eV Å) = 0.703 Mb, as 1 Å² is 100 Mb. The table's scale differs from the bands' by a constant, and on theirs that row is at 6.39 eV.

With the PAW file's arbitrary constant, the hole changes the energy by (-858.196) − (-675.077) = -183.118 eV, and the lowest empty level is at 3.489 eV. So on the scale with that constant, which isn't the photon's energy, the transitions begin at -179.629 eV. This site stands for Na2, Na5.

A hole in Na3's 1s shell, on a 2×2×2 mesh. The settings with the hole are below, and then the last cycles without it and with it.

(This output is printed above, under “Core-level photoemission of Na8Li7Ga7Cu8Br30, polymorph S4”.)

The transitions use 1020 bands on a 3×3×2 mesh, and are amplified 40000 times. These are VASP's rows round the strongest, with the energy in eV on its own scale and ε₂ along xx, yy and zz, cut of the off-diagonal columns, which aren't used:

```
   1039.951542851633      0.049513053202      0.186128757075      0.266186851121
   1039.977079700730      0.040687866114      0.137789449496      0.222732848369
   1040.002616549827      0.052370626751      0.091732282110      0.229462747269
   1040.028153398925      0.086328630373      0.073857706437      0.361719066554
   1040.053690248022      0.124964877072      0.080357199336      0.571876183060
   1040.079227097119      0.149265502802      0.095699950256      0.722320798707
   1040.104763946216      0.151837903308      0.109311107188      0.718050545268
   1040.130300795313      0.141051396262      0.121147447111      0.609133621521
   1040.155837644410      0.137449589120      0.134412476083      0.521051212044
   1040.181374493508      0.141714369154      0.137484366534      0.474713730911
   1040.206911342605      0.134457886285      0.118699256074      0.409557518382
   1040.232448191702      0.117681561809      0.089637245877      0.334813864050
   1040.257985040799      0.106834736692      0.069198473878      0.287710682436
```

In the strongest row the mean of xx, yy and zz is 0.326, so before any further broadening σ = 1040.1 eV × (0.326/40000) × 1452 Å³/(ħc = 1973.3 eV Å) = 0.625 Mb, as 1 Å² is 100 Mb. The table's scale differs from the bands' by a constant, and on theirs that row is at 6.36 eV.

With the PAW file's arbitrary constant, the hole changes the energy by (-858.012) − (-675.084) = -182.928 eV, and the lowest empty level is at 3.390 eV. So on the scale with that constant, which isn't the photon's energy, the transitions begin at -179.538 eV. This site stands for Na3.

A hole in Na4's 1s shell, on a 2×2×2 mesh. The settings with the hole are below, and then the last cycles without it and with it.

(This output is printed above, under “Core-level photoemission of Na8Li7Ga7Cu8Br30, polymorph S4”.)

The transitions use 1020 bands on a 3×3×2 mesh, and are amplified 40000 times. These are VASP's rows round the strongest, with the energy in eV on its own scale and ε₂ along xx, yy and zz, cut of the off-diagonal columns, which aren't used:

```
   1040.120473271448      0.272407810301      0.083262791526      0.294181766998
   1040.146031620283      0.306773249591      0.088720233416      0.411269085673
   1040.171589969117      0.308031333046      0.129247958203      0.468635068279
   1040.197148317952      0.301089844659      0.194293113745      0.453270143189
   1040.222706666787      0.295478507704      0.263963468298      0.429163505417
   1040.248265015621      0.288327600629      0.320406162661      0.488592062734
   1040.273823364456      0.269005040795      0.331713443584      0.602764156657
   1040.299381713290      0.230695445044      0.275627467036      0.624633050610
   1040.324940062125      0.206102694999      0.200422936074      0.546936788665
   1040.350498410960      0.222551631169      0.158506753279      0.514232511697
   1040.376056759794      0.249422405290      0.138152128468      0.554325738466
   1040.401615108629      0.254181709312      0.121198478746      0.559294991172
   1040.427173457464      0.245240308219      0.115379664440      0.494126049992
```

In the strongest row the mean of xx, yy and zz is 0.401, so before any further broadening σ = 1040.3 eV × (0.401/40000) × 1452 Å³/(ħc = 1973.3 eV Å) = 0.768 Mb, as 1 Å² is 100 Mb. The table's scale differs from the bands' by a constant, and on theirs that row is at 6.53 eV.

With the PAW file's arbitrary constant, the hole changes the energy by (-857.704) − (-675.090) = -182.614 eV, and the lowest empty level is at 3.042 eV. So on the scale with that constant, which isn't the photon's energy, the transitions begin at -179.572 eV. This site stands for Na4.

A hole in Na6's 1s shell, on a 2×2×2 mesh. The settings with the hole are below, and then the last cycles without it and with it.

(This output is printed above, under “Core-level photoemission of Na8Li7Ga7Cu8Br30, polymorph S4”.)

The transitions use 1020 bands on a 3×3×2 mesh, and are amplified 40000 times. These are VASP's rows round the strongest, with the energy in eV on its own scale and ε₂ along xx, yy and zz, cut of the off-diagonal columns, which aren't used:

```
   1039.966179922950      0.068287033437      0.200122413690      0.572218717120
   1039.991749978141      0.052366168168      0.172019905166      0.489671382204
   1040.017320033332      0.048183807299      0.141926830722      0.429738537177
   1040.042890088522      0.053348885423      0.112632859976      0.425640043847
   1040.068460143713      0.064204610323      0.093817000198      0.524156118119
   1040.094030198904      0.080087769044      0.084577406549      0.738998351044
   1040.119600254095      0.097763811646      0.080331562854      0.914040034737
   1040.145170309285      0.106310429261      0.078867889568      0.863964229738
   1040.170740364476      0.102642357686      0.078344347168      0.660380431133
   1040.196310419667      0.092405896999      0.075608644288      0.481691551819
   1040.221880474857      0.077307913532      0.072824530606      0.371735261987
   1040.247450530048      0.062014182006      0.073175124282      0.303219268222
   1040.273020585239      0.054756125836      0.073955695945      0.250932073238
```

In the strongest row the mean of xx, yy and zz is 0.364, so before any further broadening σ = 1040.1 eV × (0.364/40000) × 1452 Å³/(ħc = 1973.3 eV Å) = 0.697 Mb, as 1 Å² is 100 Mb. The table's scale differs from the bands' by a constant, and on theirs that row is at 6.37 eV.

With the PAW file's arbitrary constant, the hole changes the energy by (-857.729) − (-675.089) = -182.640 eV, and the lowest empty level is at 3.161 eV. So on the scale with that constant, which isn't the photon's energy, the transitions begin at -179.478 eV. This site stands for Na6.

A hole in Na7's 1s shell, on a 2×2×2 mesh. The settings with the hole are below, and then the last cycles without it and with it.

(This output is printed above, under “Core-level photoemission of Na8Li7Ga7Cu8Br30, polymorph S4”.)

The transitions use 1020 bands on a 3×3×2 mesh, and are amplified 40000 times. These are VASP's rows round the strongest, with the energy in eV on its own scale and ε₂ along xx, yy and zz, cut of the off-diagonal columns, which aren't used:

```
   1040.436447239929      0.205098456203      0.336392254528      0.313505236880
   1040.461978096775      0.193524754699      0.437699122821      0.296488098325
   1040.487508953621      0.187499831986      0.512281697179      0.269602014871
   1040.513039810467      0.198813567489      0.483005590755      0.266801297476
   1040.538570667314      0.235213001600      0.393212119226      0.282117209426
   1040.564101524160      0.306536751231      0.353899513001      0.295285807959
   1040.589632381006      0.369543238553      0.358832947436      0.293759625462
   1040.615163237853      0.365505142327      0.322057826632      0.269212189828
   1040.640694094699      0.310452232444      0.254007015086      0.228644413532
   1040.666224951545      0.267325507381      0.234334750651      0.192191837753
   1040.691755808391      0.268547157148      0.287264450210      0.167538486151
   1040.717286665238      0.299382904390      0.371211634753      0.153688548186
   1040.742817522084      0.318117222448      0.432204116421      0.158752435516
```

In the strongest row the mean of xx, yy and zz is 0.341, so before any further broadening σ = 1040.6 eV × (0.341/40000) × 1452 Å³/(ħc = 1973.3 eV Å) = 0.652 Mb, as 1 Å² is 100 Mb. The table's scale differs from the bands' by a constant, and on theirs that row is at 6.84 eV.

With the PAW file's arbitrary constant, the hole changes the energy by (-858.136) − (-675.080) = -183.056 eV, and the lowest empty level is at 3.495 eV. So on the scale with that constant, which isn't the photon's energy, the transitions begin at -179.561 eV. This site stands for Na7.

A hole in Na8's 1s shell, on a 2×2×2 mesh. The settings with the hole are below, and then the last cycles without it and with it.

(This output is printed above, under “Core-level photoemission of Na8Li7Ga7Cu8Br30, polymorph S4”.)

The transitions use 1020 bands on a 3×3×2 mesh, and are amplified 40000 times. These are VASP's rows round the strongest, with the energy in eV on its own scale and ε₂ along xx, yy and zz, cut of the off-diagonal columns, which aren't used:

```
   1039.860115822809      0.319681800112      0.183268826995      0.229981414207
   1039.885696942539      0.294436275448      0.185161026438      0.208448191213
   1039.911278062270      0.243214555080      0.187082383789      0.207478508959
   1039.936859182001      0.195115526774      0.187468603084      0.242787169032
   1039.962440301731      0.167681118178      0.181053473434      0.349094831716
   1039.988021421462      0.169321365506      0.178789245531      0.516190394109
   1040.013602541193      0.186263917174      0.189639957805      0.641792290253
   1040.039183660923      0.191446082790      0.197765700491      0.624124408637
   1040.064764780654      0.186665925474      0.195656180351      0.477551480070
   1040.090345900385      0.214999712147      0.225600330639      0.314424186017
   1040.115927020115      0.299896296537      0.319769096087      0.231395526514
   1040.141508139846      0.380034994954      0.409467081507      0.212467387251
   1040.167089259577      0.374665457010      0.402015088217      0.186307719035
```

In the strongest row the mean of xx, yy and zz is 0.339, so before any further broadening σ = 1040.0 eV × (0.339/40000) × 1452 Å³/(ħc = 1973.3 eV Å) = 0.649 Mb, as 1 Å² is 100 Mb. The table's scale differs from the bands' by a constant, and on theirs that row is at 6.27 eV.

With the PAW file's arbitrary constant, the hole changes the energy by (-857.601) − (-675.090) = -182.510 eV, and the lowest empty level is at 2.948 eV. So on the scale with that constant, which isn't the photon's energy, the transitions begin at -179.562 eV. This site stands for Na8.

A hole in Cu1's 1s shell, on a 2×2×2 mesh. The settings with the hole are below, and then the last cycles without it and with it.

```
ENCUT = 450
LREAL = Auto
NBANDS = 176
ISMEAR = 0
SIGMA = 0.03
METAGGA = R2SCAN
ICORELEVEL = 2
CLNT = 3
CLN = 1
CLL = 0
CLZ = 1
NELECT = 334.0

       N       E                     dE             d eps       ncg     rms          rms(c)
DAV:   8    -0.675120457023E+03    0.56031E-04   -0.71383E-04  3405   0.345E-01    0.233E-02
DAV:   9    -0.675120475306E+03   -0.18283E-04   -0.31054E-04  2985   0.104E-01
   1 F= -.67512048E+03 E0= -.67512048E+03  d E =-.359599E-14
the core state eigenenergies are
  16-  1s  -8905.8477  2s  -1076.1752  2p   -931.8276  3s   -116.5830  3p    -73.2431

       N       E                     dE             d eps       ncg     rms          rms(c)
DAV:  15    -0.733067256682E+03   -0.24620E-04   -0.16962E-03  3765   0.161E-01    0.138E-01
DAV:  16    -0.733067259888E+03   -0.32064E-05   -0.89649E-05  1860   0.583E-02
   1 F= -.73306726E+03 E0= -.73306726E+03  d E =-.214316E-11
```

The transitions use 1020 bands on a 3×3×2 mesh, and are amplified 3e+06 times. These are VASP's rows round the strongest, with the energy in eV on its own scale and ε₂ along xx, yy and zz, cut of the off-diagonal columns, which aren't used:

```
   8856.564884741869      0.616043230085      1.160719617475      0.041258247896
   8856.588875673100      0.922814114994      1.513009453813      0.048796507185
   8856.612866604331      1.144243573074      1.493838398287      0.051769966078
   8856.636857535561      1.181813394555      1.314395175993      0.054756403729
   8856.660848466792      1.102350029872      1.368151301504      0.065204375203
   8856.684839398022      1.036522283186      1.575724719111      0.085461374378
   8856.708830329253      1.042067073744      1.551096429822      0.107748900193
   8856.732821260483      1.048335387224      1.236935716177      0.117479782066
   8856.756812191714      0.954183802415      0.933749647362      0.109437162824
   8856.780803122945      0.797085159659      0.829796088306      0.099210901033
   8856.804794054175      0.700607822591      0.873429873377      0.103319313924
   8856.828784985406      0.660570979440      0.917760081572      0.112374807342
   8856.852775916635      0.566438304776      0.845791512327      0.105934480960
```

In the strongest row the mean of xx, yy and zz is 0.9, so before any further broadening σ = 8856.7 eV × (0.9/3e+06) × 1452 Å³/(ħc = 1973.3 eV Å) = 0.196 Mb, as 1 Å² is 100 Mb. The table's scale differs from the bands' by a constant, and on theirs that row is at 6.27 eV.

With the PAW file's arbitrary constant, the hole changes the energy by (-733.067) − (-675.120) = -57.947 eV, and the lowest empty level is at 3.467 eV. So on the scale with that constant, which isn't the photon's energy, the transitions begin at -54.479 eV. This site stands for Cu1.

A hole in Cu2's 1s shell, on a 2×2×2 mesh. The settings with the hole are below, and then the last cycles without it and with it.

```
ENCUT = 450
LREAL = Auto
NBANDS = 176
ISMEAR = 0
SIGMA = 0.03
METAGGA = R2SCAN
ICORELEVEL = 2
CLNT = 3
CLN = 1
CLL = 0
CLZ = 1
NELECT = 334.0

       N       E                     dE             d eps       ncg     rms          rms(c)
DAV:   8    -0.675118821225E+03    0.75943E-04   -0.91103E-04  3825   0.410E-01    0.270E-02
DAV:   9    -0.675118827178E+03   -0.59535E-05   -0.25624E-04  2520   0.130E-01
   1 F= -.67511883E+03 E0= -.67511883E+03  d E =-.887780E-17
the core state eigenenergies are
  16-  1s  -8906.0254  2s  -1076.3361  2p   -931.9899  3s   -116.7511  3p    -73.4118

       N       E                     dE             d eps       ncg     rms          rms(c)
DAV:  15    -0.732932396427E+03    0.10530E-03   -0.23496E-04  2445   0.122E-01    0.987E-02
DAV:  16    -0.732932352820E+03    0.43607E-04   -0.21174E-04  2415   0.704E-02
   1 F= -.73293235E+03 E0= -.73293235E+03  d E =-.980782E-11
```

The transitions use 1020 bands on a 3×3×2 mesh, and are amplified 3e+06 times. These are VASP's rows round the strongest, with the energy in eV on its own scale and ε₂ along xx, yy and zz, cut of the off-diagonal columns, which aren't used:

```
   8856.535601704798      0.034334094574      0.505451167970      0.034396033081
   8856.559590556108      0.051721613513      0.708467983463      0.038840078123
   8856.583579407417      0.070168945673      0.909321662242      0.042769926526
   8856.607568258727      0.083663514936      1.036682090613      0.046187560114
   8856.631557110037      0.083149504180      1.135387325269      0.053233386349
   8856.655545961346      0.069097740533      1.241519543090      0.063441602911
   8856.679534812656      0.055111069025      1.271013772951      0.067235814087
   8856.703523663966      0.049548352124      1.144301622484      0.058413742727
   8856.727512515276      0.055699393798      0.944016678457      0.049520072542
   8856.751501366585      0.076020952593      0.754085170650      0.058615250107
   8856.775490217895      0.102165720296      0.575909915110      0.089801675904
   8856.799479069205      0.121744168710      0.468751289208      0.139416351056
   8856.823467920514      0.129725785324      0.460996521131      0.196923636027
```

In the strongest row the mean of xx, yy and zz is 0.464, so before any further broadening σ = 8856.7 eV × (0.464/3e+06) × 1452 Å³/(ħc = 1973.3 eV Å) = 0.101 Mb, as 1 Å² is 100 Mb. The table's scale differs from the bands' by a constant, and on theirs that row is at 6.24 eV.

With the PAW file's arbitrary constant, the hole changes the energy by (-732.932) − (-675.119) = -57.814 eV, and the lowest empty level is at 3.378 eV. So on the scale with that constant, which isn't the photon's energy, the transitions begin at -54.435 eV. This site stands for Cu2.

A hole in Cu3's 1s shell, on a 2×2×2 mesh. The settings with the hole are below, and then the last cycles without it and with it.

```
ENCUT = 450
LREAL = Auto
NBANDS = 176
ISMEAR = 0
SIGMA = 0.03
METAGGA = R2SCAN
ICORELEVEL = 2
CLNT = 3
CLN = 1
CLL = 0
CLZ = 1
NELECT = 334.0

       N       E                     dE             d eps       ncg     rms          rms(c)
DAV:   8    -0.675126016671E+03    0.58687E-04   -0.12382E-03  4170   0.384E-01    0.480E-02
DAV:   9    -0.675125993199E+03    0.23473E-04   -0.30187E-04  2535   0.209E-01
   1 F= -.67512599E+03 E0= -.67512599E+03  d E =-.943221E-15
the core state eigenenergies are
  16-  1s  -8907.3175  2s  -1077.6907  2p   -933.3449  3s   -117.7983  3p    -74.4295

       N       E                     dE             d eps       ncg     rms          rms(c)
DAV:  18    -0.732418745173E+03    0.11040E-03   -0.75060E-04  3210   0.193E-01    0.656E-02
DAV:  19    -0.732418734825E+03    0.10348E-04   -0.41912E-04  2985   0.109E-01
   1 F= -.73241873E+03 E0= -.73241873E+03  d E =-.208266E-16
```

The transitions use 1020 bands on a 3×3×2 mesh, and are amplified 3e+06 times. These are VASP's rows round the strongest, with the energy in eV on its own scale and ε₂ along xx, yy and zz, cut of the off-diagonal columns, which aren't used:

```
   8854.822964814623      0.088250765069      0.108185440715      0.273247025129
   8854.846940478736      0.069098435699      0.078786784276      0.195596782543
   8854.870916142847      0.060547386937      0.084795363148      0.172745627834
   8854.894891806958      0.078781777476      0.148630862741      0.211332047104
   8854.918867471071      0.138556415679      0.286061135700      0.334176213040
   8854.942843135183      0.226816846140      0.460855410393      0.505553887699
   8854.966818799296      0.294154325669      0.581622252708      0.621457604455
   8854.990794463407      0.298801704174      0.581439795341      0.613296786800
   8855.014770127518      0.249553469119      0.482774326609      0.509251689840
   8855.038745791631      0.190083922200      0.366857323966      0.401556440360
   8855.062721455743      0.144840724318      0.280228455904      0.348818651533
   8855.086697119856      0.107426571353      0.214906062672      0.328057010043
   8855.110672783967      0.072410814880      0.162345139953      0.287039126468
```

In the strongest row the mean of xx, yy and zz is 0.499, so before any further broadening σ = 8855.0 eV × (0.499/3e+06) × 1452 Å³/(ħc = 1973.3 eV Å) = 0.108 Mb, as 1 Å² is 100 Mb. The table's scale differs from the bands' by a constant, and on theirs that row is at 4.52 eV.

With the PAW file's arbitrary constant, the hole changes the energy by (-732.419) − (-675.126) = -57.293 eV, and the lowest empty level is at 2.897 eV. So on the scale with that constant, which isn't the photon's energy, the transitions begin at -54.396 eV. This site stands for Cu3.

A hole in Cu4's 1s shell, on a 2×2×2 mesh. The settings with the hole are below, and then the last cycles without it and with it.

```
ENCUT = 450
LREAL = Auto
NBANDS = 176
ISMEAR = 0
SIGMA = 0.03
METAGGA = R2SCAN
ICORELEVEL = 2
CLNT = 3
CLN = 1
CLL = 0
CLZ = 1
NELECT = 334.0

       N       E                     dE             d eps       ncg     rms          rms(c)
DAV:   9    -0.675122705383E+03    0.57941E-04   -0.74594E-04  3165   0.354E-01    0.330E-02
DAV:  10    -0.675122707975E+03   -0.25916E-05   -0.22530E-04  2520   0.117E-01
   1 F= -.67512271E+03 E0= -.67512271E+03  d E =-.185464E-12
the core state eigenenergies are
  16-  1s  -8906.7337  2s  -1077.0814  2p   -932.7353  3s   -117.3179  3p    -73.9612

       N       E                     dE             d eps       ncg     rms          rms(c)
DAV:  15    -0.732694514557E+03   -0.14054E-04   -0.64252E-04  3270   0.946E-02    0.793E-02
DAV:  16    -0.732694466567E+03    0.47990E-04   -0.11792E-04  2055   0.691E-02
   1 F= -.73269447E+03 E0= -.73269447E+03  d E =-.637984E-13
```

The transitions use 1020 bands on a 3×3×2 mesh, and are amplified 3e+06 times. These are VASP's rows round the strongest, with the energy in eV on its own scale and ε₂ along xx, yy and zz, cut of the off-diagonal columns, which aren't used:

```
   8858.543853386118      0.320034569681      0.262543450571      0.262863338888
   8858.567839477539      0.322153642675      0.249372321741      0.225038420548
   8858.591825568959      0.327185743882      0.256427635807      0.204974217523
   8858.615811660380      0.360334208652      0.309088409415      0.218575591574
   8858.639797751801      0.409831706519      0.390507805253      0.238366155584
   8858.663783843222      0.443243898560      0.461054554163      0.235360439904
   8858.687769934642      0.442640746656      0.498385949857      0.214967542909
   8858.711756026063      0.402455931657      0.488702354995      0.204213534835
   8858.735742117482      0.329830391474      0.420780845719      0.212881587819
   8858.759728208903      0.266461941236      0.331991663587      0.228112089531
   8858.783714300323      0.257121698902      0.278947473634      0.240428525946
   8858.807700391744      0.298842695609      0.273855283765      0.246482886891
   8858.831686483165      0.347125188839      0.303968121467      0.240305055488
```

In the strongest row the mean of xx, yy and zz is 0.385, so before any further broadening σ = 8858.7 eV × (0.385/3e+06) × 1452 Å³/(ħc = 1973.3 eV Å) = 0.0837 Mb, as 1 Å² is 100 Mb. The table's scale differs from the bands' by a constant, and on theirs that row is at 8.25 eV.

With the PAW file's arbitrary constant, the hole changes the energy by (-732.694) − (-675.123) = -57.572 eV, and the lowest empty level is at 3.295 eV. So on the scale with that constant, which isn't the photon's energy, the transitions begin at -54.277 eV. This site stands for Cu4.

A hole in Cu5's 1s shell, on a 2×2×2 mesh. The settings with the hole are below, and then the last cycles without it and with it.

```
ENCUT = 450
LREAL = Auto
NBANDS = 176
ISMEAR = 0
SIGMA = 0.03
METAGGA = R2SCAN
ICORELEVEL = 2
CLNT = 3
CLN = 1
CLL = 0
CLZ = 1
NELECT = 334.0

       N       E                     dE             d eps       ncg     rms          rms(c)
DAV:   9    -0.675122601673E+03    0.76492E-04   -0.74772E-04  3030   0.361E-01    0.281E-02
DAV:  10    -0.675122611744E+03   -0.10071E-04   -0.26184E-04  2610   0.120E-01
   1 F= -.67512261E+03 E0= -.67512261E+03  d E =-.889308E-14
the core state eigenenergies are
  16-  1s  -8906.7927  2s  -1077.1184  2p   -932.7725  3s   -117.4303  3p    -74.0787

       N       E                     dE             d eps       ncg     rms          rms(c)
DAV:  15    -0.732525267158E+03   -0.41021E-04   -0.11202E-03  3960   0.133E-01    0.793E-02
DAV:  16    -0.732525257189E+03    0.99697E-05   -0.55137E-05  1800   0.628E-02
   1 F= -.73252526E+03 E0= -.73252526E+03  d E =-.478996E-15
```

The transitions use 1020 bands on a 3×3×2 mesh, and are amplified 3e+06 times. These are VASP's rows round the strongest, with the energy in eV on its own scale and ε₂ along xx, yy and zz, cut of the off-diagonal columns, which aren't used:

```
   8856.961856998381      0.381185922918      0.256118187500      0.104743041213
   8856.985840538053      0.473740926427      0.276168332190      0.107838139226
   8857.009824077724      0.507046036663      0.284111726381      0.113427815861
   8857.033807617396      0.484071425380      0.300198748559      0.131074951007
   8857.057791157067      0.494786358837      0.346163045821      0.156470640749
   8857.081774696739      0.562614845398      0.382892151523      0.173028437306
   8857.105758236410      0.608706701368      0.360193742695      0.174336242193
   8857.129741776082      0.592094362192      0.304773201882      0.175258359479
   8857.153725315753      0.568056321860      0.282981666726      0.193294765165
   8857.177708855424      0.560281781045      0.292385137433      0.217512351541
   8857.201692395096      0.500696611486      0.275038116167      0.221119107650
   8857.225675934767      0.381365062193      0.228642958583      0.212842714821
   8857.249659474439      0.306276885139      0.200092108058      0.215624335736
```

In the strongest row the mean of xx, yy and zz is 0.381, so before any further broadening σ = 8857.1 eV × (0.381/3e+06) × 1452 Å³/(ħc = 1973.3 eV Å) = 0.0828 Mb, as 1 Å² is 100 Mb. The table's scale differs from the bands' by a constant, and on theirs that row is at 6.66 eV.

With the PAW file's arbitrary constant, the hole changes the energy by (-732.525) − (-675.123) = -57.403 eV, and the lowest empty level is at 2.968 eV. So on the scale with that constant, which isn't the photon's energy, the transitions begin at -54.435 eV. This site stands for Cu5.

A hole in Cu6's 1s shell, on a 2×2×2 mesh. The settings with the hole are below, and then the last cycles without it and with it.

```
ENCUT = 450
LREAL = Auto
NBANDS = 176
ISMEAR = 0
SIGMA = 0.03
METAGGA = R2SCAN
ICORELEVEL = 2
CLNT = 3
CLN = 1
CLL = 0
CLZ = 1
NELECT = 334.0

       N       E                     dE             d eps       ncg     rms          rms(c)
DAV:   8    -0.675131497027E+03    0.55769E-04   -0.80491E-04  3795   0.359E-01    0.301E-02
DAV:   9    -0.675131504488E+03   -0.74616E-05   -0.23427E-04  2640   0.146E-01
   1 F= -.67513150E+03 E0= -.67513150E+03  d E =-.509250E-12
the core state eigenenergies are
  16-  1s  -8907.9476  2s  -1078.3406  2p   -933.9962  3s   -118.2924  3p    -74.9091

       N       E                     dE             d eps       ncg     rms          rms(c)
DAV:  19    -0.732052224911E+03    0.56583E-04   -0.12234E-03  4065   0.113E-01    0.584E-02
DAV:  20    -0.732052222170E+03    0.27407E-05   -0.14514E-04  2250   0.972E-02
   1 F= -.73205222E+03 E0= -.73205222E+03  d E =-.281906E-16
```

The transitions use 1020 bands on a 3×3×2 mesh, and are amplified 3e+06 times. These are VASP's rows round the strongest, with the energy in eV on its own scale and ε₂ along xx, yy and zz, cut of the off-diagonal columns, which aren't used:

```
   8854.064338224487      0.002178321864      0.000731812044      0.001661446225
   8854.088308300146      0.017512859332      0.005642217074      0.013056796690
   8854.112278375804      0.092205215701      0.028524428722      0.067271388470
   8854.136248451463      0.323224528054      0.095860330902      0.230814314152
   8854.160218527122      0.772973246066      0.217498824627      0.538445501451
   8854.184188602781      1.301760001472      0.337911654289      0.874525545774
   8854.208158678439      1.597241563869      0.362496125362      1.010694905956
   8854.232128754098      1.466735852474      0.268685742720      0.844030036125
   8854.256098829757      1.022597407581      0.138296060467      0.514584787817
   8854.280068905417      0.551171115237      0.058373991138      0.233000416672
   8854.304038981074      0.267391315023      0.056469036360      0.086331723840
   8854.328009056733      0.212472243238      0.126870507956      0.045350484723
   8854.351979132392      0.298206728334      0.237904633556      0.055851807193
```

In the strongest row the mean of xx, yy and zz is 0.99, so before any further broadening σ = 8854.2 eV × (0.99/3e+06) × 1452 Å³/(ħc = 1973.3 eV Å) = 0.215 Mb, as 1 Å² is 100 Mb. The table's scale differs from the bands' by a constant, and on theirs that row is at 3.77 eV.

With the PAW file's arbitrary constant, the hole changes the energy by (-732.052) − (-675.132) = -56.921 eV, and the lowest empty level is at 2.852 eV. So on the scale with that constant, which isn't the photon's energy, the transitions begin at -54.068 eV. This site stands for Cu6.

A hole in Cu8's 1s shell, on a 2×2×2 mesh. The settings with the hole are below, and then the last cycles without it and with it.

```
ENCUT = 450
LREAL = Auto
NBANDS = 176
ISMEAR = 0
SIGMA = 0.03
METAGGA = R2SCAN
ICORELEVEL = 2
CLNT = 3
CLN = 1
CLL = 0
CLZ = 1
NELECT = 334.0

       N       E                     dE             d eps       ncg     rms          rms(c)
DAV:   8    -0.675121755681E+03    0.67039E-04   -0.71992E-04  3390   0.387E-01    0.288E-02
DAV:   9    -0.675121767419E+03   -0.11738E-04   -0.34268E-04  2985   0.143E-01
   1 F= -.67512177E+03 E0= -.67512177E+03  d E =-.233660E-14
the core state eigenenergies are
  16-  1s  -8906.2066  2s  -1076.5295  2p   -932.1829  3s   -116.9096  3p    -73.5675

       N       E                     dE             d eps       ncg     rms          rms(c)
DAV:  15    -0.732747807868E+03   -0.13093E-04   -0.29400E-03  4410   0.193E-01    0.996E-02
DAV:  16    -0.732747796269E+03    0.11599E-04   -0.24976E-04  2565   0.680E-02
   1 F= -.73274780E+03 E0= -.73274780E+03  d E =-.147483E-14
```

The transitions use 1020 bands on a 3×3×2 mesh, and are amplified 3e+06 times. These are VASP's rows round the strongest, with the energy in eV on its own scale and ε₂ along xx, yy and zz, cut of the off-diagonal columns, which aren't used:

```
   8855.921548912958      0.138264988078      0.033161265194      0.377019850541
   8855.945545781609      0.192270656496      0.043519752013      0.553275879667
   8855.969542650260      0.282635551790      0.069504039714      0.940992690227
   8855.993539518913      0.426434276409      0.108677715451      1.622209111529
   8856.017536387564      0.577737324238      0.145360146236      2.432693447109
   8856.041533256215      0.678360592024      0.169975154993      3.111117134264
   8856.065530124868      0.719137759060      0.187078039239      3.516890531714
   8856.089526993519      0.698615409022      0.194621305554      3.525296485501
   8856.113523862170      0.594146286166      0.179911810749      3.007461816139
   8856.137520730823      0.434293054497      0.146428270894      2.145364306751
   8856.161517599474      0.303894334082      0.119312251574      1.401552188012
   8856.185514468125      0.232528669993      0.111999112303      1.006983914651
   8856.209511336778      0.177778515846      0.108474519720      0.801616909599
```

In the strongest row the mean of xx, yy and zz is 1.47, so before any further broadening σ = 8856.1 eV × (1.47/3e+06) × 1452 Å³/(ħc = 1973.3 eV Å) = 0.32 Mb, as 1 Å² is 100 Mb. The table's scale differs from the bands' by a constant, and on theirs that row is at 5.62 eV.

With the PAW file's arbitrary constant, the hole changes the energy by (-732.748) − (-675.122) = -57.626 eV, and the lowest empty level is at 3.276 eV. So on the scale with that constant, which isn't the photon's energy, the transitions begin at -54.350 eV. This site stands for Cu7, Cu8.

A hole in Ga1's 1s shell, on a 2×2×2 mesh. The settings with the hole are below, and then the last cycles without it and with it.

```
ENCUT = 450
LREAL = Auto
NBANDS = 181
ISMEAR = 0
SIGMA = 0.03
NELECT = 344.0
METAGGA = R2SCAN
ICORELEVEL = 2
CLNT = 4
CLN = 1
CLL = 0
CLZ = 1

       N       E                     dE             d eps       ncg     rms          rms(c)
DAV:   8    -0.675097707180E+03    0.46340E-04   -0.64547E-04  3900   0.348E-01    0.233E-02
DAV:   9    -0.675097710635E+03   -0.34546E-05   -0.21809E-04  2865   0.126E-01
   1 F= -.67509771E+03 E0= -.67509771E+03  d E =-.108974E-20
the core state eigenenergies are
  24-  1s -10289.2031  2s  -1277.7014  2p  -1115.5043  3s   -150.7579  3p   -100.7068

       N       E                     dE             d eps       ncg     rms          rms(c)
DAV:  14    -0.808683369066E+03    0.52169E-04   -0.17968E-03  4485   0.357E-01    0.547E-02
DAV:  15    -0.808683407435E+03   -0.38368E-04   -0.48954E-04  3915   0.124E-01
   1 F= -.80868341E+03 E0= -.80868341E+03  d E =-.273236E-13
```

The transitions use 1020 bands on a 3×3×2 mesh, and are amplified 4e+06 times. These are VASP's rows round the strongest, with the energy in eV on its own scale and ε₂ along xx, yy and zz, cut of the off-diagonal columns, which aren't used:

```
  10231.760145967855      0.004584059133      0.008644166960      0.002453820375
  10231.784620333339      0.045717170989      0.086023799436      0.023937201220
  10231.809094698821      0.292754533424      0.548857248478      0.149604376283
  10231.833569064305      1.209978246625      2.259030731239      0.600978510599
  10231.858043429789      3.242938133037      6.031113156263      1.560366458497
  10231.882517795271      5.653634154683     10.487637618597      2.629781095583
  10231.906992160755      6.419299165202     11.905713801238      2.884193243798
  10231.931466526239      4.745065331641      8.826396354922      2.059588567391
  10231.955940891721      2.279714794002      4.267459837593      0.956555960953
  10231.980415257205      0.710128207375      1.341927777857      0.288301509738
  10232.004889622689      0.142987260289      0.273420617959      0.056226387974
  10232.029363988171      0.018545554495      0.035935225043      0.007072579328
  10232.053838353655      0.001543307208      0.003031342858      0.000571776636
```

In the strongest row the mean of xx, yy and zz is 7.07, so before any further broadening σ = 10231.9 eV × (7.07/4e+06) × 1452 Å³/(ħc = 1973.3 eV Å) = 1.33 Mb, as 1 Å² is 100 Mb. The table's scale differs from the bands' by a constant, and on theirs that row is at 3.08 eV.

With the PAW file's arbitrary constant, the hole changes the energy by (-808.683) − (-675.098) = -133.586 eV, and the lowest empty level is at 2.666 eV. So on the scale with that constant, which isn't the photon's energy, the transitions begin at -130.920 eV. This site stands for Ga1, Ga5.

A hole in Ga2's 1s shell, on a 2×2×2 mesh. The settings with the hole are below, and then the last cycles without it and with it.

```
ENCUT = 450
LREAL = Auto
NBANDS = 181
ISMEAR = 0
SIGMA = 0.03
NELECT = 344.0
METAGGA = R2SCAN
ICORELEVEL = 2
CLNT = 4
CLN = 1
CLL = 0
CLZ = 1

       N       E                     dE             d eps       ncg     rms          rms(c)
DAV:   8    -0.675120252287E+03    0.37547E-04   -0.72256E-04  4215   0.369E-01    0.244E-02
DAV:   9    -0.675120249472E+03    0.28146E-05   -0.15597E-04  2565   0.135E-01
   1 F= -.67512025E+03 E0= -.67512025E+03  d E =-.829951E-11
the core state eigenenergies are
  24-  1s -10289.0345  2s  -1277.5344  2p  -1115.3394  3s   -150.5506  3p   -100.5037

       N       E                     dE             d eps       ncg     rms          rms(c)
DAV:  16    -0.808397598507E+03    0.96657E-06   -0.60983E-04  3075   0.160E-01    0.364E-02
DAV:  17    -0.808397623976E+03   -0.25469E-04   -0.20984E-04  2655   0.710E-02
   1 F= -.80839762E+03 E0= -.80839762E+03  d E =-.193220E-14
```

The transitions use 1020 bands on a 3×3×2 mesh, and are amplified 4e+06 times. These are VASP's rows round the strongest, with the energy in eV on its own scale and ε₂ along xx, yy and zz, cut of the off-diagonal columns, which aren't used:

```
  10231.597017165894      4.168665197713      0.729284980465      1.111556779834
  10231.621504582059      1.182757228990      0.231889496926      0.359500509193
  10231.645991998223      0.232048408423      0.219282562228      0.383444392143
  10231.670479414388      0.121822344418      0.856114780365      1.617579047481
  10231.694966830553      0.335924148560      2.606695222690      5.191069648604
  10231.719454246717      0.760705376544      5.268464568030     10.955904730078
  10231.743941662882      1.150661755783      7.114249035934     15.200542244110
  10231.768429079048      1.190580366087      6.542660310739     13.904554788236
  10231.792916495213      1.064485587874      4.602631507801      8.551652738543
  10231.817403911376      1.540540994914      4.175470016179      4.190118456238
  10231.841891327542      3.073809578297      6.609461348889      3.122235367290
  10231.866378743707      4.817398284201      9.950214125747      3.819781904974
  10231.890866159873      5.238547796775     11.040506983823      3.969484922809
```

In the strongest row the mean of xx, yy and zz is 7.82, so before any further broadening σ = 10231.7 eV × (7.82/4e+06) × 1452 Å³/(ħc = 1973.3 eV Å) = 1.47 Mb, as 1 Å² is 100 Mb. The table's scale differs from the bands' by a constant, and on theirs that row is at 2.92 eV.

With the PAW file's arbitrary constant, the hole changes the energy by (-808.398) − (-675.120) = -133.277 eV, and the lowest empty level is at 2.671 eV. So on the scale with that constant, which isn't the photon's energy, the transitions begin at -130.606 eV. This site stands for Ga2.

A hole in Ga4's 1s shell, on a 2×2×2 mesh. The settings with the hole are below, and then the last cycles without it and with it.

```
ENCUT = 450
LREAL = Auto
NBANDS = 181
ISMEAR = 0
SIGMA = 0.03
NELECT = 344.0
METAGGA = R2SCAN
ICORELEVEL = 2
CLNT = 4
CLN = 1
CLL = 0
CLZ = 1

       N       E                     dE             d eps       ncg     rms          rms(c)
DAV:   8    -0.675100465895E+03    0.46781E-04   -0.62800E-04  3780   0.337E-01    0.222E-02
DAV:   9    -0.675100472645E+03   -0.67497E-05   -0.22630E-04  2955   0.119E-01
   1 F= -.67510047E+03 E0= -.67510047E+03  d E =-.164246E-12
the core state eigenenergies are
  24-  1s -10289.2781  2s  -1277.7750  2p  -1115.5784  3s   -150.8241  3p   -100.7735

       N       E                     dE             d eps       ncg     rms          rms(c)
DAV:  15    -0.808647357951E+03    0.13420E-03   -0.19039E-03  4575   0.401E-01    0.847E-02
DAV:  16    -0.808647380078E+03   -0.22127E-04   -0.38185E-04  3015   0.131E-01
   1 F= -.80864738E+03 E0= -.80864738E+03  d E =-.301313E-14
```

The transitions use 1020 bands on a 3×3×2 mesh, and are amplified 4e+06 times. These are VASP's rows round the strongest, with the energy in eV on its own scale and ε₂ along xx, yy and zz, cut of the off-diagonal columns, which aren't used:

```
  10231.904368109981      0.013246294954      0.002760433457      0.000353676950
  10231.928842996715      0.120596647400      0.028101792762      0.003828912022
  10231.953317883448      0.707019165067      0.186462989375      0.027236751076
  10231.977792770183      2.696815475095      0.811123493523      0.127320915341
  10232.002267656917      6.759244377230      2.318028006272      0.389433198293
  10232.026742543650     11.208876395670      4.340694912017      0.773529211943
  10232.051217430386     12.315803532526      5.291649464111      0.989230596029
  10232.075692317119      8.926282386027      4.172653336212      0.812028620102
  10232.100167203853      4.250430051549      2.198749353483      0.466340349792
  10232.124642090588      1.444439265840      1.284364688303      0.425935792589
  10232.149116977322      0.830212649300      2.396849218181      1.107972339787
  10232.173591864057      1.474645275159      5.291725063551      2.588511828480
  10232.198066750791      2.505826741205      7.954489881470      4.108007072298
```

In the strongest row the mean of xx, yy and zz is 6.2, so before any further broadening σ = 10232.1 eV × (6.2/4e+06) × 1452 Å³/(ħc = 1973.3 eV Å) = 1.17 Mb, as 1 Å² is 100 Mb. The table's scale differs from the bands' by a constant, and on theirs that row is at 3.23 eV.

With the PAW file's arbitrary constant, the hole changes the energy by (-808.647) − (-675.100) = -133.547 eV, and the lowest empty level is at 2.587 eV. So on the scale with that constant, which isn't the photon's energy, the transitions begin at -130.960 eV. This site stands for Ga3, Ga4.

A hole in Ga6's 1s shell, on a 2×2×2 mesh. The settings with the hole are below, and then the last cycles without it and with it.

```
ENCUT = 450
LREAL = Auto
NBANDS = 181
ISMEAR = 0
SIGMA = 0.03
NELECT = 344.0
METAGGA = R2SCAN
ICORELEVEL = 2
CLNT = 4
CLN = 1
CLL = 0
CLZ = 1

       N       E                     dE             d eps       ncg     rms          rms(c)
DAV:   7    -0.675120095434E+03    0.27645E-03   -0.17163E-03  4470   0.376E-01    0.670E-02
DAV:   8    -0.675120045691E+03    0.49742E-04   -0.54545E-04  3360   0.302E-01
   1 F= -.67512005E+03 E0= -.67512005E+03  d E =-.259546E-19
the core state eigenenergies are
  24-  1s -10289.3207  2s  -1277.8228  2p  -1115.6275  3s   -150.8380  3p   -100.7904

       N       E                     dE             d eps       ncg     rms          rms(c)
DAV:  15    -0.808395056122E+03    0.33171E-07   -0.66180E-04  4170   0.248E-01    0.568E-02
DAV:  16    -0.808395067964E+03   -0.11842E-04   -0.53372E-04  3615   0.197E-01
   1 F= -.80839507E+03 E0= -.80839507E+03  d E =-.100619E-13
```

The transitions use 1020 bands on a 3×3×2 mesh, and are amplified 4e+06 times. These are VASP's rows round the strongest, with the energy in eV on its own scale and ε₂ along xx, yy and zz, cut of the off-diagonal columns, which aren't used:

```
  10231.104303259293      0.003726553497      0.000457677214      0.007885521406
  10231.128784172279      0.041536686899      0.004650236446      0.084443053547
  10231.153265085264      0.294495302025      0.030746187530      0.576154413572
  10231.177745998248      1.327784957349      0.137464622345      2.504920193368
  10231.202226911233      3.810343392840      0.446584882549      6.933296168575
  10231.226707824218      6.995147754009      1.153936559848     12.198720499728
  10231.251188737204      8.352767378409      2.457542941835     13.624856699244
  10231.275669650187      6.777473848272      4.125728718824      9.679965016141
  10231.300150563173      4.110210681723      5.431013530796      4.522287228279
  10231.324631476158      2.221069447234      6.721733203454      1.895658279542
  10231.349112389144      1.429698739352      9.365673004427      1.727987441658
  10231.373593302129      1.228945295198     11.880820181622      2.229696514617
  10231.398074215113      0.986617341643     10.648973930031      2.044721025673
```

In the strongest row the mean of xx, yy and zz is 8.15, so before any further broadening σ = 10231.3 eV × (8.15/4e+06) × 1452 Å³/(ħc = 1973.3 eV Å) = 1.53 Mb, as 1 Å² is 100 Mb. The table's scale differs from the bands' by a constant, and on theirs that row is at 2.43 eV.

With the PAW file's arbitrary constant, the hole changes the energy by (-808.395) − (-675.120) = -133.275 eV, and the lowest empty level is at 2.405 eV. So on the scale with that constant, which isn't the photon's energy, the transitions begin at -130.870 eV. This site stands for Ga6.

A hole in Ga7's 1s shell, on a 2×2×2 mesh. The settings with the hole are below, and then the last cycles without it and with it.

```
ENCUT = 450
LREAL = Auto
NBANDS = 181
ISMEAR = 0
SIGMA = 0.03
NELECT = 344.0
METAGGA = R2SCAN
ICORELEVEL = 2
CLNT = 4
CLN = 1
CLL = 0
CLZ = 1

       N       E                     dE             d eps       ncg     rms          rms(c)
DAV:   8    -0.675085621166E+03    0.43506E-04   -0.73997E-04  4275   0.326E-01    0.251E-02
DAV:   9    -0.675085625830E+03   -0.46634E-05   -0.15953E-04  2580   0.116E-01
   1 F= -.67508563E+03 E0= -.67508563E+03  d E =-.232316E-19
the core state eigenenergies are
  24-  1s -10289.6308  2s  -1278.1167  2p  -1115.9189  3s   -151.2145  3p   -101.1614

       N       E                     dE             d eps       ncg     rms          rms(c)
DAV:  15    -0.808576039019E+03    0.25100E-03   -0.15036E-03  4560   0.399E-01    0.895E-02
DAV:  16    -0.808575989461E+03    0.49558E-04   -0.48089E-04  3240   0.173E-01
   1 F= -.80857599E+03 E0= -.80857599E+03  d E =-.139474E-21
```

The transitions use 1020 bands on a 3×3×2 mesh, and are amplified 4e+06 times. These are VASP's rows round the strongest, with the energy in eV on its own scale and ε₂ along xx, yy and zz, cut of the off-diagonal columns, which aren't used:

```
  10231.671890990843      0.001911059702      0.000004227502      0.001826486975
  10231.696361499227      0.019361695100      0.000043753237      0.018287659519
  10231.720832007610      0.129309254074      0.000294820590      0.120655790135
  10231.745302515992      0.578823556120      0.001309387745      0.533889878560
  10231.769773024376      1.766270858188      0.003896453738      1.613323885977
  10231.794243532759      3.714507329492      0.007899609079      3.368374549184
  10231.818714041141      5.374077266635      0.011009071145      4.850165435136
  10231.843184549525      5.269208786153      0.010489265750      4.741391326550
  10231.867655057908      3.426060369719      0.006709915368      3.076677894047
  10231.892125566290      1.446816963004      0.002817524066      1.297196728311
  10231.916596074674      0.390531037099      0.000761442983      0.349640005831
  10231.941066583056      0.066654309808      0.000130582192      0.059594072253
  10231.965537091439      0.007144684488      0.000014082248      0.006379751772
```

In the strongest row the mean of xx, yy and zz is 3.41, so before any further broadening σ = 10231.8 eV × (3.41/4e+06) × 1452 Å³/(ħc = 1973.3 eV Å) = 0.642 Mb, as 1 Å² is 100 Mb. The table's scale differs from the bands' by a constant, and on theirs that row is at 2.99 eV.

With the PAW file's arbitrary constant, the hole changes the energy by (-808.576) − (-675.086) = -133.490 eV, and the lowest empty level is at 2.471 eV. So on the scale with that constant, which isn't the photon's energy, the transitions begin at -131.020 eV. This site stands for Ga7.

A hole in Br11's 1s shell, on a 2×2×2 mesh. The settings with the hole are below, and then the last cycles without it and with it.

```
ENCUT = 450
LREAL = Auto
NBANDS = 176
ISMEAR = 0
SIGMA = 0.03
METAGGA = R2SCAN
ICORELEVEL = 2
CLNT = 5
CLN = 1
CLL = 0
CLZ = 1
NELECT = 334.0

       N       E                     dE             d eps       ncg     rms          rms(c)
DAV:   8    -0.675113603401E+03    0.45128E-04   -0.73826E-04  3375   0.323E-01    0.230E-02
DAV:   9    -0.675113616399E+03   -0.12999E-04   -0.30295E-04  2940   0.991E-02
   1 F= -.67511362E+03 E0= -.67511362E+03  d E =-.282053E-14
the core state eigenenergies are
  31-  1s -13386.2649  2s  -1751.7689  2p  -1548.7778  3s   -241.8865  3p   -176.5352
       3d    -67.9507

       N       E                     dE             d eps       ncg     rms          rms(c)
DAV:  16    -0.382268870443E+03    0.66643E-04   -0.68682E-04  3630   0.257E-01    0.545E-02
DAV:  17    -0.382268865684E+03    0.47594E-05   -0.45176E-04  3120   0.130E-01
   1 F= -.38226887E+03 E0= -.38226887E+03  d E =-.109081E-21
```

The transitions use 1020 bands on a 3×3×2 mesh, and are amplified 7e+06 times. These are VASP's rows round the strongest, with the energy in eV on its own scale and ε₂ along xx, yy and zz, cut of the off-diagonal columns, which aren't used:

```
  13319.351381830593      0.000008391003      0.000177586186      0.013599721351
  13319.375774650089      0.000042857306      0.000892663681      0.065982883007
  13319.400167469583      0.000151742569      0.003094855048      0.219799647027
  13319.424560289079      0.000402789473      0.007764575732      0.532288860789
  13319.448953108575      0.000870774546      0.014766874836      0.993303917970
  13319.473345928069      0.001565295790      0.021853177988      1.470190214336
  13319.497738747565      0.002205168743      0.025002137439      1.698479537571
  13319.522131567059      0.002252590077      0.021396884440      1.467196623767
  13319.546524386555      0.001579725741      0.013137132862      0.906302948320
  13319.570917206051      0.000736484881      0.005575115336      0.386247582614
  13319.595310025545      0.000223823494      0.001588867783      0.110539502757
  13319.619702845041      0.000043761873      0.000297641973      0.020810343367
  13319.644095664535      0.000005453772      0.000036075146      0.002536928386
```

In the strongest row the mean of xx, yy and zz is 0.575, so before any further broadening σ = 13319.5 eV × (0.575/7e+06) × 1452 Å³/(ħc = 1973.3 eV Å) = 0.0805 Mb, as 1 Å² is 100 Mb. The table's scale differs from the bands' by a constant, and on theirs that row is at 3.14 eV.

With the PAW file's arbitrary constant, the hole changes the energy by (-382.269) − (-675.114) = 292.845 eV, and the lowest empty level is at 3.077 eV. So on the scale with that constant, which isn't the photon's energy, the transitions begin at 295.922 eV. This site stands for Br3, Br8, Br10, Br11, Br12, Br15, Br19, Br29.

A hole in Br14's 1s shell, on a 2×2×2 mesh. The settings with the hole are below, and then the last cycles without it and with it.

```
ENCUT = 450
LREAL = Auto
NBANDS = 176
ISMEAR = 0
SIGMA = 0.03
METAGGA = R2SCAN
ICORELEVEL = 2
CLNT = 5
CLN = 1
CLL = 0
CLZ = 1
NELECT = 334.0

       N       E                     dE             d eps       ncg     rms          rms(c)
DAV:   8    -0.675113951452E+03    0.36848E-04   -0.73122E-04  3495   0.319E-01    0.225E-02
DAV:   9    -0.675113962297E+03   -0.10845E-04   -0.28445E-04  2925   0.987E-02
   1 F= -.67511396E+03 E0= -.67511396E+03  d E =-.244119E-13
the core state eigenenergies are
  31-  1s -13386.2597  2s  -1751.7663  2p  -1548.7745  3s   -241.8976  3p   -176.5466
       3d    -67.9624

       N       E                     dE             d eps       ncg     rms          rms(c)
DAV:  16    -0.382097483531E+03   -0.75259E-04   -0.50061E-04  3255   0.889E-02    0.403E-02
DAV:  17    -0.382097482238E+03    0.12931E-05   -0.35232E-05  1800   0.364E-02
   1 F= -.38209748E+03 E0= -.38209748E+03  d E =-.923359E-15
```

The transitions use 1020 bands on a 3×3×2 mesh, and are amplified 7e+06 times. These are VASP's rows round the strongest, with the energy in eV on its own scale and ε₂ along xx, yy and zz, cut of the off-diagonal columns, which aren't used:

```
  13323.830981807851      0.271154808148      0.170575531893      0.496240135457
  13323.855381135983      0.240638997118      0.158590673750      0.413072866878
  13323.879780464114      0.206083604336      0.159488653459      0.365300649839
  13323.904179792245      0.194147360381      0.173260519505      0.371662977082
  13323.928579120377      0.194831470153      0.215950544475      0.412953794662
  13323.952978448508      0.190359562598      0.296704067707      0.468685143942
  13323.977377776640      0.182179490732      0.372633825645      0.500612363795
  13324.001777104771      0.174102002156      0.399971438918      0.457152696552
  13324.026176432903      0.168193568246      0.402113831487      0.364571492478
  13324.050575761034      0.165892767944      0.407270056761      0.317623037785
  13324.074975089165      0.164822595970      0.398735109967      0.366189486318
  13324.099374417297      0.168271853413      0.366367741746      0.454063625738
  13324.123773745428      0.180787093865      0.326376093649      0.470874850140
```

In the strongest row the mean of xx, yy and zz is 0.352, so before any further broadening σ = 13324.0 eV × (0.352/7e+06) × 1452 Å³/(ħc = 1973.3 eV Å) = 0.0493 Mb, as 1 Å² is 100 Mb. The table's scale differs from the bands' by a constant, and on theirs that row is at 7.62 eV.

With the PAW file's arbitrary constant, the hole changes the energy by (-382.097) − (-675.114) = 293.016 eV, and the lowest empty level is at 3.418 eV. So on the scale with that constant, which isn't the photon's energy, the transitions begin at 296.434 eV. This site stands for Br5, Br9, Br13, Br14.

A hole in Br20's 1s shell, on a 2×2×2 mesh. The settings with the hole are below, and then the last cycles without it and with it.

```
ENCUT = 450
LREAL = Auto
NBANDS = 176
ISMEAR = 0
SIGMA = 0.03
METAGGA = R2SCAN
ICORELEVEL = 2
CLNT = 5
CLN = 1
CLL = 0
CLZ = 1
NELECT = 334.0

       N       E                     dE             d eps       ncg     rms          rms(c)
DAV:   8    -0.675113709999E+03    0.44760E-04   -0.74641E-04  3405   0.321E-01    0.233E-02
DAV:   9    -0.675113722832E+03   -0.12833E-04   -0.29498E-04  2910   0.990E-02
   1 F= -.67511372E+03 E0= -.67511372E+03  d E =-.226011E-14
the core state eigenenergies are
  31-  1s -13385.8126  2s  -1751.3190  2p  -1548.3271  3s   -241.4533  3p   -176.1023
       3d    -67.5180

       N       E                     dE             d eps       ncg     rms          rms(c)
DAV:  17    -0.382544125430E+03   -0.41153E-03   -0.42023E-03  4050   0.238E-01    0.148E-01
DAV:  18    -0.382544147565E+03   -0.22135E-04   -0.30228E-04  2745   0.156E-01
   1 F= -.38254415E+03 E0= -.38254415E+03  d E =-.491671E-13
```

The transitions use 1020 bands on a 3×3×2 mesh, and are amplified 7e+06 times. These are VASP's rows round the strongest, with the energy in eV on its own scale and ε₂ along xx, yy and zz, cut of the off-diagonal columns, which aren't used:

```
  13324.387697226253      0.287679809223      0.325930628394      0.257247497962
  13324.412088476733      0.305696995261      0.356820460883      0.217283598641
  13324.436479727210      0.283069171653      0.351468665932      0.195960525120
  13324.460870977688      0.254015556137      0.335487926930      0.208709084123
  13324.485262228165      0.258338797382      0.361509083895      0.252468702213
  13324.509653478644      0.312086478851      0.427707615412      0.306177983878
  13324.534044729122      0.385754600063      0.464879073286      0.326637175593
  13324.558435979599      0.423165975915      0.416226002908      0.286469849718
  13324.582827230079      0.394136498239      0.311765803510      0.219891236360
  13324.607218480556      0.338421347081      0.237587030962      0.193982875442
  13324.631609731034      0.324559218384      0.238856240324      0.218024438727
  13324.656000981511      0.341777484722      0.286989268775      0.229353800065
  13324.680392231990      0.327991797112      0.339702583328      0.197991290545
```

In the strongest row the mean of xx, yy and zz is 0.392, so before any further broadening σ = 13324.5 eV × (0.392/7e+06) × 1452 Å³/(ħc = 1973.3 eV Å) = 0.055 Mb, as 1 Å² is 100 Mb. The table's scale differs from the bands' by a constant, and on theirs that row is at 8.18 eV.

With the PAW file's arbitrary constant, the hole changes the energy by (-382.544) − (-675.114) = 292.570 eV, and the lowest empty level is at 3.513 eV. So on the scale with that constant, which isn't the photon's energy, the transitions begin at 296.083 eV. This site stands for Br20, Br23, Br24.

A hole in Br21's 1s shell, on a 2×2×2 mesh. The settings with the hole are below, and then the last cycles without it and with it.

```
ENCUT = 450
LREAL = Auto
NBANDS = 176
ISMEAR = 0
SIGMA = 0.03
METAGGA = R2SCAN
ICORELEVEL = 2
CLNT = 5
CLN = 1
CLL = 0
CLZ = 1
NELECT = 334.0

       N       E                     dE             d eps       ncg     rms          rms(c)
DAV:   8    -0.675113384857E+03    0.52460E-04   -0.73606E-04  3345   0.333E-01    0.236E-02
DAV:   9    -0.675113398447E+03   -0.13591E-04   -0.32963E-04  2970   0.111E-01
   1 F= -.67511340E+03 E0= -.67511340E+03  d E =-.101938E-13
the core state eigenenergies are
  31-  1s -13385.7303  2s  -1751.2529  2p  -1548.2592  3s   -241.4018  3p   -176.0515
       3d    -67.4699

       N       E                     dE             d eps       ncg     rms          rms(c)
DAV:  16    -0.382548582389E+03   -0.10992E-03   -0.56771E-04  2955   0.650E-02    0.521E-02
DAV:  17    -0.382548565679E+03    0.16710E-04   -0.36242E-05  1800   0.394E-02
   1 F= -.38254857E+03 E0= -.38254857E+03  d E =-.717721E-22
```

The transitions use 1020 bands on a 3×3×2 mesh, and are amplified 7e+06 times. These are VASP's rows round the strongest, with the energy in eV on its own scale and ε₂ along xx, yy and zz, cut of the off-diagonal columns, which aren't used:

```
  13324.383293965575      0.325142089577      0.377172600782      0.196536337742
  13324.407687800711      0.354012349664      0.371744258931      0.200162866762
  13324.432081635847      0.390960680115      0.404042567407      0.229734472075
  13324.456475470983      0.401310137397      0.442396408326      0.240454104321
  13324.480869306119      0.411790372770      0.464004338366      0.215643087534
  13324.505263141255      0.467655727548      0.471468643363      0.181498144093
  13324.529656976390      0.553856802121      0.464159472641      0.160255777587
  13324.554050811526      0.585708675328      0.438475849493      0.143600802926
  13324.578444646662      0.522990107399      0.417594484166      0.125282410980
  13324.602838481798      0.420071246318      0.414270977097      0.118253153855
  13324.627232316934      0.344518262357      0.398142482685      0.130646873257
  13324.651626152070      0.320352045785      0.354477876304      0.154407619513
  13324.676019987206      0.328924908956      0.313313220754      0.173244883264
```

In the strongest row the mean of xx, yy and zz is 0.393, so before any further broadening σ = 13324.5 eV × (0.393/7e+06) × 1452 Å³/(ħc = 1973.3 eV Å) = 0.055 Mb, as 1 Å² is 100 Mb. The table's scale differs from the bands' by a constant, and on theirs that row is at 8.17 eV.

With the PAW file's arbitrary constant, the hole changes the energy by (-382.549) − (-675.113) = 292.565 eV, and the lowest empty level is at 3.521 eV. So on the scale with that constant, which isn't the photon's energy, the transitions begin at 296.086 eV. This site stands for Br1, Br21, Br30.

A hole in Br22's 1s shell, on a 2×2×2 mesh. The settings with the hole are below, and then the last cycles without it and with it.

```
ENCUT = 450
LREAL = Auto
NBANDS = 176
ISMEAR = 0
SIGMA = 0.03
METAGGA = R2SCAN
ICORELEVEL = 2
CLNT = 5
CLN = 1
CLL = 0
CLZ = 1
NELECT = 334.0

       N       E                     dE             d eps       ncg     rms          rms(c)
DAV:   8    -0.675113113954E+03    0.45581E-04   -0.73758E-04  3360   0.318E-01    0.233E-02
DAV:   9    -0.675113127403E+03   -0.13450E-04   -0.30231E-04  2940   0.967E-02
   1 F= -.67511313E+03 E0= -.67511313E+03  d E =-.113533E-14
the core state eigenenergies are
  31-  1s -13386.2146  2s  -1751.7254  2p  -1548.7333  3s   -241.8573  3p   -176.5065
       3d    -67.9231

       N       E                     dE             d eps       ncg     rms          rms(c)
DAV:  13    -0.382364572372E+03    0.11151E-04   -0.10610E-03  4080   0.186E-01    0.126E-01
DAV:  14    -0.382364522311E+03    0.50060E-04   -0.70859E-05  1920   0.590E-02
   1 F= -.38236452E+03 E0= -.38236452E+03  d E =-.139948E-11
```

The transitions use 1020 bands on a 3×3×2 mesh, and are amplified 7e+06 times. These are VASP's rows round the strongest, with the energy in eV on its own scale and ε₂ along xx, yy and zz, cut of the off-diagonal columns, which aren't used:

```
  13319.551422574707      0.005345244842      0.003924090785      0.064783933038
  13319.575813700802      0.010418926552      0.006943647663      0.140221947748
  13319.600204826895      0.016947368518      0.009935483918      0.262036396630
  13319.624595952988      0.025103663394      0.012381224820      0.451226208516
  13319.648987079081      0.035332155073      0.013470713221      0.724984846063
  13319.673378205176      0.044627927009      0.012415858803      1.011216373571
  13319.697769331269      0.044742086286      0.009363952803      1.101506562240
  13319.722160457362      0.032494902342      0.005752152325      0.873634876876
  13319.746551583457      0.016520937362      0.003878627639      0.500092833045
  13319.770942709551      0.006323738660      0.005685927793      0.246628256557
  13319.795333835644      0.003489428210      0.010839680812      0.180210648867
  13319.819724961737      0.005796432994      0.016028929732      0.189222056807
  13319.844116087832      0.011402237945      0.018440561186      0.174822564722
```

In the strongest row the mean of xx, yy and zz is 0.385, so before any further broadening σ = 13319.7 eV × (0.385/7e+06) × 1452 Å³/(ħc = 1973.3 eV Å) = 0.0539 Mb, as 1 Å² is 100 Mb. The table's scale differs from the bands' by a constant, and on theirs that row is at 3.34 eV.

With the PAW file's arbitrary constant, the hole changes the energy by (-382.365) − (-675.113) = 292.749 eV, and the lowest empty level is at 3.220 eV. So on the scale with that constant, which isn't the photon's energy, the transitions begin at 295.968 eV. This site stands for Br22.

A hole in Br25's 1s shell, on a 2×2×2 mesh. The settings with the hole are below, and then the last cycles without it and with it.

```
ENCUT = 450
LREAL = Auto
NBANDS = 176
ISMEAR = 0
SIGMA = 0.03
METAGGA = R2SCAN
ICORELEVEL = 2
CLNT = 5
CLN = 1
CLL = 0
CLZ = 1
NELECT = 334.0

       N       E                     dE             d eps       ncg     rms          rms(c)
DAV:   8    -0.675114261390E+03    0.26022E-04   -0.74009E-04  3465   0.312E-01    0.239E-02
DAV:   9    -0.675114271646E+03   -0.10256E-04   -0.24289E-04  2685   0.864E-02
   1 F= -.67511427E+03 E0= -.67511427E+03  d E =-.296505E-14
the core state eigenenergies are
  31-  1s -13386.4559  2s  -1751.9472  2p  -1548.9571  3s   -242.0689  3p   -176.7174
       3d    -68.1307

       N       E                     dE             d eps       ncg     rms          rms(c)
DAV:  18    -0.382367645080E+03    0.24056E-03   -0.37932E-04  3045   0.820E-02    0.273E-01
DAV:  19    -0.382367601714E+03    0.43366E-04   -0.89188E-05  2070   0.363E-02
   1 F= -.38236760E+03 E0= -.38236760E+03  d E =-.603156E-21
```

The transitions use 1020 bands on a 3×3×2 mesh, and are amplified 7e+06 times. These are VASP's rows round the strongest, with the energy in eV on its own scale and ε₂ along xx, yy and zz, cut of the off-diagonal columns, which aren't used:

```
  13321.455803078077      0.190466761068      0.136743444686      0.247658450759
  13321.480187119432      0.205224590088      0.140412659503      0.200013854418
  13321.504571160787      0.242391007349      0.148007633011      0.173182817593
  13321.528955202142      0.352323483349      0.155662344162      0.203327890686
  13321.553339243499      0.546100498495      0.172925856172      0.314066551889
  13321.577723284854      0.723368458412      0.207300142032      0.459301960282
  13321.602107326209      0.743947879111      0.236710678223      0.531072938443
  13321.626491367564      0.626055113775      0.241256015904      0.495896490420
  13321.650875408921      0.505856341749      0.236676860768      0.438162608166
  13321.675259450276      0.431481149290      0.252279637714      0.438265028864
  13321.699643491631      0.388866189212      0.321529122524      0.509080029038
  13321.724027532986      0.379734666073      0.441109001279      0.608464514940
  13321.748411574343      0.369265513631      0.505654206506      0.629691149187
```

In the strongest row the mean of xx, yy and zz is 0.504, so before any further broadening σ = 13321.6 eV × (0.504/7e+06) × 1452 Å³/(ħc = 1973.3 eV Å) = 0.0706 Mb, as 1 Å² is 100 Mb. The table's scale differs from the bands' by a constant, and on theirs that row is at 5.24 eV.

With the PAW file's arbitrary constant, the hole changes the energy by (-382.368) − (-675.114) = 292.747 eV, and the lowest empty level is at 3.072 eV. So on the scale with that constant, which isn't the photon's energy, the transitions begin at 295.819 eV. This site stands for Br2, Br4, Br6, Br7, Br18, Br25, Br26.

A hole in Br27's 1s shell, on a 2×2×2 mesh. The settings with the hole are below, and then the last cycles without it and with it.

```
ENCUT = 450
LREAL = Auto
NBANDS = 176
ISMEAR = 0
SIGMA = 0.03
METAGGA = R2SCAN
ICORELEVEL = 2
CLNT = 5
CLN = 1
CLL = 0
CLZ = 1
NELECT = 334.0

       N       E                     dE             d eps       ncg     rms          rms(c)
DAV:   8    -0.675114626061E+03    0.25463E-04   -0.74408E-04  3495   0.305E-01    0.236E-02
DAV:   9    -0.675114634364E+03   -0.83028E-05   -0.23505E-04  2655   0.864E-02
   1 F= -.67511463E+03 E0= -.67511463E+03  d E =-.227303E-13
the core state eigenenergies are
  31-  1s -13386.7032  2s  -1752.1894  2p  -1549.1997  3s   -242.3042  3p   -176.9523
       3d    -68.3647

       N       E                     dE             d eps       ncg     rms          rms(c)
DAV:  17    -0.381823928367E+03    0.14959E-03   -0.10649E-03  4020   0.233E-01    0.145E-01
DAV:  18    -0.381823914618E+03    0.13749E-04   -0.19947E-04  2310   0.686E-02
   1 F= -.38182391E+03 E0= -.38182391E+03  d E =-.233687E-23
```

The transitions use 1020 bands on a 3×3×2 mesh, and are amplified 7e+06 times. These are VASP's rows round the strongest, with the energy in eV on its own scale and ε₂ along xx, yy and zz, cut of the off-diagonal columns, which aren't used:

```
  13321.465902390861      0.227713086029      0.481290982245      0.105264088004
  13321.490300413208      0.224102894189      0.416202172836      0.106114255195
  13321.514698435556      0.200863201303      0.304768418677      0.089100870897
  13321.539096457906      0.177887349630      0.303550761709      0.075904740912
  13321.563494480253      0.180034216435      0.510143965861      0.082372976781
  13321.587892502601      0.196584114229      0.810059529380      0.100952887844
  13321.612290524949      0.186186691533      0.932569053802      0.108512548988
  13321.636688547296      0.142599280326      0.786625114837      0.094950752145
  13321.661086569644      0.099923724078      0.565148371571      0.074422537491
  13321.685484591992      0.076896475296      0.442209481381      0.060952142519
  13321.709882614339      0.071244233501      0.426237809547      0.054360814851
  13321.734280636689      0.076195925949      0.438228039200      0.049759623383
  13321.758678659036      0.082193141411      0.403035357415      0.045878602685
```

In the strongest row the mean of xx, yy and zz is 0.409, so before any further broadening σ = 13321.6 eV × (0.409/7e+06) × 1452 Å³/(ħc = 1973.3 eV Å) = 0.0573 Mb, as 1 Å² is 100 Mb. The table's scale differs from the bands' by a constant, and on theirs that row is at 5.25 eV.

With the PAW file's arbitrary constant, the hole changes the energy by (-381.824) − (-675.115) = 293.291 eV, and the lowest empty level is at 3.384 eV. So on the scale with that constant, which isn't the photon's energy, the transitions begin at 296.674 eV. This site stands for Br16, Br17, Br27.

A hole in Br28's 1s shell, on a 2×2×2 mesh. The settings with the hole are below, and then the last cycles without it and with it.

```
ENCUT = 450
LREAL = Auto
NBANDS = 176
ISMEAR = 0
SIGMA = 0.03
METAGGA = R2SCAN
ICORELEVEL = 2
CLNT = 5
CLN = 1
CLL = 0
CLZ = 1
NELECT = 334.0

       N       E                     dE             d eps       ncg     rms          rms(c)
DAV:   8    -0.675113990755E+03    0.50269E-04   -0.71368E-04  3345   0.317E-01    0.231E-02
DAV:   9    -0.675114004065E+03   -0.13310E-04   -0.31698E-04  2970   0.102E-01
   1 F= -.67511400E+03 E0= -.67511400E+03  d E =-.741265E-13
the core state eigenenergies are
  31-  1s -13386.0218  2s  -1751.5359  2p  -1548.5433  3s   -241.6755  3p   -176.3250
       3d    -67.7421

       N       E                     dE             d eps       ncg     rms          rms(c)
DAV:  13    -0.382538665311E+03    0.12065E-05   -0.12065E-03  4320   0.275E-01    0.665E-02
DAV:  14    -0.382538646725E+03    0.18586E-04   -0.14497E-04  2250   0.105E-01
   1 F= -.38253865E+03 E0= -.38253865E+03  d E =-.304464E-13
```

The transitions use 1020 bands on a 3×3×2 mesh, and are amplified 7e+06 times. These are VASP's rows round the strongest, with the energy in eV on its own scale and ε₂ along xx, yy and zz, cut of the off-diagonal columns, which aren't used:

```
  13321.852324797625      0.379244829765      0.131613520990      0.028995227137
  13321.876712957999      0.532131332534      0.218077141946      0.037272080857
  13321.901101118372      0.612646979473      0.280694410800      0.049535977158
  13321.925489278747      0.573200341266      0.283226396883      0.057773233773
  13321.949877439121      0.581911053271      0.288129187047      0.063408554930
  13321.974265599494      0.725534663390      0.343086994866      0.066066013291
  13321.998653759869      0.807775345398      0.370216712860      0.057398067691
  13322.023041920243      0.648001739400      0.291989524578      0.037773493995
  13322.047430080616      0.370667066469      0.169214386541      0.020975084382
  13322.071818240991      0.187514861732      0.098116521720      0.016525707575
  13322.096206401366      0.127428900545      0.088114776050      0.021906836720
  13322.120594561738      0.116805215296      0.105575244512      0.030247733791
  13322.144982722113      0.114010006148      0.132162690543      0.035599145017
```

In the strongest row the mean of xx, yy and zz is 0.412, so before any further broadening σ = 13322.0 eV × (0.412/7e+06) × 1452 Å³/(ħc = 1973.3 eV Å) = 0.0577 Mb, as 1 Å² is 100 Mb. The table's scale differs from the bands' by a constant, and on theirs that row is at 5.64 eV.

With the PAW file's arbitrary constant, the hole changes the energy by (-382.539) − (-675.114) = 292.575 eV, and the lowest empty level is at 3.486 eV. So on the scale with that constant, which isn't the photon's energy, the transitions begin at 296.062 eV. This site stands for Br28.

### NaGaBr4, a competing phase

Within 0.02 Å its space group is P21/c, and its cell of 24 atoms has these vectors in Å, which fix x, y and z: a₁ = (0.0000, -6.9637, 0.0000); a₂ = (-7.6642, 0.0000, 0.0184); a₃ = (0.4645, 0.0000, -13.9362). Each atom's number in VASP's tables for this cell (a supercell has its own), its site and its fractional coordinates are:

(This output is printed above, under “NMR shieldings of Na8Li7Ga7Cu8Br30, polymorph S4”.)

(This table is printed above, under “NMR shieldings of Na8Li7Ga7Cu8Br30, polymorph S4”.)

Its holes are made in a supercell of 48 atoms, in which a hole's images lie at least 10.4 Å away. The electron leaves the cell, whose charge a uniform background cancels.

With this electronic permittivity, from r²SCAN for independent particles, the images' energy is 0.529 eV.

(This output is printed above, under “Core-level photoemission of Na8Li7Ga7Cu8Br30, polymorph S4”.)

A hole in Na1's 1s shell, on a 2×2×2 mesh. The settings with the hole are below, and then the last cycles without it and with it.

(This output is printed above, under “Core-level photoemission of Na8Li7Ga7Cu8Br30, polymorph S4”.)

The transitions use 976 bands on a 3×3×2 mesh, and are amplified 40000 times. These are VASP's rows round the strongest, with the energy in eV on its own scale and ε₂ along xx, yy and zz, cut of the off-diagonal columns, which aren't used:

```
   1038.439804700317      0.007528965256      0.216095409774      0.034166816783
   1038.465376607872      0.022330530036      0.509936098231      0.088573356400
   1038.490948515426      0.049107082403      0.759701298355      0.179845584106
   1038.516520422980      0.087395942688      0.779292912898      0.328545449235
   1038.542092330535      0.130112128338      0.689887467339      0.544145602445
   1038.567664238089      0.165467356931      0.677173316783      0.755952024778
   1038.593236145643      0.196172810867      0.676918982654      0.856970674118
   1038.618808053198      0.243087025009      0.580622961364      0.843162898064
   1038.644379960752      0.294049251189      0.431132357156      0.764239336082
   1038.669951868306      0.303247294803      0.296634730665      0.609605028180
   1038.695523775861      0.294533340169      0.204477796040      0.424025890120
   1038.721095683415      0.325213638328      0.154014861853      0.304283527395
   1038.746667590970      0.389890957795      0.115099133848      0.248430625605
```

In the strongest row the mean of xx, yy and zz is 0.577, so before any further broadening σ = 1038.6 eV × (0.577/40000) × 1487 Å³/(ħc = 1973.3 eV Å) = 1.13 Mb, as 1 Å² is 100 Mb. The table's scale differs from the bands' by a constant, and on theirs that row is at 4.85 eV.

With the PAW file's arbitrary constant, the hole changes the energy by (-787.460) − (-605.935) = -181.524 eV, and the lowest empty level is at 2.173 eV. So on the scale with that constant, which isn't the photon's energy, the transitions begin at -179.351 eV. This site stands for Na1.

A hole in Ga1's 1s shell, on a 2×2×2 mesh. The settings with the hole are below, and then the last cycles without it and with it.

```
ENCUT = 450
LREAL = Auto
NBANDS = 141
ISMEAR = 0
SIGMA = 0.03
NELECT = 266.0
METAGGA = R2SCAN
ICORELEVEL = 2
CLNT = 2
CLN = 1
CLL = 0
CLZ = 1

       N       E                     dE             d eps       ncg     rms          rms(c)
DAV:   6    -0.605931628199E+03    0.16062E-03   -0.11666E-03  2416   0.901E-02    0.753E-02
DAV:   7    -0.605931645702E+03   -0.17502E-04   -0.21608E-04  1872   0.555E-02
   1 F= -.60593165E+03 E0= -.60593165E+03  d E =-.154709E-11
the core state eigenenergies are
   9-  1s -10291.2062  2s  -1279.6724  2p  -1117.4709  3s   -152.9281  3p   -102.8765

       N       E                     dE             d eps       ncg     rms          rms(c)
DAV:  14    -0.737292228967E+03    0.14283E-03   -0.28491E-04  2344   0.765E-02    0.422E-02
DAV:  15    -0.737292199059E+03    0.29907E-04   -0.47158E-04  2480   0.751E-02
   1 F= -.73729220E+03 E0= -.73729220E+03  d E =-.162686E-20
```

The transitions use 976 bands on a 3×3×2 mesh, and are amplified 4e+06 times. These are VASP's rows round the strongest, with the energy in eV on its own scale and ε₂ along xx, yy and zz, cut of the off-diagonal columns, which aren't used:

```
  10232.339681186559      1.315483569459      1.786456652521      0.590466138201
  10232.364189844600      0.536410453069      0.749216745889      0.461424005440
  10232.388698502640      0.268097595705      0.299867935628      0.784735471037
  10232.413207160682      0.413289295859      0.196868752326      2.087970839258
  10232.437715818722      1.030599976769      0.275517833343      5.163831454987
  10232.462224476763      2.003943047936      0.424674673802      9.781635216303
  10232.486733134803      2.672464655839      0.499793417464     12.976934444953
  10232.511241792843      2.394824474355      0.403179690355     11.658363234894
  10232.535750450885      1.439396514410      0.215018497670      7.043252831729
  10232.560259108925      0.581221767097      0.074960301406      2.863652862430
  10232.584767766966      0.157563412131      0.017056931116      0.783040669662
  10232.609276425006      0.028522312496      0.002539574531      0.143190675098
  10232.633785083048      0.003414414049      0.000248420384      0.017330896543
```

In the strongest row the mean of xx, yy and zz is 5.38, so before any further broadening σ = 10232.5 eV × (5.38/4e+06) × 1487 Å³/(ħc = 1973.3 eV Å) = 1.04 Mb, as 1 Å² is 100 Mb. The table's scale differs from the bands' by a constant, and on theirs that row is at 3.66 eV.

With the PAW file's arbitrary constant, the hole changes the energy by (-737.292) − (-605.932) = -131.361 eV, and the lowest empty level is at 0.534 eV. So on the scale with that constant, which isn't the photon's energy, the transitions begin at -130.827 eV. This site stands for Ga1.

A hole in Br1's 1s shell, on a 2×2×2 mesh. The settings with the hole are below, and then the last cycles without it and with it.

```
ENCUT = 450
LREAL = Auto
NBANDS = 136
ISMEAR = 0
SIGMA = 0.03
METAGGA = R2SCAN
ICORELEVEL = 2
CLNT = 3
CLN = 1
CLL = 0
CLZ = 1
NELECT = 256.0

       N       E                     dE             d eps       ncg     rms          rms(c)
DAV:   6    -0.605960145455E+03    0.26324E-03   -0.12801E-03  2176   0.765E-02    0.792E-02
DAV:   7    -0.605960160938E+03   -0.15483E-04   -0.16793E-04  1280   0.296E-02
   1 F= -.60596016E+03 E0= -.60596016E+03  d E =-.935089E-12
the core state eigenenergies are
  17-  1s -13387.2962  2s  -1752.8031  2p  -1549.8115  3s   -242.9335  3p   -177.5827
       3d    -68.9987

       N       E                     dE             d eps       ncg     rms          rms(c)
DAV:  16    -0.311753232638E+03    0.84344E-04   -0.25088E-04  2032   0.450E-02    0.103E-01
DAV:  17    -0.311753196085E+03    0.36553E-04   -0.33725E-04  2248   0.445E-02
   1 F= -.31175320E+03 E0= -.31175320E+03  d E =-.127554E-10
```

The transitions use 960 bands on a 3×3×2 mesh, and are amplified 7e+06 times. These are VASP's rows round the strongest, with the energy in eV on its own scale and ε₂ along xx, yy and zz, cut of the off-diagonal columns, which aren't used:

```
  13317.640691423328      0.000041510764      0.000462925663      0.002325204636
  13317.665081060031      0.000436893321      0.004886365317      0.024480956265
  13317.689470696734      0.003083628069      0.034586523612      0.172741580924
  13317.713860333437      0.014572207435      0.163840398947      0.815575460209
  13317.738249970140      0.045684240666      0.514569337253      2.553299189295
  13317.762639606843      0.093799483912      1.057774287177      5.233932017805
  13317.787029243545      0.124554050409      1.405571643370      6.938468583275
  13317.811418880248      0.105873349749      1.195191964010      5.888630550418
  13317.835808516951      0.057176415090      0.645553356484      3.175695176673
  13317.860198153654      0.019514710853      0.220337557068      1.082579076957
  13317.884587790357      0.004194118697      0.047353248389      0.232430637564
  13317.908977427060      0.000566162352      0.006391732742      0.031348823536
  13317.933367063762      0.000047913209      0.000540873086      0.002651102584
```

In the strongest row the mean of xx, yy and zz is 2.82, so before any further broadening σ = 13317.8 eV × (2.82/7e+06) × 1487 Å³/(ħc = 1973.3 eV Å) = 0.405 Mb, as 1 Å² is 100 Mb. The table's scale differs from the bands' by a constant, and on theirs that row is at 1.43 eV.

With the PAW file's arbitrary constant, the hole changes the energy by (-311.753) − (-605.960) = 294.207 eV, and the lowest empty level is at 1.402 eV. So on the scale with that constant, which isn't the photon's energy, the transitions begin at 295.609 eV. This site stands for Br1, Br4.

A hole in Br3's 1s shell, on a 2×2×2 mesh. The settings with the hole are below, and then the last cycles without it and with it.

```
ENCUT = 450
LREAL = Auto
NBANDS = 136
ISMEAR = 0
SIGMA = 0.03
METAGGA = R2SCAN
ICORELEVEL = 2
CLNT = 3
CLN = 1
CLL = 0
CLZ = 1
NELECT = 256.0

       N       E                     dE             d eps       ncg     rms          rms(c)
DAV:   6    -0.605959792338E+03    0.27054E-03   -0.12959E-03  2176   0.770E-02    0.804E-02
DAV:   7    -0.605959807934E+03   -0.15596E-04   -0.17370E-04  1280   0.299E-02
   1 F= -.60595981E+03 E0= -.60595981E+03  d E =-.953684E-12
the core state eigenenergies are
  17-  1s -13387.5451  2s  -1753.0537  2p  -1550.0619  3s   -243.1842  3p   -177.8333
       3d    -69.2496

       N       E                     dE             d eps       ncg     rms          rms(c)
DAV:  15    -0.311510339960E+03   -0.65567E-05   -0.12755E-03  2384   0.816E-02    0.100E-01
DAV:  16    -0.311510298727E+03    0.41233E-04   -0.83494E-05  1352   0.297E-02
   1 F= -.31151030E+03 E0= -.31151030E+03  d E =-.220090E-22
```

The transitions use 960 bands on a 3×3×2 mesh, and are amplified 7e+06 times. These are VASP's rows round the strongest, with the energy in eV on its own scale and ε₂ along xx, yy and zz, cut of the off-diagonal columns, which aren't used:

```
  13317.717775412799      0.007048039646      0.002436501655      0.002047330651
  13317.742171370330      0.055446945313      0.019173717288      0.016136308117
  13317.766567327859      0.297445559010      0.102904396166      0.086708102801
  13317.790963285390      1.080642679891      0.374073411197      0.315423583472
  13317.815359242919      2.616714563201      0.906366665267      0.764451843030
  13317.839755200450      4.147832121583      1.437619978021      1.212431043261
  13317.864151157979      4.239613397638      1.470325432791      1.239694120374
  13317.888547115510      2.764253916942      0.959204777171      0.808477818547
  13317.912943073039      1.141491888846      0.396306106121      0.333917077287
  13317.937339030570      0.297177413709      0.103222555292      0.086944840007
  13317.961734988099      0.048630749818      0.016898404954      0.014229632625
  13317.986130945630      0.004992109042      0.001735278059      0.001460885609
  13318.010526903159      0.000321005242      0.000111614729      0.000093948299
```

In the strongest row the mean of xx, yy and zz is 2.32, so before any further broadening σ = 13317.9 eV × (2.32/7e+06) × 1487 Å³/(ħc = 1973.3 eV Å) = 0.332 Mb, as 1 Å² is 100 Mb. The table's scale differs from the bands' by a constant, and on theirs that row is at 1.51 eV.

With the PAW file's arbitrary constant, the hole changes the energy by (-311.510) − (-605.960) = 294.450 eV, and the lowest empty level is at 1.462 eV. So on the scale with that constant, which isn't the photon's energy, the transitions begin at 295.911 eV. This site stands for Br2, Br3.

### LiBr, a competing phase

Within 0.02 Å its space group is Fm-3m, and its cell of 2 atoms has these vectors in Å, which fix x, y and z: a₁ = (0.0000, 2.7228, 2.7228); a₂ = (2.7228, 0.0000, 2.7228); a₃ = (2.7228, 2.7228, 0.0000). Each atom's number in VASP's tables for this cell (a supercell has its own), its site and its fractional coordinates are:

```
  1 Li1   0.50000 0.50000 0.50000
  2 Br1   0.00000 0.00000 0.00000
```

| Site | Atoms in the cell | Neighbours (within 1.2 times either atom's nearest, as they are or scaled by covalent radii, with no atom but hydrogen between; a cation among anions lists only those) |
| --- | --- | --- |
| Li1 | 1 | 6 Br at 2.72 Å |
| Br1 | 1 | 6 Li at 2.72 Å |

Its holes are made in a supercell of 26 atoms, in which a hole's images lie at least 8.6 Å away. The electron leaves the cell, whose charge a uniform background cancels.

With this electronic permittivity, from r²SCAN for independent particles, the images' energy is 0.754 eV.

(This output is printed above, under “Core-level photoemission of Na8Li7Ga7Cu8Br30, polymorph S4”.)

A hole in Li1's 1s shell, on a 3×3×3 mesh. The settings with the hole are below, and then the last cycles without it and with it.

(This output is printed above, under “Core-level photoemission of Na8Li7Ga7Cu8Br30, polymorph S4”.)

The transitions use 352 bands on a 4×4×4 mesh, and are amplified 90 times. These are VASP's rows round the strongest, with the energy in eV on its own scale and ε₂ along xx, yy and zz, cut of the off-diagonal columns, which aren't used:

```
     58.085579447341      4.786672516711      4.786672516711      4.786672516711
     58.102039042404      5.595807127650      5.595807127650      5.595807127650
     58.118498637467      6.417398183381      6.417398183381      6.417398183381
     58.134958232530      7.254413259985      7.254413259985      7.254413259985
     58.151417827593      8.103076358630      8.103076358630      8.103076358630
     58.167877422655      8.894586648604      8.894586648604      8.894586648604
     58.184337017718      9.430793981684      9.430793981684      9.430793981684
     58.200796612781      9.390676029918      9.390676029918      9.390676029918
     58.217256207844      8.522595480451      8.522595480451      8.522595480451
     58.233715802907      6.927434683983      6.927434683983      6.927434683983
     58.250175397969      5.129594108911      5.129594108911      5.129594108911
     58.266634993032      3.796312163986      3.796312163986      3.796312163986
     58.283094588095      3.323823661198      3.323823661198      3.323823661198
```

In the strongest row the mean of xx, yy and zz is 9.43, so before any further broadening σ = 58.2 eV × (9.43/90) × 525 Å³/(ħc = 1973.3 eV Å) = 162 Mb, as 1 Å² is 100 Mb. The table's scale differs from the bands' by a constant, and on theirs that row is at 5.97 eV.

With the PAW file's arbitrary constant, the hole changes the energy by (-240.548) − (-248.021) = 7.473 eV, and the lowest empty level is at 4.445 eV. So on the scale with that constant, which isn't the photon's energy, the transitions begin at 11.918 eV. This site stands for Li1.

A hole in Br1's 1s shell, on a 3×3×3 mesh. The settings with the hole are below, and then the last cycles without it and with it.

```
ENCUT = 450
LREAL = Auto
NBANDS = 60
ISMEAR = 0
SIGMA = 0.03
METAGGA = R2SCAN
ICORELEVEL = 2
CLNT = 2
CLN = 1
CLL = 0
CLZ = 1
NELECT = 104.0

       N       E                     dE             d eps       ncg     rms          rms(c)
DAV:   5    -0.248033823431E+03   -0.30881E-03   -0.35061E-04   828   0.109E-01    0.187E-02
DAV:   6    -0.248033822011E+03    0.14195E-05   -0.12046E-05   576   0.104E-02
   1 F= -.24803382E+03 E0= -.24803382E+03  d E =-.202281E-17
the core state eigenenergies are
  14-  1s -13385.6692  2s  -1751.1920  2p  -1548.1983  3s   -241.3406  3p   -175.9902
       3d    -67.4088

       N       E                     dE             d eps       ncg     rms          rms(c)
DAV:  12     0.443872760034E+02    0.10237E-03   -0.69993E-04   816   0.721E-02    0.146E-02
DAV:  13     0.443872750204E+02   -0.98293E-06   -0.49867E-05   704   0.219E-02
   1 F= 0.44387275E+02 E0= 0.44387275E+02  d E =-.436978E-23
```

The transitions use 352 bands on a 4×4×4 mesh, and are amplified 7e+06 times. These are VASP's rows round the strongest, with the energy in eV on its own scale and ε₂ along xx, yy and zz, cut of the off-diagonal columns, which aren't used:

```
  13325.085295029201      0.659134494339      0.659134494339      0.659134494339
  13325.109671463912      0.785983838574      0.785983838574      0.785983838574
  13325.134047898624      0.986459890727      0.986459890727      0.986459890727
  13325.158424333335      1.383923283817      1.383923283817      1.383923283817
  13325.182800768047      1.873826333184      1.873826333184      1.873826333184
  13325.207177202759      2.217378081012      2.217378081012      2.217378081012
  13325.231553637470      2.256818516430      2.256818516430      2.256818516430
  13325.255930072182      2.031348164482      2.031348164482      2.031348164482
  13325.280306506895      1.749106145273      1.749106145273      1.749106145273
  13325.304682941605      1.540947775229      1.540947775229      1.540947775229
  13325.329059376318      1.352928651618      1.352928651618      1.352928651618
  13325.353435811028      1.165180231538      1.165180231538      1.165180231538
  13325.377812245741      1.084975603640      1.084975603640      1.084975603640
```

In the strongest row the mean of xx, yy and zz is 2.26, so before any further broadening σ = 13325.2 eV × (2.26/7e+06) × 525 Å³/(ħc = 1973.3 eV Å) = 0.114 Mb, as 1 Å² is 100 Mb. The table's scale differs from the bands' by a constant, and on theirs that row is at 8.87 eV.

With the PAW file's arbitrary constant, the hole changes the energy by (44.387) − (-248.034) = 292.421 eV, and the lowest empty level is at 5.708 eV. So on the scale with that constant, which isn't the photon's energy, the transitions begin at 298.129 eV. This site stands for Br1.

### NaBr, a competing phase

Within 0.02 Å its space group is Fm-3m, and its cell of 2 atoms has these vectors in Å, which fix x, y and z: a₁ = (0.0000, 2.9419, 2.9419); a₂ = (2.9419, 0.0000, 2.9419); a₃ = (2.9419, 2.9419, 0.0000). Each atom's number in VASP's tables for this cell (a supercell has its own), its site and its fractional coordinates are:

```
  1 Na1   0.50000 0.50000 0.50000
  2 Br1   0.00000 0.00000 0.00000
```

| Site | Atoms in the cell | Neighbours (within 1.2 times either atom's nearest, as they are or scaled by covalent radii, with no atom but hydrogen between; a cation among anions lists only those) |
| --- | --- | --- |
| Na1 | 1 | 6 Br at 2.94 Å |
| Br1 | 1 | 6 Na at 2.94 Å |

Its holes are made in a supercell of 26 atoms, in which a hole's images lie at least 9.3 Å away. The electron leaves the cell, whose charge a uniform background cancels.

With this electronic permittivity, from r²SCAN for independent particles, the images' energy is 0.824 eV.

(This output is printed above, under “Core-level photoemission of Na8Li7Ga7Cu8Br30, polymorph S4”.)

A hole in Na1's 1s shell, on a 2×2×2 mesh. The settings with the hole are below, and then the last cycles without it and with it.

(This output is printed above, under “Core-level photoemission of Na8Li7Ga7Cu8Br30, polymorph S4”.)

The transitions use 432 bands on a 3×3×3 mesh, and are amplified 40000 times. These are VASP's rows round the strongest, with the energy in eV on its own scale and ε₂ along xx, yy and zz, cut of the off-diagonal columns, which aren't used:

```
   1040.007811055568      0.208768525571      0.208768525571      0.208768525571
   1040.033072550425      0.202082123657      0.202082123657      0.202082123657
   1040.058334045282      0.423527160446      0.423527160446      0.423527160446
   1040.083595540139      0.719989516590      0.719989516590      0.719989516590
   1040.108857034996      1.002208160289      1.002208160289      1.002208160289
   1040.134118529853      1.299096871197      1.299096871197      1.299096871197
   1040.159380024710      1.529306386760      1.529306386760      1.529306386760
   1040.184641519568      1.493467231438      1.493467231438      1.493467231438
   1040.209903014425      1.166055842207      1.166055842207      1.166055842207
   1040.235164509282      0.716202292624      0.716202292624      0.716202292624
   1040.260426004139      0.331213100895      0.331213100895      0.331213100895
   1040.285687498996      0.108310654452      0.108310654452      0.108310654452
   1040.310948993853      0.024170088240      0.024170088240      0.024170088240
```

In the strongest row the mean of xx, yy and zz is 1.53, so before any further broadening σ = 1040.2 eV × (1.53/40000) × 662 Å³/(ħc = 1973.3 eV Å) = 1.33 Mb, as 1 Å² is 100 Mb. The table's scale differs from the bands' by a constant, and on theirs that row is at 6.41 eV.

With the PAW file's arbitrary constant, the hole changes the energy by (-448.781) − (-266.058) = -182.724 eV, and the lowest empty level is at 3.244 eV. So on the scale with that constant, which isn't the photon's energy, the transitions begin at -179.480 eV. This site stands for Na1.

A hole in Br1's 1s shell, on a 2×2×2 mesh. The settings with the hole are below, and then the last cycles without it and with it.

```
ENCUT = 450
LREAL = Auto
NBANDS = 60
ISMEAR = 0
SIGMA = 0.03
METAGGA = R2SCAN
ICORELEVEL = 2
CLNT = 2
CLN = 1
CLL = 0
CLZ = 1
NELECT = 104.0

       N       E                     dE             d eps       ncg     rms          rms(c)
DAV:   4    -0.266085478745E+03   -0.15630E-03   -0.27202E-04   636   0.689E-02    0.537E-02
DAV:   5    -0.266085453141E+03    0.25604E-04   -0.65858E-05   400   0.356E-02
   1 F= -.26608545E+03 E0= -.26608545E+03  d E =-.240798E-11
the core state eigenenergies are
  14-  1s -13386.0998  2s  -1751.6157  2p  -1548.6231  3s   -241.7496  3p   -176.3987
       3d    -67.8162

       N       E                     dE             d eps       ncg     rms          rms(c)
DAV:  10     0.269257459877E+02   -0.97534E-04   -0.29262E-04   560   0.621E-02    0.267E-02
DAV:  11     0.269257272428E+02   -0.18745E-04   -0.61718E-05   416   0.290E-02
   1 F= 0.26925727E+02 E0= 0.26925727E+02  d E =-.443230E-18
```

The transitions use 432 bands on a 3×3×3 mesh, and are amplified 7e+06 times. These are VASP's rows round the strongest, with the energy in eV on its own scale and ε₂ along xx, yy and zz, cut of the off-diagonal columns, which aren't used:

```
  13324.274935337373      0.568537137219      0.568537137219      0.568537137219
  13324.299295705436      0.660392020904      0.660392020904      0.660392020904
  13324.323656073497      0.675069416766      0.675069416766      0.675069416766
  13324.348016441560      0.649437890643      0.649437890643      0.649437890643
  13324.372376809622      0.809544778648      0.809544778648      0.809544778648
  13324.396737177683      1.190525574820      1.190525574820      1.190525574820
  13324.421097545746      1.478362903743      1.478362903743      1.478362903743
  13324.445457913807      1.433730792643      1.433730792643      1.433730792643
  13324.469818281870      1.181077356908      1.181077356908      1.181077356908
  13324.494178649931      0.986586238278      0.986586238278      0.986586238278
  13324.518539017994      1.035826690235      1.035826690235      1.035826690235
  13324.542899386057      1.245805631910      1.245805631910      1.245805631910
  13324.567259754118      1.272799567377      1.272799567377      1.272799567377
```

In the strongest row the mean of xx, yy and zz is 1.48, so before any further broadening σ = 13324.4 eV × (1.48/7e+06) × 662 Å³/(ħc = 1973.3 eV Å) = 0.0944 Mb, as 1 Å² is 100 Mb. The table's scale differs from the bands' by a constant, and on theirs that row is at 8.06 eV.

With the PAW file's arbitrary constant, the hole changes the energy by (26.926) − (-266.085) = 293.011 eV, and the lowest empty level is at 4.149 eV. So on the scale with that constant, which isn't the photon's energy, the transitions begin at 297.161 eV. This site stands for Br1.

### GaCu5, a competing phase

Within 0.02 Å its space group is P-62m, and its cell of 6 atoms has these vectors in Å, which fix x, y and z: a₁ = (0.0000, 0.0000, 4.1811); a₂ = (4.4059, 0.0000, 0.0000); a₃ = (-2.2029, 3.8156, 0.0000). Each atom's number in VASP's tables for this cell (a supercell has its own), its site and its fractional coordinates are:

```
  1 Cu1   0.00000 0.66507 0.66507
  2 Cu1   0.00000 0.00000 0.33493
  3 Cu1   0.00000 0.33493 0.00000
  4 Cu2   0.50000 0.33333 0.66667
  5 Cu2   0.50000 0.66667 0.33333
  6 Ga1   0.50000 0.00000 0.00000
```

(This table is printed above, under “Field gradients at the nuclei of Na8Li7Ga7Cu8Br30, polymorph S4”.)

Its holes are made in a supercell of 48 atoms, in which a hole's images lie at least 8.8 Å away. It has no gap, so the electron stays in the cell, at the Fermi level.

A hole in Cu1's 1s shell, on a 5×4×4 mesh. The settings with the hole are below, and then the last cycles without it and with it.

```
ENCUT = 450
LREAL = Auto
NBANDS = 254
ISMEAR = 0
SIGMA = 0.1
METAGGA = R2SCAN
ICORELEVEL = 2
CLNT = 1
CLN = 1
CLL = 0
CLZ = 1
NELECT = 465.0

       N       E                     dE             d eps       ncg     rms          rms(c)
DAV:  11    -0.528596427118E+03   -0.83970E-04   -0.10605E-03 21813   0.211E-01    0.700E-02
DAV:  12    -0.528596468618E+03   -0.41500E-04   -0.14828E-04 12858   0.132E-01
   1 F= -.52859647E+03 E0= -.52856297E+03  d E =-.670062E-01
the core state eigenenergies are
   1-  1s  -8903.1547  2s  -1073.5978  2p   -929.2519  3s   -113.3862  3p    -69.9849

       N       E                     dE             d eps       ncg     rms          rms(c)
DAV:  13    -0.583487293345E+03   -0.10613E-03   -0.13014E-04 14046   0.917E-02    0.540E-02
DAV:  14    -0.583487304133E+03   -0.10788E-04   -0.95025E-05 11202   0.114E-01
   1 F= -.58348730E+03 E0= -.58345320E+03  d E =-.682129E-01
```

The transitions use 600 bands on a 6×5×5 mesh, and are amplified 3e+06 times. These are VASP's rows round the strongest, with the energy in eV on its own scale and ε₂ along xx, yy and zz, cut of the off-diagonal columns, which aren't used:

```
   8873.857303334424      0.508046747646      0.399895908834      0.555132146755
   8873.881164326467      0.476137906750      0.404451324779      0.562139491772
   8873.905025318511      0.450349613285      0.425788382817      0.589940222847
   8873.928886310554      0.474746932327      0.452261614538      0.633785494299
   8873.952747302599      0.545402038537      0.492753530538      0.686583238848
   8873.976608294643      0.606716571432      0.556858006613      0.733421700297
   8874.000469286686      0.606435586515      0.613183052804      0.755180050429
   8874.024330278729      0.554720854071      0.625371072265      0.755034114047
   8874.048191270773      0.499162956892      0.591190583411      0.745100210413
   8874.072052262818      0.468264783374      0.548312177257      0.720343238183
   8874.095913254861      0.465080702958      0.551033723241      0.665438226081
   8874.119774246905      0.478814623524      0.602357542602      0.586124197711
   8874.143635238948      0.493876101288      0.638521863639      0.533988717912
```

In the strongest row the mean of xx, yy and zz is 0.658, so before any further broadening σ = 8874.0 eV × (0.658/3e+06) × 562 Å³/(ħc = 1973.3 eV Å) = 0.0555 Mb, as 1 Å² is 100 Mb. The table's scale differs from the bands' by a constant, and on theirs that row is at 23.56 eV.

With the PAW file's arbitrary constant, the hole changes the energy by (-583.453) − (-528.563) = -54.890 eV, and the lowest empty level is at 7.472 eV, with the Fermi level at 7.469. So on the scale with that constant, which isn't the photon's energy, the transitions begin at -54.887 eV. This site stands for Cu1.

A hole in Cu2's 1s shell, on a 5×4×4 mesh. The settings with the hole are below, and then the last cycles without it and with it.

```
ENCUT = 450
LREAL = Auto
NBANDS = 254
ISMEAR = 0
SIGMA = 0.1
METAGGA = R2SCAN
ICORELEVEL = 2
CLNT = 1
CLN = 1
CLL = 0
CLZ = 1
NELECT = 465.0

       N       E                     dE             d eps       ncg     rms          rms(c)
DAV:  10    -0.528597774476E+03    0.48928E-04   -0.11437E-03 26565   0.236E-01    0.131E-01
DAV:  11    -0.528597796689E+03   -0.22213E-04   -0.35193E-04 19632   0.185E-01
   1 F= -.52859780E+03 E0= -.52856429E+03  d E =-.670234E-01
the core state eigenenergies are
   1-  1s  -8903.3019  2s  -1073.7520  2p   -929.4059  3s   -113.5252  3p    -70.1230

       N       E                     dE             d eps       ncg     rms          rms(c)
DAV:  12    -0.583376005303E+03    0.31001E-03   -0.17506E-04 14025   0.179E-01    0.140E-01
DAV:  13    -0.583376012862E+03   -0.75586E-05   -0.13153E-04 14280   0.875E-02
   1 F= -.58337601E+03 E0= -.58334278E+03  d E =-.664697E-01
```

The transitions use 600 bands on a 6×5×5 mesh, and are amplified 3e+06 times. These are VASP's rows round the strongest, with the energy in eV on its own scale and ε₂ along xx, yy and zz, cut of the off-diagonal columns, which aren't used:

```
   8869.657322111194      0.545794870489      0.521395088375      0.334779140319
   8869.681184350773      0.502015129075      0.504758972279      0.282463905562
   8869.705046590352      0.475121448948      0.482522898441      0.269595831434
   8869.728908829933      0.526925168123      0.510003641866      0.317744544562
   8869.752771069512      0.628709067231      0.597658292561      0.402139908436
   8869.776633309091      0.695625595429      0.678202243352      0.474677441652
   8869.800495548670      0.682275802366      0.682209950847      0.494863847903
   8869.824357788249      0.632697880886      0.617696863351      0.461425386725
   8869.848220027829      0.605849817728      0.549045637797      0.419012803281
   8869.872082267408      0.605105607673      0.526978069022      0.413669237505
   8869.895944506987      0.618797655005      0.554479410722      0.437772689667
   8869.919806746568      0.648345079694      0.592426661008      0.439627591508
   8869.943668986147      0.698518835337      0.603760099009      0.404736278307
```

In the strongest row the mean of xx, yy and zz is 0.62, so before any further broadening σ = 8869.8 eV × (0.62/3e+06) × 562 Å³/(ħc = 1973.3 eV Å) = 0.0522 Mb, as 1 Å² is 100 Mb. The table's scale differs from the bands' by a constant, and on theirs that row is at 19.36 eV.

With the PAW file's arbitrary constant, the hole changes the energy by (-583.343) − (-528.564) = -54.778 eV, and the lowest empty level is at 7.472 eV, with the Fermi level at 7.466. So on the scale with that constant, which isn't the photon's energy, the transitions begin at -54.772 eV. This site stands for Cu2.

A hole in Ga1's 1s shell, on a 5×4×4 mesh. The settings with the hole are below, and then the last cycles without it and with it.

```
ENCUT = 450
LREAL = Auto
NBANDS = 259
ISMEAR = 0
SIGMA = 0.1
NELECT = 475.0
METAGGA = R2SCAN
ICORELEVEL = 2
CLNT = 2
CLN = 1
CLL = 0
CLZ = 1

       N       E                     dE             d eps       ncg     rms          rms(c)
DAV:  10    -0.528535024648E+03    0.86071E-04   -0.39359E-04 21744   0.234E-01    0.364E-02
DAV:  11    -0.528535000141E+03    0.24506E-04   -0.29848E-04 20043   0.131E-01
   1 F= -.52853500E+03 E0= -.52850150E+03  d E =-.670045E-01
the core state eigenenergies are
  41-  1s -10283.7720  2s  -1272.3156  2p  -1110.1125  3s   -145.3704  3p    -95.3112

       N       E                     dE             d eps       ncg     rms          rms(c)
DAV:  12    -0.661015895954E+03   -0.82187E-04   -0.85679E-04 21771   0.307E-01    0.319E-02
DAV:  13    -0.661015892236E+03    0.37173E-05   -0.40296E-04 24246   0.749E-02
   1 F= -.66101589E+03 E0= -.66098187E+03  d E =-.680401E-01
```

The transitions use 600 bands on a 6×5×5 mesh, and are amplified 4e+06 times. These are VASP's rows round the strongest, with the energy in eV on its own scale and ε₂ along xx, yy and zz, cut of the off-diagonal columns, which aren't used:

```
  10248.163098465715      0.683121657323      0.570748721578      0.452559914076
  10248.187573526358      0.612848237280      0.508803369161      0.522320023273
  10248.212048587002      0.534463915468      0.459930637712      0.539196256069
  10248.236523647645      0.542758326909      0.492178322225      0.539186533111
  10248.260998708289      0.701044616855      0.644205266811      0.567803226516
  10248.285473768930      0.921298729310      0.830774802141      0.581594612870
  10248.309948829574      1.021649788727      0.902657190917      0.531895252487
  10248.334423890217      0.923991135264      0.814137466891      0.439435639551
  10248.358898950861      0.722583122023      0.658822742764      0.351736572200
  10248.383374011504      0.565874347030      0.559783096516      0.302084641819
  10248.407849072146      0.523304738701      0.567952941684      0.293846034946
  10248.432324132789      0.559799772608      0.635847313645      0.297315133498
  10248.456799193433      0.587473567122      0.665810792487      0.295340032371
```

In the strongest row the mean of xx, yy and zz is 0.819, so before any further broadening σ = 10248.3 eV × (0.819/4e+06) × 562 Å³/(ħc = 1973.3 eV Å) = 0.0598 Mb, as 1 Å² is 100 Mb. The table's scale differs from the bands' by a constant, and on theirs that row is at 19.49 eV.

With the PAW file's arbitrary constant, the hole changes the energy by (-660.982) − (-528.501) = -132.480 eV, and the lowest empty level is at 7.614 eV, with the Fermi level at 7.608. So on the scale with that constant, which isn't the photon's energy, the transitions begin at -132.474 eV. This site stands for Ga1.

### GaCu3, a competing phase

Within 0.02 Å its space group is Pmmn, and its cell of 8 atoms has these vectors in Å, which fix x, y and z: a₁ = (-4.1714, 0.0000, 0.0000); a₂ = (0.0000, 0.0000, -4.5144); a₃ = (0.0000, -5.0916, 0.0000). Each atom's number in VASP's tables for this cell (a supercell has its own), its site and its fractional coordinates are:

```
  1 Cu1   0.00000 0.33568 0.50000
  2 Cu1   0.50000 0.66432 0.00000
  3 Cu2   0.00000 0.83746 0.25088
  4 Cu2   0.00000 0.83746 0.74912
  5 Cu2   0.50000 0.16254 0.24913
  6 Cu2   0.50000 0.16254 0.75088
  7 Ga1   0.00000 0.33209 0.00000
  8 Ga1   0.50000 0.66791 0.50000
```

(This table is printed above, under “Field gradients at the nuclei of Na8Li7Ga7Cu8Br30, polymorph S4”.)

Its holes are made in a supercell of 64 atoms, in which a hole's images lie at least 9.8 Å away. It has no gap, so the electron stays in the cell, at the Fermi level.

A hole in Cu1's 1s shell, on a 4×4×4 mesh. The settings with the hole are below, and then the last cycles without it and with it.

```
ENCUT = 450
LREAL = Auto
NBANDS = 317
ISMEAR = 0
SIGMA = 0.1
METAGGA = R2SCAN
ICORELEVEL = 2
CLNT = 1
CLN = 1
CLL = 0
CLZ = 1
NELECT = 577.0

       N       E                     dE             d eps       ncg     rms          rms(c)
DAV:  11    -0.710367471780E+03   -0.66524E-04   -0.67038E-04 15093   0.153E-01    0.302E-02
DAV:  12    -0.710367499715E+03   -0.27935E-04   -0.16584E-04  8802   0.111E-01
   1 F= -.71036750E+03 E0= -.71032086E+03  d E =-.932699E-01
the core state eigenenergies are
   1-  1s  -8903.6271  2s  -1074.0742  2p   -929.7278  3s   -113.8686  3p    -70.4673

       N       E                     dE             d eps       ncg     rms          rms(c)
DAV:  10    -0.765111106708E+03   -0.10340E-03   -0.23909E-03 17127   0.321E-01    0.470E-01
DAV:  11    -0.765111053478E+03    0.53230E-04   -0.52859E-04 15435   0.193E-01
   1 F= -.76511105E+03 E0= -.76506240E+03  d E =-.973129E-01
```

The transitions use 720 bands on a 5×5×4 mesh, and are amplified 3e+06 times. These are VASP's rows round the strongest, with the energy in eV on its own scale and ε₂ along xx, yy and zz, cut of the off-diagonal columns, which aren't used:

```
   8874.323758562865      0.466484524578      0.431650690071      0.341330072973
   8874.347500230540      0.510128512120      0.377998243581      0.387585391906
   8874.371241898218      0.544059887932      0.295524445226      0.424597617746
   8874.394983565893      0.590112515209      0.251362480443      0.439646262060
   8874.418725233569      0.649700053288      0.271308029442      0.430815997690
   8874.442466901244      0.700202548954      0.314902583757      0.412102399682
   8874.466208568922      0.738376008400      0.324314331703      0.390079035945
   8874.489950236597      0.765801348558      0.290313801586      0.357289876330
   8874.513691904272      0.757461614692      0.249756202698      0.320554445804
   8874.537433571950      0.692339078629      0.239604941780      0.293514302626
   8874.561175239625      0.600623722068      0.263989239523      0.284655303628
   8874.584916907301      0.545145298088      0.295423153610      0.311983398910
   8874.608658574978      0.537977976992      0.309593944117      0.379814811055
```

In the strongest row the mean of xx, yy and zz is 0.484, so before any further broadening σ = 8874.5 eV × (0.484/3e+06) × 767 Å³/(ħc = 1973.3 eV Å) = 0.0557 Mb, as 1 Å² is 100 Mb. The table's scale differs from the bands' by a constant, and on theirs that row is at 24.02 eV.

With the PAW file's arbitrary constant, the hole changes the energy by (-765.062) − (-710.321) = -54.742 eV, and the lowest empty level is at 7.134 eV, with the Fermi level at 7.133. So on the scale with that constant, which isn't the photon's energy, the transitions begin at -54.740 eV. This site stands for Cu1, Cu2.

A hole in Ga1's 1s shell, on a 4×4×4 mesh. The settings with the hole are below, and then the last cycles without it and with it.

```
ENCUT = 450
LREAL = Auto
NBANDS = 322
ISMEAR = 0
SIGMA = 0.1
NELECT = 587.0
METAGGA = R2SCAN
ICORELEVEL = 2
CLNT = 2
CLN = 1
CLL = 0
CLZ = 1

       N       E                     dE             d eps       ncg     rms          rms(c)
DAV:  10    -0.710307317106E+03    0.23609E-04   -0.90089E-04 15831   0.425E-01    0.183E-02
DAV:  11    -0.710307380429E+03   -0.63323E-04   -0.24817E-04 12861   0.112E-01
   1 F= -.71030738E+03 E0= -.71026074E+03  d E =-.932777E-01
the core state eigenenergies are
  49-  1s -10284.1279  2s  -1272.6664  2p  -1110.4638  3s   -145.7209  3p    -95.6616

       N       E                     dE             d eps       ncg     rms          rms(c)
DAV:  13    -0.842803297113E+03    0.65205E-04   -0.45165E-04 17865   0.219E-01    0.272E-02
DAV:  14    -0.842803283877E+03    0.13236E-04   -0.15442E-04  9405   0.198E-01
   1 F= -.84280328E+03 E0= -.84275506E+03  d E =-.964453E-01
```

The transitions use 780 bands on a 5×5×4 mesh, and are amplified 4e+06 times. These are VASP's rows round the strongest, with the energy in eV on its own scale and ε₂ along xx, yy and zz, cut of the off-diagonal columns, which aren't used:

```
  10241.883569891335      0.423489480280      0.266256032610      0.340955342879
  10241.908017476619      0.449527957746      0.292818958789      0.314968597749
  10241.932465061902      0.436879292603      0.334446094799      0.330736797688
  10241.956912647185      0.404569029413      0.391780685114      0.437831513740
  10241.981360232468      0.398123755786      0.460975456451      0.624751537348
  10242.005807817752      0.418643149140      0.511602796933      0.798791639194
  10242.030255403035      0.426649918801      0.510550856051      0.840111559316
  10242.054702988318      0.418470046738      0.458618968005      0.706567932885
  10242.079150573602      0.423383590952      0.374693405603      0.498049106825
  10242.103598158885      0.444144402301      0.298268068065      0.365140500222
  10242.128045744168      0.446559796746      0.272480212280      0.357730716048
  10242.152493329451      0.410918503974      0.290894235707      0.405112403780
  10242.176940914735      0.361656670588      0.320313976209      0.410982466921
```

In the strongest row the mean of xx, yy and zz is 0.592, so before any further broadening σ = 10242.0 eV × (0.592/4e+06) × 767 Å³/(ħc = 1973.3 eV Å) = 0.059 Mb, as 1 Å² is 100 Mb. The table's scale differs from the bands' by a constant, and on theirs that row is at 13.21 eV.

With the PAW file's arbitrary constant, the hole changes the energy by (-842.755) − (-710.261) = -132.494 eV, and the lowest empty level is at 7.230 eV, with the Fermi level at 7.232. So on the scale with that constant, which isn't the photon's energy, the transitions begin at -132.496 eV. This site stands for Ga1.

### The spectra

Each is the mean over directions and sites, broadened by a Gaussian of 0.7 eV and a Lorentzian of 0.4 eV. Energies are counted from where the reference's curve first reaches half its greatest height. Two crystals' maxima need not be the same features. So the reference's whole curve is moved, in steps of 0.01 eV up to 4 either way, and scaled, until it fits the other best by least squares, leaving out the last 4 eV. The misfit is the root mean square of what is left, as a share of the curve's own, and the shift is given only where that is under 15%. Transitions are kept up to 20 eV above the lowest empty level, or until bands run out, so an edge with weak low states ends soon after its main peak. A charged cell's images would raise a tightly bound final state by their energy and lower a free one by as much, so they aren't corrected for. The error bar is the largest of the difference between two crystals' image energies, the fit's own uncertainty, taken as half the range of shifts whose misfit is within a tenth of the best, and the spectra's step of 0.05 eV. In S4 these sites' edges stand in for their element's other sites: Li1, Li2 and Li6 (of 7 sites); Na1, Na2, Na3, Na4, Na6, Na7 and Na8 (of 8 sites); Cu1, Cu2, Cu3, Cu4, Cu5, Cu6 and Cu8 (of 8 sites); Ga1, Ga2, Ga4, Ga6 and Ga7 (of 7 sites); Br11, Br14, Br20, Br21, Br22, Br25, Br27 and Br28 (of 30 sites).

#### Li

The curves' zero, the half height of LiBr's, lies at 12.96 eV on the scale with the file's constant. The cross-sections are in Mb per atom.

| Energy (eV) | Na8Li7Ga7Cu8Br30 (S4) | LiBr |
| --- | --- | --- |
| -4.80 | 0.102 | 0.0978 |
| -4.55 | 0.12 | 0.109 |
| -4.30 | 0.139 | 0.122 |
| -4.05 | 0.16 | 0.138 |
| -3.80 | 0.184 | 0.157 |
| -3.55 | 0.215 | 0.179 |
| -3.30 | 0.253 | 0.206 |
| -3.05 | 0.302 | 0.239 |
| -2.80 | 0.37 | 0.28 |
| -2.55 | 0.47 | 0.33 |
| -2.30 | 0.638 | 0.395 |
| -2.05 | 0.939 | 0.48 |
| -1.80 | 1.46 | 0.597 |
| -1.55 | 2.28 | 0.767 |
| -1.30 | 3.42 | 1.03 |
| -1.05 | 4.84 | 1.45 |
| -0.80 | 6.6 | 2.2 |
| -0.55 | 8.9 | 3.82 |
| -0.30 | 11.9 | 7.71 |
| -0.05 | 15.7 | 15.8 |
| +0.20 | 19.6 | 27.1 |
| +0.45 | 21.7 | 34.1 |
| +0.70 | 20.7 | 30 |
| +0.95 | 17.2 | 19.3 |
| +1.20 | 13.4 | 10.5 |
| +1.45 | 10.4 | 6.41 |
| +1.70 | 8.27 | 5.25 |
| +1.95 | 6.79 | 5.02 |
| +2.20 | 5.94 | 4.98 |
| +2.45 | 5.52 | 5.02 |
| +2.70 | 5.21 | 5.08 |
| +2.95 | 4.9 | 4.94 |
| +3.20 | 4.57 | 4.43 |
| +3.45 | 4.21 | 3.73 |
| +3.70 | 3.84 | 3.22 |
| +3.95 | 3.51 | 2.97 |
| +4.20 | 3.27 | 2.84 |
| +4.45 | 3.1 | 2.8 |
| +4.70 | 2.97 | 2.88 |
| +4.95 | 2.83 | 2.94 |
| +5.20 | 2.71 | 2.9 |
| +5.45 | 2.63 | 2.83 |
| +5.70 | 2.6 | 2.8 |
| +5.95 | 2.59 | 2.81 |
| +6.20 | 2.58 | 2.86 |
| +6.45 | 2.58 | 2.95 |
| +6.70 | 2.62 | 3.17 |
| +6.95 | 2.7 | 3.62 |
| +7.20 | 2.81 | 4.24 |
| +7.45 | 2.94 | 4.89 |
| +7.70 | 3.08 | 5.23 |
| +7.95 | 3.21 | 4.95 |
| +8.20 | 3.34 | 4.25 |
| +8.45 | 3.46 | 3.59 |
| +8.70 | 3.57 | 3.16 |
| +8.95 | 3.68 | 2.91 |
| +9.20 | 3.77 | 2.84 |
| +9.45 | 3.82 | 2.97 |
| +9.70 | 3.84 | 3.18 |
| +9.95 | 3.82 | 3.26 |
| +10.20 | 3.76 | 3.16 |
| +10.45 | 3.7 | 3.05 |
| +10.70 | 3.66 | 3.03 |
| +10.95 | 3.61 | 3.02 |
| +11.20 | 3.58 | 2.94 |
| +11.45 | 3.54 | 2.83 |
| +11.70 | 3.47 | 2.79 |
| +11.95 | 3.38 | 2.79 |
| +12.20 | 3.28 | 2.75 |
| +12.45 | 3.18 | 2.67 |
| +12.70 | 3.13 | 2.55 |
| +12.95 | 3.14 | 2.4 |
| +13.20 | 3.17 | 2.28 |
| +13.45 | 3.18 | 2.29 |
| +13.70 | 3.16 | 2.44 |
| +13.95 | 3.12 | 2.69 |
| +14.20 | 3.1 | 2.92 |
| +14.45 | 3.08 | 3.08 |
| +14.70 | 3.07 | 3.18 |
| +14.95 | 3.06 | 3.27 |
| +15.20 | 3.06 | 3.4 |
| +15.45 | 3.1 | 3.59 |
| +15.70 | 3.16 | 3.79 |
| +15.95 | 3.21 | 3.89 |
| +16.20 | 3.26 | 3.86 |
| +16.45 | 3.3 | 3.75 |
| +16.70 | 3.33 | 3.64 |
| +16.95 | 3.35 | 3.6 |
| +17.20 |  | 3.65 |
| +17.45 |  | 3.76 |
| +17.70 |  | 3.83 |

#### Na

The curves' zero, the half height of NaGaBr4's, lies at -176.99 eV on the scale with the file's constant. The cross-sections are in Mb per atom.

| Energy (eV) | Na8Li7Ga7Cu8Br30 (S4) | NaGaBr4 | NaBr |
| --- | --- | --- | --- |
| -5.65 | 0.000454 | 0 | 0 |
| -5.40 | 0.000668 | 0.000589 | 0.000578 |
| -5.15 | 0.000928 | 0.000863 | 0.000959 |
| -4.90 | 0.00124 | 0.00112 | 0.00121 |
| -4.65 | 0.00157 | 0.0014 | 0.00148 |
| -4.40 | 0.00195 | 0.00172 | 0.00174 |
| -4.15 | 0.00239 | 0.00213 | 0.002 |
| -3.90 | 0.0029 | 0.00267 | 0.00231 |
| -3.65 | 0.00352 | 0.00333 | 0.00276 |
| -3.40 | 0.00434 | 0.00395 | 0.00331 |
| -3.15 | 0.0056 | 0.00471 | 0.00395 |
| -2.90 | 0.00761 | 0.0058 | 0.00478 |
| -2.65 | 0.0104 | 0.00745 | 0.00576 |
| -2.40 | 0.0136 | 0.00977 | 0.00691 |
| -2.15 | 0.0174 | 0.0129 | 0.00829 |
| -1.90 | 0.0227 | 0.0172 | 0.01 |
| -1.65 | 0.0305 | 0.0225 | 0.0123 |
| -1.40 | 0.041 | 0.027 | 0.0159 |
| -1.15 | 0.0544 | 0.0298 | 0.0219 |
| -0.90 | 0.0708 | 0.0338 | 0.0333 |
| -0.65 | 0.0919 | 0.0463 | 0.057 |
| -0.40 | 0.122 | 0.0803 | 0.105 |
| -0.15 | 0.166 | 0.154 | 0.19 |
| +0.10 | 0.222 | 0.263 | 0.299 |
| +0.35 | 0.28 | 0.355 | 0.388 |
| +0.60 | 0.324 | 0.382 | 0.41 |
| +0.85 | 0.349 | 0.365 | 0.366 |
| +1.10 | 0.355 | 0.351 | 0.302 |
| +1.35 | 0.35 | 0.363 | 0.252 |
| +1.60 | 0.34 | 0.398 | 0.226 |
| +1.85 | 0.326 | 0.428 | 0.233 |
| +2.10 | 0.306 | 0.415 | 0.272 |
| +2.35 | 0.285 | 0.347 | 0.317 |
| +2.60 | 0.267 | 0.263 | 0.343 |
| +2.85 | 0.252 | 0.205 | 0.342 |
| +3.10 | 0.237 | 0.176 | 0.314 |
| +3.35 | 0.219 | 0.161 | 0.267 |
| +3.60 | 0.201 | 0.152 | 0.221 |
| +3.85 | 0.183 | 0.147 | 0.186 |
| +4.10 | 0.166 | 0.142 | 0.165 |
| +4.35 | 0.153 | 0.136 | 0.154 |
| +4.60 | 0.143 | 0.129 | 0.145 |
| +4.85 | 0.137 | 0.123 | 0.136 |
| +5.10 | 0.133 | 0.117 | 0.122 |
| +5.35 | 0.131 | 0.11 | 0.106 |
| +5.60 | 0.131 | 0.106 | 0.0909 |
| +5.85 | 0.131 | 0.104 | 0.0821 |
| +6.10 | 0.131 | 0.107 | 0.0863 |
| +6.35 | 0.13 | 0.115 | 0.102 |
| +6.60 | 0.128 | 0.126 | 0.121 |
| +6.85 | 0.128 | 0.138 | 0.139 |
| +7.10 | 0.128 | 0.147 | 0.149 |
| +7.35 | 0.129 | 0.153 | 0.145 |
| +7.60 | 0.13 | 0.156 | 0.129 |
| +7.85 | 0.13 | 0.155 | 0.115 |
| +8.10 | 0.129 | 0.148 | 0.116 |
| +8.35 | 0.128 | 0.139 | 0.131 |
| +8.60 | 0.127 | 0.13 | 0.149 |
| +8.85 | 0.127 | 0.122 | 0.162 |
| +9.10 | 0.128 | 0.114 | 0.167 |
| +9.35 | 0.129 | 0.108 | 0.166 |
| +9.60 | 0.129 | 0.105 | 0.164 |
| +9.85 | 0.13 | 0.105 | 0.167 |
| +10.10 | 0.131 | 0.107 | 0.17 |
| +10.35 | 0.132 | 0.11 | 0.169 |
| +10.60 | 0.132 | 0.113 | 0.164 |
| +10.85 | 0.132 | 0.116 | 0.155 |
| +11.10 | 0.131 | 0.121 | 0.143 |
| +11.35 | 0.129 | 0.125 | 0.129 |
| +11.60 | 0.128 | 0.128 | 0.115 |
| +11.85 | 0.126 | 0.13 | 0.104 |
| +12.10 | 0.124 | 0.131 | 0.0967 |
| +12.35 | 0.123 | 0.132 | 0.0959 |
| +12.60 | 0.122 | 0.131 | 0.101 |
| +12.85 | 0.122 | 0.13 | 0.108 |
| +13.10 | 0.121 | 0.131 | 0.115 |
| +13.35 | 0.121 | 0.134 | 0.117 |
| +13.60 | 0.12 | 0.138 | 0.115 |
| +13.85 | 0.12 | 0.142 | 0.106 |
| +14.10 | 0.12 | 0.145 | 0.0984 |
| +14.35 | 0.121 | 0.148 | 0.0931 |
| +14.60 | 0.122 | 0.149 | 0.0879 |
| +14.85 | 0.125 | 0.15 | 0.0826 |
| +15.10 | 0.129 | 0.15 | 0.0813 |
| +15.35 | 0.133 | 0.149 | 0.0866 |
| +15.60 | 0.137 | 0.148 | 0.0952 |
| +15.85 | 0.141 | 0.146 | 0.0991 |
| +16.10 | 0.143 | 0.143 | 0.0939 |
| +16.35 |  | 0.139 | 0.0851 |

#### Cu

The curves' zero, the half height of GaCu5's, lies at -50.08 eV on the scale with the file's constant. The cross-sections are in Mb per atom.

| Energy (eV) | Na8Li7Ga7Cu8Br30 (S4) | GaCu5 | GaCu3 |
| --- | --- | --- | --- |
| -7.80 | 0.000147 | 0.000182 | 0.000137 |
| -7.55 | 0.000188 | 0.000214 | 0.000163 |
| -7.30 | 0.00023 | 0.000254 | 0.000199 |
| -7.05 | 0.000276 | 0.000304 | 0.000243 |
| -6.80 | 0.000331 | 0.00037 | 0.000297 |
| -6.55 | 0.000399 | 0.00046 | 0.000366 |
| -6.30 | 0.000483 | 0.000588 | 0.00046 |
| -6.05 | 0.000586 | 0.000783 | 0.000599 |
| -5.80 | 0.000719 | 0.00112 | 0.000818 |
| -5.55 | 0.000899 | 0.00182 | 0.00123 |
| -5.30 | 0.00117 | 0.00332 | 0.00211 |
| -5.05 | 0.00163 | 0.00607 | 0.00392 |
| -4.80 | 0.00253 | 0.00969 | 0.00682 |
| -4.55 | 0.00413 | 0.0129 | 0.01 |
| -4.30 | 0.00638 | 0.0148 | 0.0122 |
| -4.05 | 0.00889 | 0.0157 | 0.0128 |
| -3.80 | 0.0114 | 0.0158 | 0.0127 |
| -3.55 | 0.0144 | 0.0153 | 0.0124 |
| -3.30 | 0.0185 | 0.0145 | 0.0121 |
| -3.05 | 0.0229 | 0.0139 | 0.0115 |
| -2.80 | 0.0262 | 0.0134 | 0.0108 |
| -2.55 | 0.0286 | 0.0129 | 0.0105 |
| -2.30 | 0.0322 | 0.0126 | 0.0111 |
| -2.05 | 0.0374 | 0.0125 | 0.0125 |
| -1.80 | 0.0409 | 0.0124 | 0.0147 |
| -1.55 | 0.0407 | 0.0126 | 0.0172 |
| -1.30 | 0.0392 | 0.0134 | 0.0191 |
| -1.05 | 0.0393 | 0.0149 | 0.0198 |
| -0.80 | 0.0412 | 0.0168 | 0.02 |
| -0.55 | 0.0435 | 0.0185 | 0.0205 |
| -0.30 | 0.0451 | 0.0199 | 0.0213 |
| -0.05 | 0.0459 | 0.0208 | 0.0217 |
| +0.20 | 0.0462 | 0.0216 | 0.0218 |
| +0.45 | 0.0461 | 0.0223 | 0.0221 |
| +0.70 | 0.0456 | 0.0231 | 0.023 |
| +0.95 | 0.0446 | 0.0239 | 0.024 |
| +1.20 | 0.0428 | 0.0248 | 0.0252 |
| +1.45 | 0.0405 | 0.0255 | 0.0265 |
| +1.70 | 0.0384 | 0.0263 | 0.0276 |
| +1.95 | 0.037 | 0.0271 | 0.0281 |
| +2.20 | 0.0363 | 0.0277 | 0.0277 |
| +2.45 | 0.0362 | 0.0283 | 0.0269 |
| +2.70 | 0.0362 | 0.0289 | 0.0262 |
| +2.95 | 0.0364 | 0.0294 | 0.026 |
| +3.20 | 0.0369 | 0.0293 | 0.0261 |
| +3.45 | 0.0376 | 0.029 | 0.0263 |
| +3.70 | 0.0382 | 0.0284 | 0.0266 |
| +3.95 | 0.0383 | 0.0275 | 0.0268 |
| +4.20 | 0.0382 | 0.0266 | 0.0272 |
| +4.45 | 0.038 | 0.0263 | 0.0281 |
| +4.70 | 0.0381 | 0.0268 | 0.0298 |
| +4.95 | 0.0382 | 0.0281 | 0.032 |
| +5.20 | 0.0383 | 0.0295 | 0.0338 |
| +5.45 | 0.0379 | 0.0305 | 0.0348 |
| +5.70 | 0.0373 | 0.0315 | 0.035 |
| +5.95 | 0.0368 | 0.0325 | 0.0351 |
| +6.20 | 0.0366 | 0.0335 | 0.0349 |
| +6.45 | 0.0367 | 0.0346 | 0.0348 |
| +6.70 | 0.0367 | 0.0358 | 0.0355 |
| +6.95 | 0.0364 | 0.0368 | 0.0371 |
| +7.20 | 0.0361 | 0.0377 | 0.0387 |
| +7.45 | 0.0358 | 0.0385 | 0.0397 |
| +7.70 | 0.0355 | 0.0391 | 0.0401 |
| +7.95 | 0.0352 | 0.0391 | 0.0404 |
| +8.20 | 0.0353 | 0.0387 | 0.0406 |
| +8.45 | 0.0358 | 0.0384 | 0.0405 |
| +8.70 | 0.0362 | 0.0386 | 0.0401 |
| +8.95 | 0.0363 | 0.039 | 0.0397 |
| +9.20 | 0.036 | 0.0398 | 0.0394 |
| +9.45 | 0.0357 | 0.0408 | 0.0394 |
| +9.70 | 0.0354 | 0.0414 | 0.0398 |
| +9.95 | 0.035 | 0.0411 | 0.0402 |
| +10.20 | 0.0345 | 0.0406 | 0.0405 |
| +10.45 | 0.034 | 0.0401 | 0.0407 |
| +10.70 | 0.0336 | 0.04 | 0.0407 |
| +10.95 | 0.0333 | 0.0404 | 0.0404 |
| +11.20 | 0.0333 | 0.041 | 0.0403 |
| +11.45 | 0.0333 | 0.0412 | 0.0406 |
| +11.70 | 0.0332 | 0.0409 | 0.0415 |
| +11.95 | 0.0329 | 0.0411 | 0.0424 |
| +12.20 | 0.0325 | 0.0417 | 0.0425 |
| +12.45 | 0.0321 | 0.042 | 0.0414 |
| +12.70 | 0.0318 | 0.0415 | 0.0397 |
| +12.95 | 0.0316 | 0.0403 | 0.0382 |
| +13.20 | 0.0316 | 0.0386 | 0.037 |
| +13.45 | 0.0316 | 0.0368 | 0.0359 |
| +13.70 | 0.0316 | 0.0352 | 0.0352 |
| +13.95 | 0.0316 | 0.0338 | 0.0345 |
| +14.20 | 0.0315 |  | 0.0334 |
| +14.45 | 0.0312 |  |  |

#### Ga

The curves' zero, the half height of NaGaBr4's, lies at -128.45 eV on the scale with the file's constant. The cross-sections are in Mb per atom.

| Energy (eV) | Na8Li7Ga7Cu8Br30 (S4) | NaGaBr4 | GaCu5 | GaCu3 |
| --- | --- | --- | --- | --- |
| -7.05 | 0.000805 | 0 | 0.000265 | 0.000263 |
| -6.80 | 0.000923 | 0 | 0.000314 | 0.000315 |
| -6.55 | 0.00105 | 0 | 0.000373 | 0.00038 |
| -6.30 | 0.00119 | 0 | 0.000448 | 0.000461 |
| -6.05 | 0.00135 | 0 | 0.000546 | 0.000563 |
| -5.80 | 0.00155 | 0 | 0.000678 | 0.0007 |
| -5.55 | 0.00179 | 0 | 0.000866 | 0.000892 |
| -5.30 | 0.00209 | 0.000441 | 0.00115 | 0.00118 |
| -5.05 | 0.00246 | 0.000694 | 0.00164 | 0.00168 |
| -4.80 | 0.00295 | 0.000812 | 0.00263 | 0.0027 |
| -4.55 | 0.0036 | 0.000908 | 0.00476 | 0.00487 |
| -4.30 | 0.0045 | 0.00101 | 0.00866 | 0.00888 |
| -4.05 | 0.00582 | 0.00113 | 0.0139 | 0.0143 |
| -3.80 | 0.00791 | 0.00127 | 0.0186 | 0.0192 |
| -3.55 | 0.0116 | 0.00144 | 0.0217 | 0.0219 |
| -3.30 | 0.019 | 0.00166 | 0.0231 | 0.0226 |
| -3.05 | 0.0357 | 0.00195 | 0.0234 | 0.0224 |
| -2.80 | 0.0688 | 0.00234 | 0.0228 | 0.022 |
| -2.55 | 0.118 | 0.00284 | 0.0218 | 0.0213 |
| -2.30 | 0.168 | 0.00338 | 0.021 | 0.0202 |
| -2.05 | 0.202 | 0.00398 | 0.0203 | 0.0193 |
| -1.80 | 0.205 | 0.00481 | 0.0196 | 0.0192 |
| -1.55 | 0.17 | 0.00608 | 0.0192 | 0.02 |
| -1.30 | 0.119 | 0.00809 | 0.0193 | 0.022 |
| -1.05 | 0.079 | 0.0115 | 0.0198 | 0.0248 |
| -0.80 | 0.0558 | 0.0179 | 0.0209 | 0.0275 |
| -0.55 | 0.0415 | 0.0325 | 0.0227 | 0.0293 |
| -0.30 | 0.0322 | 0.0665 | 0.0253 | 0.0305 |
| -0.05 | 0.0277 | 0.132 | 0.0286 | 0.0318 |
| +0.20 | 0.0261 | 0.214 | 0.0321 | 0.0333 |
| +0.45 | 0.0253 | 0.265 | 0.035 | 0.0347 |
| +0.70 | 0.0245 | 0.243 | 0.0369 | 0.0358 |
| +0.95 | 0.0236 | 0.167 | 0.0383 | 0.037 |
| +1.20 | 0.0227 | 0.0912 | 0.0397 | 0.0378 |
| +1.45 | 0.0221 | 0.0451 | 0.0411 | 0.038 |
| +1.70 | 0.022 | 0.0251 | 0.0419 | 0.0379 |
| +1.95 | 0.0222 | 0.0182 | 0.042 | 0.0379 |
| +2.20 | 0.0222 | 0.0173 | 0.0417 | 0.0379 |
| +2.45 | 0.0219 | 0.0189 | 0.0412 | 0.0375 |
| +2.70 | 0.0217 | 0.0204 | 0.0405 | 0.037 |
| +2.95 | 0.0219 | 0.0205 | 0.0396 | 0.0367 |
| +3.20 | 0.0224 | 0.0197 | 0.039 | 0.0361 |
| +3.45 | 0.0228 | 0.0191 | 0.0387 | 0.0352 |
| +3.70 | 0.0228 | 0.0201 | 0.0381 | 0.0344 |
| +3.95 | 0.0224 | 0.0236 | 0.0371 | 0.0339 |
| +4.20 | 0.022 | 0.03 | 0.0359 | 0.0339 |
| +4.45 | 0.0217 | 0.038 | 0.0349 | 0.0345 |
| +4.70 | 0.0218 | 0.0439 | 0.0342 | 0.0352 |
| +4.95 | 0.0222 | 0.0445 | 0.0341 | 0.036 |
| +5.20 | 0.0227 | 0.0404 | 0.0345 | 0.0372 |
| +5.45 | 0.0234 | 0.0349 | 0.0352 | 0.0384 |
| +5.70 | 0.0241 | 0.0301 | 0.0357 | 0.0395 |
| +5.95 | 0.0249 | 0.0268 | 0.0358 | 0.0403 |
| +6.20 | 0.0256 | 0.0248 | 0.0353 | 0.0413 |
| +6.45 | 0.0259 | 0.0235 | 0.0346 | 0.0418 |
| +6.70 | 0.026 | 0.0228 | 0.0347 | 0.0409 |
| +6.95 | 0.026 | 0.0226 | 0.0358 | 0.0392 |
| +7.20 | 0.0259 | 0.023 | 0.0373 | 0.0382 |
| +7.45 | 0.0258 | 0.0237 | 0.0385 | 0.0386 |
| +7.70 | 0.0257 | 0.0241 | 0.0389 | 0.0396 |
| +7.95 | 0.0256 | 0.0244 | 0.0388 | 0.0399 |
| +8.20 | 0.0256 | 0.0247 | 0.0387 | 0.0395 |
| +8.45 | 0.0257 | 0.0251 | 0.0386 | 0.0387 |
| +8.70 | 0.026 | 0.0257 | 0.0385 | 0.038 |
| +8.95 | 0.0262 | 0.026 | 0.0383 | 0.0372 |
| +9.20 | 0.0265 | 0.026 | 0.0386 | 0.0366 |
| +9.45 | 0.0268 | 0.026 | 0.0388 | 0.0363 |
| +9.70 | 0.0271 | 0.0261 | 0.0381 | 0.0361 |
| +9.95 | 0.027 | 0.0264 | 0.0373 | 0.0357 |
| +10.20 | 0.0268 | 0.0266 | 0.0368 | 0.035 |
| +10.45 | 0.0266 | 0.0264 | 0.0359 | 0.0343 |
| +10.70 | 0.0268 | 0.0264 | 0.0346 | 0.0337 |
| +10.95 | 0.0271 | 0.0267 | 0.0333 | 0.0332 |
| +11.20 | 0.0274 | 0.0269 | 0.0322 | 0.0329 |
| +11.45 | 0.0274 | 0.0267 | 0.0316 | 0.0325 |
| +11.70 | 0.0274 | 0.0266 | 0.0312 | 0.0324 |
| +11.95 | 0.0273 | 0.0271 | 0.0307 | 0.0325 |
| +12.20 | 0.027 | 0.0279 | 0.0302 | 0.0325 |
| +12.45 | 0.0267 | 0.0284 | 0.0301 | 0.0322 |
| +12.70 | 0.0266 | 0.0281 | 0.0305 | 0.0314 |
| +12.95 | 0.0268 | 0.0272 | 0.0309 | 0.0305 |
| +13.20 | 0.0271 | 0.0264 | 0.0308 | 0.0299 |
| +13.45 | 0.0275 | 0.026 | 0.0301 | 0.0296 |
| +13.70 | 0.0278 | 0.0259 | 0.0291 | 0.029 |
| +13.95 | 0.028 | 0.0257 | 0.0281 | 0.0282 |
| +14.20 | 0.0281 | 0.0251 | 0.0272 | 0.0275 |
| +14.45 | 0.0281 | 0.0245 | 0.0264 | 0.027 |
| +14.70 | 0.0281 | 0.0243 | 0.026 | 0.0265 |
| +14.95 | 0.028 | 0.0244 |  |  |
| +15.20 | 0.028 | 0.0244 |  |  |
| +15.45 | 0.0283 | 0.0241 |  |  |
| +15.70 | 0.0286 | 0.024 |  |  |
| +15.95 | 0.0287 | 0.0239 |  |  |
| +16.20 | 0.0286 | 0.024 |  |  |
| +16.45 |  | 0.0243 |  |  |

#### Br

The curves' zero, the half height of NaGaBr4's, lies at 295.33 eV on the scale with the file's constant. The cross-sections are in Mb per atom.

| Energy (eV) | Na8Li7Ga7Cu8Br30 (S4) | NaGaBr4 | LiBr | NaBr |
| --- | --- | --- | --- | --- |
| -2.70 | 0.0000943 | 0.000246 | 0 | 0 |
| -2.45 | 0.000113 | 0.000303 | 0 | 0 |
| -2.20 | 0.000136 | 0.000375 | 0 | 0 |
| -1.95 | 0.000164 | 0.000467 | 0 | 0 |
| -1.70 | 0.000201 | 0.000588 | 0 | 0 |
| -1.45 | 0.000248 | 0.000764 | 0 | 0.0000672 |
| -1.20 | 0.000308 | 0.00104 | 0 | 0.000101 |
| -0.95 | 0.000388 | 0.0015 | 0.0000589 | 0.000123 |
| -0.70 | 0.000506 | 0.00244 | 0.0000863 | 0.000151 |
| -0.45 | 0.000702 | 0.00464 | 0.00011 | 0.000185 |
| -0.20 | 0.00109 | 0.00967 | 0.000137 | 0.00023 |
| +0.05 | 0.00192 | 0.0181 | 0.000183 | 0.000283 |
| +0.30 | 0.00334 | 0.0261 | 0.000236 | 0.000342 |
| +0.55 | 0.0048 | 0.0272 | 0.000288 | 0.000403 |
| +0.80 | 0.00543 | 0.0204 | 0.000346 | 0.000475 |
| +1.05 | 0.00553 | 0.0118 | 0.000413 | 0.000563 |
| +1.30 | 0.00624 | 0.00628 | 0.000488 | 0.000677 |
| +1.55 | 0.00793 | 0.00405 | 0.00058 | 0.000831 |
| +1.80 | 0.0102 | 0.00363 | 0.00069 | 0.00106 |
| +2.05 | 0.0125 | 0.0039 | 0.000824 | 0.00143 |
| +2.30 | 0.0144 | 0.00438 | 0.001 | 0.00192 |
| +2.55 | 0.0157 | 0.0054 | 0.00125 | 0.00253 |
| +2.80 | 0.0161 | 0.00793 | 0.00162 | 0.00349 |
| +3.05 | 0.0159 | 0.0123 | 0.00219 | 0.0056 |
| +3.30 | 0.0159 | 0.0168 | 0.00313 | 0.00972 |
| +3.55 | 0.0168 | 0.0193 | 0.00489 | 0.0154 |
| +3.80 | 0.0188 | 0.0194 | 0.00815 | 0.0214 |
| +4.05 | 0.0215 | 0.0185 | 0.0134 | 0.0278 |
| +4.30 | 0.024 | 0.0184 | 0.0202 | 0.0341 |
| +4.55 | 0.0258 | 0.019 | 0.0274 | 0.0369 |
| +4.80 | 0.0273 | 0.0192 | 0.0332 | 0.0354 |
| +5.05 | 0.0286 | 0.0185 | 0.0364 | 0.034 |
| +5.30 | 0.0296 | 0.0173 | 0.038 | 0.0357 |
| +5.55 | 0.0298 | 0.0169 | 0.0411 | 0.0392 |
| +5.80 | 0.0293 | 0.0181 | 0.0466 | 0.0408 |
| +6.05 | 0.0283 | 0.0209 | 0.0505 | 0.0386 |
| +6.30 | 0.027 | 0.0246 | 0.0499 | 0.034 |
| +6.55 | 0.0255 | 0.0276 | 0.0467 | 0.0298 |
| +6.80 | 0.0237 | 0.0291 | 0.0437 | 0.0268 |
| +7.05 | 0.0218 | 0.029 | 0.0413 | 0.0241 |
| +7.30 | 0.0199 | 0.0277 | 0.039 | 0.0211 |
| +7.55 | 0.018 | 0.0259 | 0.0363 | 0.018 |
| +7.80 | 0.0163 | 0.0238 | 0.0332 | 0.0154 |
| +8.05 | 0.0149 | 0.0212 | 0.0299 | 0.0136 |
| +8.30 | 0.0138 | 0.0188 | 0.0268 | 0.0123 |
| +8.55 | 0.0131 | 0.0168 | 0.0236 | 0.0112 |
| +8.80 | 0.0127 | 0.0152 | 0.0205 | 0.0103 |
| +9.05 | 0.0125 | 0.0139 | 0.0178 | 0.00973 |
| +9.30 | 0.0125 | 0.0126 | 0.016 | 0.00972 |
| +9.55 | 0.0126 | 0.0114 | 0.015 | 0.0105 |
| +9.80 | 0.0127 | 0.0104 | 0.0143 | 0.0122 |
| +10.05 | 0.0129 | 0.00999 | 0.0137 | 0.0142 |
| +10.30 | 0.0131 | 0.0101 | 0.0137 | 0.0164 |
| +10.55 | 0.0133 | 0.0105 | 0.0144 | 0.0183 |
| +10.80 | 0.0135 | 0.0111 | 0.0148 | 0.0186 |
| +11.05 | 0.0138 | 0.0118 | 0.0137 | 0.0168 |
| +11.30 | 0.0141 | 0.0125 | 0.0115 | 0.0144 |
| +11.55 | 0.0144 | 0.0132 | 0.00916 | 0.0132 |
| +11.80 | 0.0146 | 0.0138 | 0.00737 | 0.0138 |
| +12.05 | 0.015 | 0.0145 | 0.00644 | 0.0154 |
| +12.30 | 0.0155 | 0.0151 | 0.00622 | 0.0165 |
| +12.55 | 0.0161 | 0.0156 | 0.00618 | 0.0163 |
| +12.80 | 0.0167 | 0.0158 | 0.00595 | 0.0155 |
| +13.05 | 0.0172 | 0.0161 | 0.00573 | 0.0153 |
| +13.30 | 0.0177 | 0.0166 | 0.00584 | 0.0164 |
| +13.55 | 0.0184 | 0.0172 | 0.00621 | 0.0185 |
| +13.80 | 0.0191 | 0.0181 | 0.00662 | 0.0213 |
| +14.05 | 0.02 | 0.0191 | 0.00709 | 0.0239 |
| +14.30 | 0.0206 | 0.0201 | 0.00777 | 0.0259 |
| +14.55 | 0.021 | 0.0209 | 0.00876 | 0.0273 |
| +14.80 | 0.0212 | 0.0216 | 0.0101 | 0.0281 |
| +15.05 | 0.0214 | 0.0223 | 0.012 | 0.0277 |
| +15.30 | 0.0215 | 0.0229 | 0.014 | 0.0265 |
| +15.55 | 0.0215 | 0.023 | 0.0159 | 0.0264 |
| +15.80 | 0.0215 | 0.0228 | 0.0175 | 0.0275 |
| +16.05 | 0.0215 | 0.0224 | 0.0189 | 0.0287 |
| +16.30 | 0.0214 | 0.0221 | 0.0202 | 0.029 |
| +16.55 | 0.0211 | 0.0219 | 0.021 | 0.0275 |
| +16.80 | 0.0208 | 0.0218 | 0.0211 | 0.0247 |
| +17.05 | 0.0206 | 0.0217 | 0.021 | 0.0218 |
| +17.30 | 0.0205 | 0.0215 | 0.0209 | 0.0201 |
| +17.55 | 0.0204 | 0.0212 | 0.0208 | 0.0191 |
| +17.80 | 0.0202 | 0.0209 | 0.0205 | 0.0179 |
| +18.05 | 0.02 | 0.0206 | 0.0201 | 0.0165 |
| +18.30 | 0.0197 | 0.0203 | 0.0205 | 0.015 |
| +18.55 | 0.0194 | 0.0202 | 0.0221 | 0.0138 |
| +18.80 | 0.0189 | 0.02 | 0.024 | 0.0133 |
| +19.05 | 0.0186 | 0.0199 | 0.0249 | 0.0138 |
| +19.30 | 0.0183 |  | 0.0245 | 0.0148 |
| +19.55 |  |  | 0.0238 | 0.0152 |
| +19.80 |  |  | 0.0235 | 0.0148 |
| +20.05 |  |  | 0.0236 | 0.0142 |
| +20.30 |  |  | 0.0234 | 0.0139 |
| +20.55 |  |  | 0.0219 | 0.0141 |
| +20.80 |  |  | 0.019 |  |
| +21.05 |  |  | 0.0156 |  |
| +21.30 |  |  | 0.013 |  |
| +21.55 |  |  | 0.0116 |  |

| Element | Phase | Fitted shift (eV) | The fit's uncertainty (eV) | Difference of image energies (eV) |
| --- | --- | --- | --- | --- |
| Cu | GaCu3 | -0.14 | 0.33 | none |

| Element | Phase | Reference | Up to five most prominent maxima, in eV (height in Mb) | Misfit to the reference (%) | Shift that aligns them (eV) |
| --- | --- | --- | --- | --- | --- |
| Li | Na8Li7Ga7Cu8Br30 (S4) | LiBr | +0.5 (21.8), +9.6 (3.84) | 31.0 | shapes differ |
| Li | LiBr | LiBr | +0.5 (34.2), +7.7 (5.23) | the reference |  |
| Na | Na8Li7Ga7Cu8Br30 (S4) | NaGaBr4 | +1.1 (0.355) | 17.8 | shapes differ |
| Na | NaGaBr4 | NaGaBr4 | +0.6 (0.382), +1.9 (0.43), +7.6 (0.157), +14.9 (0.151) | the reference |  |
| Na | NaBr | NaGaBr4 | +0.6 (0.412), +2.7 (0.346), +7.1 (0.15), +10.1 (0.17), +13.3 (0.117) | 30.4 | shapes differ |
| Cu | Na8Li7Ga7Cu8Br30 (S4) | GaCu5 | -1.7 (0.0412), +0.2 (0.0462), +5.1 (0.0383) | 29.3 | shapes differ |
| Cu | GaCu5 | GaCu5 | -3.9 (0.0158), +3.0 (0.0294), +9.7 (0.0414), +12.4 (0.042) | the reference |  |
| Cu | GaCu3 | GaCu5 | -4.0 (0.0128), +1.9 (0.0281), +12.1 (0.0426) | 8.1 | -0.14 ± 0.33 |
| Ga | Na8Li7Ga7Cu8Br30 (S4) | NaGaBr4 | -1.9 (0.208) | 17.8 | shapes differ |
| Ga | NaGaBr4 | NaGaBr4 | +0.5 (0.266), +4.8 (0.0449) | the reference |  |
| Ga | GaCu5 | NaGaBr4 | -3.1 (0.0235), +1.9 (0.042), +5.9 (0.0358), +7.7 (0.0389) | 77.1 | shapes differ |
| Ga | GaCu3 | NaGaBr4 | -3.3 (0.0226), +1.3 (0.038), +6.4 (0.0418), +7.9 (0.0399) | 78.7 | shapes differ |
| Br | Na8Li7Ga7Cu8Br30 (S4) | NaGaBr4 | +5.5 (0.0298), +15.4 (0.0216) | 35.5 | shapes differ |
| Br | NaGaBr4 | NaGaBr4 | +0.4 (0.0278), +3.6 (0.0196), +4.8 (0.0192), +6.9 (0.0292), +15.5 (0.023) | the reference |  |
| Br | LiBr | NaGaBr4 | +6.1 (0.0508), +19.0 (0.0249) | 57.3 | shapes differ |
| Br | NaBr | NaGaBr4 | +4.6 (0.0369), +5.8 (0.0408), +10.7 (0.0187), +14.8 (0.0281), +16.2 (0.0291) | 46.6 | shapes differ |

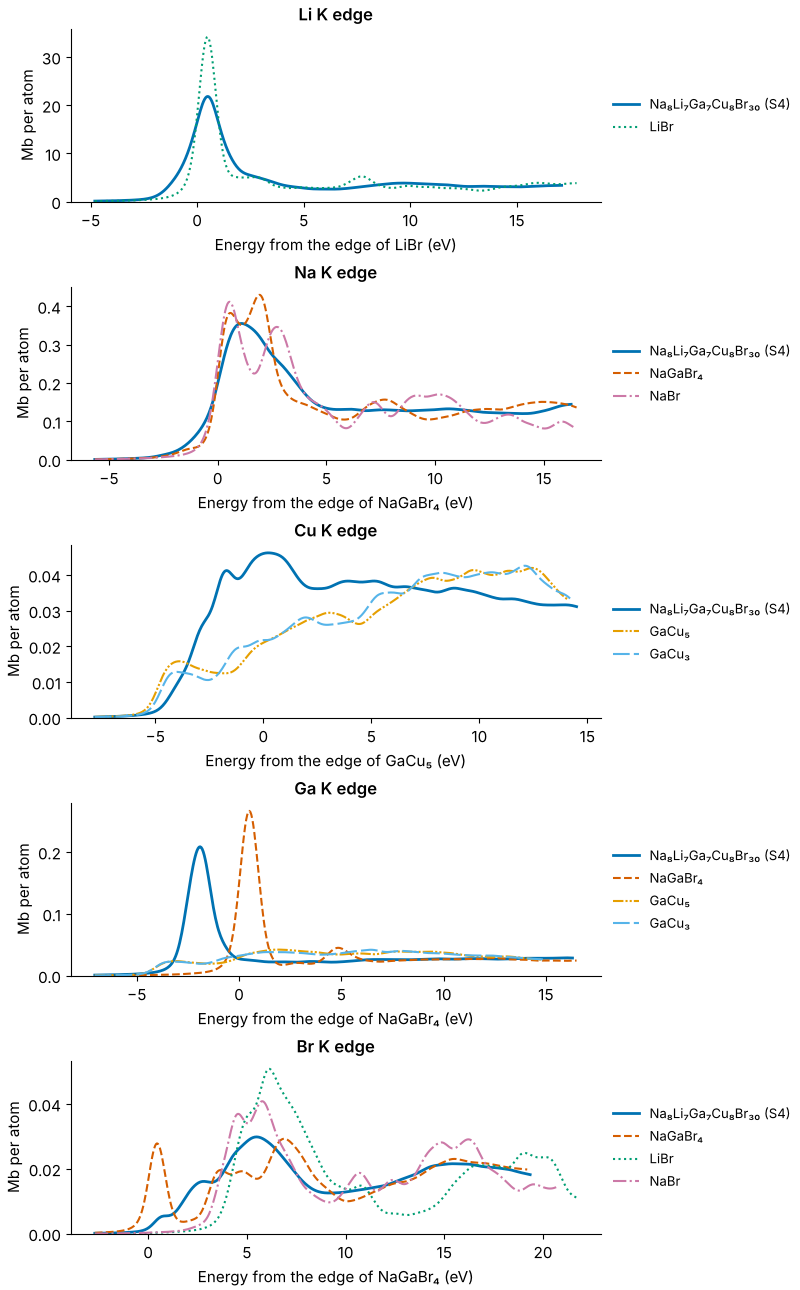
The K edges of a powder of Na8Li7Ga7Cu8Br30 (S4) and of its competing phases, with a whole core hole, in r²SCAN. Lines are broadened by a Gaussian of 0.7 eV and a Lorentzian of 0.4 eV. The hole's lifetime isn't included, and would blur a heavy element's edge much more.

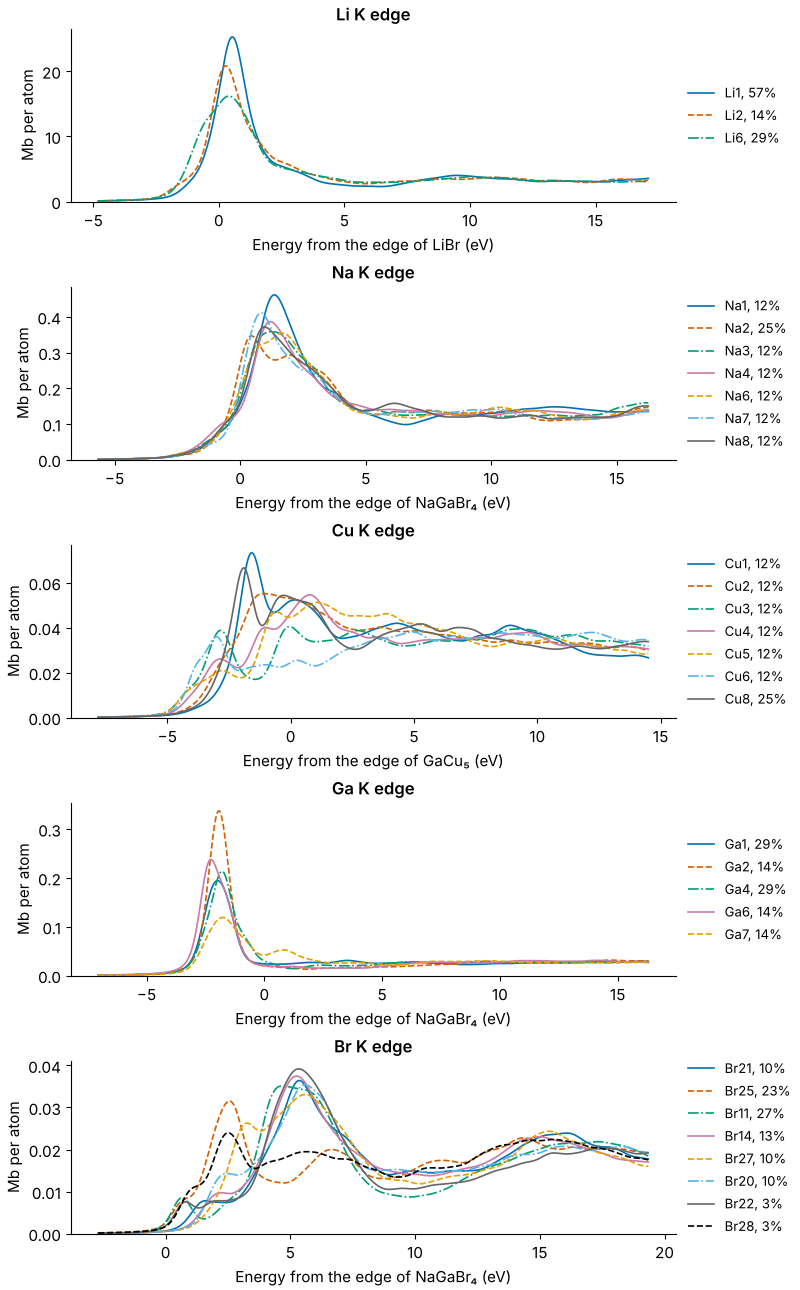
The K edges of single sites of Na8Li7Ga7Cu8Br30 (S4), each with the share of the element's atoms that it stands for.

### Wall times

Each is the whole time from the start to the converged result. Like runs can differ several times over from one machine to another.

```
VASP, r²SCAN, ground state, a hole in Li1's 1s and its K edge, Na8Li7Ga7Cu8Br30 (S4), 60 atoms, 450 eV, 2×2×2 k-points, then 1020 bands on 3×3×2: 14.3 min on 60 virtual CPU cores (AMD EPYC)
VASP, r²SCAN, ground state, a hole in Li2's 1s and its K edge, Na8Li7Ga7Cu8Br30 (S4), 60 atoms, 450 eV, 2×2×2 k-points, then 1020 bands on 3×3×2: 11.1 min on 60 virtual CPU cores (AMD EPYC)
VASP, r²SCAN, ground state, a hole in Li6's 1s and its K edge, Na8Li7Ga7Cu8Br30 (S4), 60 atoms, 450 eV, 2×2×2 k-points, then 1020 bands on 3×3×2: 10.5 min on 60 virtual CPU cores (AMD EPYC)
VASP, r²SCAN, ground state, a hole in Na1's 1s and its K edge, Na8Li7Ga7Cu8Br30 (S4), 60 atoms, 450 eV, 2×2×2 k-points, then 1020 bands on 3×3×2: 9.7 min on 60 virtual CPU cores (AMD EPYC)
VASP, r²SCAN, ground state, a hole in Na2's 1s and its K edge, Na8Li7Ga7Cu8Br30 (S4), 60 atoms, 450 eV, 2×2×2 k-points, then 1020 bands on 3×3×2: 11.2 min on 60 virtual CPU cores (AMD EPYC)
VASP, r²SCAN, ground state, a hole in Na3's 1s and its K edge, Na8Li7Ga7Cu8Br30 (S4), 60 atoms, 450 eV, 2×2×2 k-points, then 1020 bands on 3×3×2: 14.4 min on 60 virtual CPU cores (AMD EPYC)
VASP, r²SCAN, ground state, a hole in Na4's 1s and its K edge, Na8Li7Ga7Cu8Br30 (S4), 60 atoms, 450 eV, 2×2×2 k-points, then 1020 bands on 3×3×2: 14.1 min on 60 virtual CPU cores (AMD EPYC)
VASP, r²SCAN, ground state, a hole in Na6's 1s and its K edge, Na8Li7Ga7Cu8Br30 (S4), 60 atoms, 450 eV, 2×2×2 k-points, then 1020 bands on 3×3×2: 14.2 min on 60 virtual CPU cores (AMD EPYC)
VASP, r²SCAN, ground state, a hole in Na7's 1s and its K edge, Na8Li7Ga7Cu8Br30 (S4), 60 atoms, 450 eV, 2×2×2 k-points, then 1020 bands on 3×3×2: 11.5 min on 60 virtual CPU cores (AMD EPYC)
VASP, r²SCAN, ground state, a hole in Na8's 1s and its K edge, Na8Li7Ga7Cu8Br30 (S4), 60 atoms, 450 eV, 2×2×2 k-points, then 1020 bands on 3×3×2: 19.8 min on 60 virtual CPU cores (AMD EPYC)
VASP, r²SCAN, ground state, a hole in Cu1's 1s and its K edge, Na8Li7Ga7Cu8Br30 (S4), 60 atoms, 450 eV, 2×2×2 k-points, then 1020 bands on 3×3×2: 22.0 min on 60 virtual CPU cores (AMD EPYC)
VASP, r²SCAN, ground state, a hole in Cu2's 1s and its K edge, Na8Li7Ga7Cu8Br30 (S4), 60 atoms, 450 eV, 2×2×2 k-points, then 1020 bands on 3×3×2: 12.4 min on 60 virtual CPU cores (AMD EPYC)
VASP, r²SCAN, ground state, a hole in Cu3's 1s and its K edge, Na8Li7Ga7Cu8Br30 (S4), 60 atoms, 450 eV, 2×2×2 k-points, then 1020 bands on 3×3×2: 11.7 min on 60 virtual CPU cores (AMD EPYC)
VASP, r²SCAN, ground state, a hole in Cu4's 1s and its K edge, Na8Li7Ga7Cu8Br30 (S4), 60 atoms, 450 eV, 2×2×2 k-points, then 1020 bands on 3×3×2: 14.5 min on 60 virtual CPU cores (AMD EPYC)
VASP, r²SCAN, ground state, a hole in Cu5's 1s and its K edge, Na8Li7Ga7Cu8Br30 (S4), 60 atoms, 450 eV, 2×2×2 k-points, then 1020 bands on 3×3×2: 21.2 min on 60 virtual CPU cores (AMD EPYC)
VASP, r²SCAN, ground state, a hole in Cu6's 1s and its K edge, Na8Li7Ga7Cu8Br30 (S4), 60 atoms, 450 eV, 2×2×2 k-points, then 1020 bands on 3×3×2: 22.0 min on 60 virtual CPU cores (AMD EPYC)
VASP, r²SCAN, ground state, a hole in Cu8's 1s and its K edge, Na8Li7Ga7Cu8Br30 (S4), 60 atoms, 450 eV, 2×2×2 k-points, then 1020 bands on 3×3×2: 11.7 min on 60 virtual CPU cores (AMD EPYC)
VASP, r²SCAN, ground state, a hole in Ga1's 1s and its K edge, Na8Li7Ga7Cu8Br30 (S4), 60 atoms, 450 eV, 2×2×2 k-points, then 1020 bands on 3×3×2: 14.2 min on 60 virtual CPU cores (AMD EPYC)
VASP, r²SCAN, ground state, a hole in Ga2's 1s and its K edge, Na8Li7Ga7Cu8Br30 (S4), 60 atoms, 450 eV, 2×2×2 k-points, then 1020 bands on 3×3×2: 11.2 min on 60 virtual CPU cores (AMD EPYC)
VASP, r²SCAN, ground state, a hole in Ga4's 1s and its K edge, Na8Li7Ga7Cu8Br30 (S4), 60 atoms, 450 eV, 2×2×2 k-points, then 1020 bands on 3×3×2: 11.7 min on 60 virtual CPU cores (AMD EPYC)
VASP, r²SCAN, ground state, a hole in Ga6's 1s and its K edge, Na8Li7Ga7Cu8Br30 (S4), 60 atoms, 450 eV, 2×2×2 k-points, then 1020 bands on 3×3×2: 17.6 min on 60 virtual CPU cores (AMD EPYC)
VASP, r²SCAN, ground state, a hole in Ga7's 1s and its K edge, Na8Li7Ga7Cu8Br30 (S4), 60 atoms, 450 eV, 2×2×2 k-points, then 1020 bands on 3×3×2: 13.8 min on 60 virtual CPU cores (AMD EPYC)
VASP, r²SCAN, ground state, a hole in Br11's 1s and its K edge, Na8Li7Ga7Cu8Br30 (S4), 60 atoms, 450 eV, 2×2×2 k-points, then 1020 bands on 3×3×2: 12.4 min on 60 virtual CPU cores (AMD EPYC)
VASP, r²SCAN, ground state, a hole in Br14's 1s and its K edge, Na8Li7Ga7Cu8Br30 (S4), 60 atoms, 450 eV, 2×2×2 k-points, then 1020 bands on 3×3×2: 16.7 min on 60 virtual CPU cores (AMD EPYC)
VASP, r²SCAN, ground state, a hole in Br20's 1s and its K edge, Na8Li7Ga7Cu8Br30 (S4), 60 atoms, 450 eV, 2×2×2 k-points, then 1020 bands on 3×3×2: 12.3 min on 60 virtual CPU cores (AMD EPYC)
VASP, r²SCAN, ground state, a hole in Br21's 1s and its K edge, Na8Li7Ga7Cu8Br30 (S4), 60 atoms, 450 eV, 2×2×2 k-points, then 1020 bands on 3×3×2: 14.6 min on 60 virtual CPU cores (AMD EPYC)
VASP, r²SCAN, ground state, a hole in Br22's 1s and its K edge, Na8Li7Ga7Cu8Br30 (S4), 60 atoms, 450 eV, 2×2×2 k-points, then 1020 bands on 3×3×2: 14.9 min on 60 virtual CPU cores (AMD EPYC)
VASP, r²SCAN, ground state, a hole in Br25's 1s and its K edge, Na8Li7Ga7Cu8Br30 (S4), 60 atoms, 450 eV, 2×2×2 k-points, then 1020 bands on 3×3×2: 11.4 min on 60 virtual CPU cores (AMD EPYC)
VASP, r²SCAN, ground state, a hole in Br27's 1s and its K edge, Na8Li7Ga7Cu8Br30 (S4), 60 atoms, 450 eV, 2×2×2 k-points, then 1020 bands on 3×3×2: 11.8 min on 60 virtual CPU cores (AMD EPYC)
VASP, r²SCAN, ground state, a hole in Br28's 1s and its K edge, Na8Li7Ga7Cu8Br30 (S4), 60 atoms, 450 eV, 2×2×2 k-points, then 1020 bands on 3×3×2: 13.7 min on 60 virtual CPU cores (AMD EPYC)
VASP, r²SCAN, ground state, a hole in Na1's 1s and its K edge, NaGaBr4, 48 atoms, 450 eV, 2×2×2 k-points, then 976 bands on 3×3×2: 20.0 min on 16 virtual CPU cores (AMD EPYC)
VASP, r²SCAN, ground state, a hole in Ga1's 1s and its K edge, NaGaBr4, 48 atoms, 450 eV, 2×2×2 k-points, then 976 bands on 3×3×2: 35.5 min on 16 virtual CPU cores (AMD EPYC)
VASP, r²SCAN, ground state, a hole in Br1's 1s and its K edge, NaGaBr4, 48 atoms, 450 eV, 2×2×2 k-points, then 960 bands on 3×3×2: 21.9 min on 16 virtual CPU cores (AMD EPYC)
VASP, r²SCAN, ground state, a hole in Br3's 1s and its K edge, NaGaBr4, 48 atoms, 450 eV, 2×2×2 k-points, then 960 bands on 3×3×2: 18.4 min on 16 virtual CPU cores (AMD EPYC)
VASP, r²SCAN, ground state, a hole in Li1's 1s and its K edge, LiBr, 26 atoms, 450 eV, 3×3×3 k-points, then 352 bands on 4×4×4: 3.3 min on 16 virtual CPU cores (AMD EPYC)
VASP, r²SCAN, ground state, a hole in Br1's 1s and its K edge, LiBr, 26 atoms, 450 eV, 3×3×3 k-points, then 352 bands on 4×4×4: 3.4 min on 16 virtual CPU cores (AMD EPYC)
VASP, r²SCAN, ground state, a hole in Na1's 1s and its K edge, NaBr, 26 atoms, 450 eV, 2×2×2 k-points, then 432 bands on 3×3×3: 3.5 min on 16 virtual CPU cores (AMD EPYC)
VASP, r²SCAN, ground state, a hole in Br1's 1s and its K edge, NaBr, 26 atoms, 450 eV, 2×2×2 k-points, then 432 bands on 3×3×3: 5.2 min on 16 virtual CPU cores (Intel(R) Xeon(R) Processor)
VASP, r²SCAN, ground state, a hole in Cu1's 1s and its K edge, GaCu5, 48 atoms, 450 eV, 5×4×4 k-points, then 600 bands on 6×5×5: 29.8 min on 60 virtual CPU cores (AMD EPYC)
VASP, r²SCAN, ground state, a hole in Cu2's 1s and its K edge, GaCu5, 48 atoms, 450 eV, 5×4×4 k-points, then 600 bands on 6×5×5: 31.5 min on 60 virtual CPU cores (AMD EPYC)
VASP, r²SCAN, ground state, a hole in Ga1's 1s and its K edge, GaCu5, 48 atoms, 450 eV, 5×4×4 k-points, then 600 bands on 6×5×5: 23.1 min on 60 virtual CPU cores (AMD EPYC)
VASP, r²SCAN, ground state, a hole in Cu1's 1s and its K edge, GaCu3, 64 atoms, 450 eV, 4×4×4 k-points, then 720 bands on 5×5×4: 15.4 min on 60 virtual CPU cores (AMD EPYC)
VASP, r²SCAN, ground state, a hole in Ga1's 1s and its K edge, GaCu3, 64 atoms, 450 eV, 4×4×4 k-points, then 780 bands on 5×5×4: 29.6 min on 60 virtual CPU cores (AMD EPYC)
```

Further known sources of error: a numerical error that none of the above covers.

## Band edges against the vacuum of Na₈Li₇Ga₇Cu₈Br₃₀, polymorph S4

### Set-up

The slabs are cut from polymorph S4, as DFT relaxed it. The slabs are those of the surface energies, with the same indices.

A crystal's levels have no zero of their own, so a slab ties them to the vacuum. A thin slab's own levels are moved by its faces and by confinement, so the crystal's edges are carried into it instead, by the potential at the cores of the atoms in its middle. The ionisation energy runs from the valence top to the vacuum, and the electron affinity from the conduction bottom. Both depend on the face, through its dipole.

### The crystal

In r²SCAN+rVV10 on a 3×2×2 mesh, VASP printed the potential at each atom's core, and the levels at the k-points of the two edges:

```
 average (electrostatic) potential at core
       1 -44.5335       2 -44.6044       3 -44.3511       4 -44.5070       5 -44.3093
       6 -44.2755       7 -44.3559       8 -52.0587       9 -51.8315      10 -51.9954
      11 -52.2817      12 -52.0114      13 -52.2030      14 -51.8696      15 -52.3243
      16 -61.1083      17 -61.2827      18 -62.2071      19 -61.7730      20 -61.9106
      21 -62.6485      22 -61.4135      23 -61.4267      24-119.0323      25-118.8155
      26-119.1115      27-119.0943      28-119.2485      29-119.0932      30-119.4884
      31 -68.1273      32 -68.7063      33 -68.5411      34 -68.7234      35 -68.7852
      36 -68.7945      37 -68.6795      38 -68.5383      39 -68.1719      40 -68.2246
      41 -68.5568      42 -68.2438      43 -68.3722      44 -68.5650      45 -68.6152
      46 -68.7025      47 -68.8739      48 -68.7855      49 -68.4142      50 -68.1305
      51 -68.1025      52 -68.5379      53 -68.2925      54 -68.4068      55 -68.7288
      56 -68.8394      57 -68.9563      58 -68.3652      59 -68.6544      60 -68.1570

 k-point     7 :       0.0000    0.5000    0.5000
  band No.  band energies     occupation 
    231       1.6594      2.00000
    232       1.7521      2.00000
    233       1.9399      2.00000
    234       3.7354      0.00000
    235       3.8644      0.00000
    236       4.2341      0.00000

 k-point     1 :       0.0000    0.0000    0.0000
  band No.  band energies     occupation 
    231       1.6469      2.00000
    232       1.7592      2.00000
    233       1.9067      2.00000
    234       3.5484      0.00000
    235       3.7915      0.00000
    236       4.3683      0.00000
```

The highest filled level is 1.940 eV and the lowest empty one 3.548, on the crystal's own zero. The band structure of this state, which has more k-points and is given with its DFT results, found its top 0.000 eV above the mesh's, so at 1.940 eV, and a gap of 1.608.

### The (1 −2 0) face

The slab has 120 atoms in 2 repeats of the crystal, and as cut is 10.3 Å thick. No thicker one was run in DFT.

This is VASP's electrostatic energy of an electron, averaged over planes, on the slab's own zero. Each pair is a height above the slab's middle in Å and the energy in eV.

```
−12.08 3.153; −11.58 3.153; −11.08 3.153; −10.58 3.152; −10.08 3.152; −9.58 3.152; −9.08 3.152; −8.58 3.152; −8.08 3.152; −7.58 3.149; −7.08 3.140; −6.58 3.092; −6.08 2.862; −5.58 1.982; −5.08 0.553; −4.58 −2.909; −4.08 −7.638; −3.58 −7.718; −3.08 −2.934; −2.58 −0.120; −2.08 −0.651; −1.58 −6.056; −1.08 −9.316; −0.58 −5.777; −0.08 −0.161; 0.42 0.601; 0.92 −1.796; 1.42 −6.296; 1.92 −8.223; 2.42 −5.190; 2.92 −1.080; 3.42 −0.333; 3.92 −3.462; 4.42 −8.013; 4.92 −7.445; 5.42 −2.070; 5.92 1.823; 6.42 2.868; 6.92 3.087; 7.42 3.133; 7.92 3.142; 8.42 3.144; 8.92 3.145; 9.42 3.145; 9.92 3.145; 10.42 3.145; 10.92 3.145; 11.42 3.145; 11.92 3.145
```

The vacuum level, read 1.5 Å from the cell's edge, is 3.153 eV below the slab and 3.145 above it. It changes by 0.001 eV over the next 0.7 Å inward.

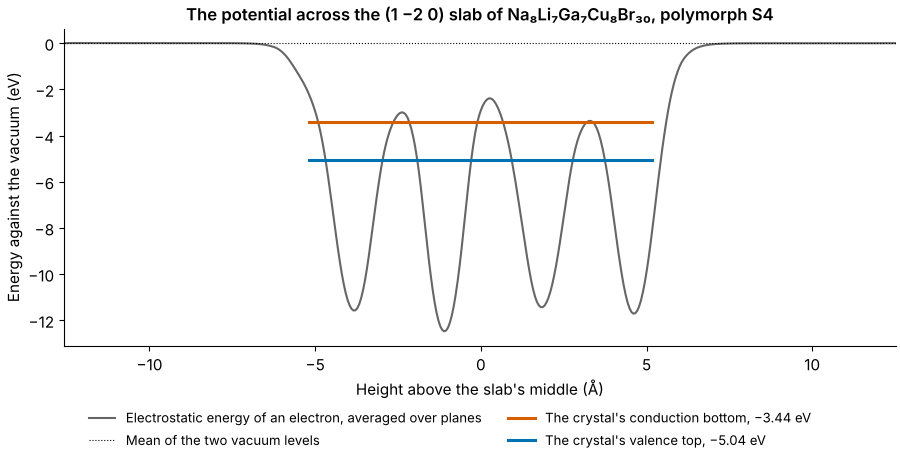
The potential across the (1 −2 0) slab in r²SCAN+rVV10, with the crystal's band edges placed on it.

VASP printed the potential at each atom's core, and the levels at the k-points of the slab's highest filled one and its lowest empty one:

```
 average (electrostatic) potential at core
       1 -48.4036       2 -48.0329       3 -48.2615       4 -48.2733       5 -48.1286
       6 -48.2418       7 -48.1025       8 -48.3532       9 -48.2114      10 -48.5032
      11 -48.2708      12 -48.0785      13 -48.0208      14 -48.1600      15 -56.0251
      16 -55.8276      17 -55.9686      18 -56.2233      19 -55.6848      20 -56.3082
      21 -55.7621      22 -55.7625      23 -56.1504      24 -55.6885      25 -55.9659
      26 -56.0757      27 -55.7333      28 -56.0251      29 -56.0488      30 -56.2537
      31 -66.1784      32 -66.3704      33 -65.7328      34 -64.8891      35 -64.9546
      36 -64.9566      37 -65.5592      38 -65.1192      39 -66.3067      40 -66.6283
      41 -65.5254      42 -65.4316      43 -65.0065      44 -64.5679      45 -65.5159
      46 -65.3736      47-123.0873      48-123.2079      49-122.9652      50-122.9905
      51-122.8630      52-122.7895      53-122.5552      54-123.2014      55-123.3908
      56-123.1596      57-123.1058      58-122.7565      59-122.8356      60-122.5817
      61 -71.8898      62 -72.1812      63 -71.9269      64 -72.0733      65 -71.7582
      66 -71.8628      67 -72.3746      68 -71.5844      69 -71.5589      70 -72.2434
      71 -72.2462      72 -72.2852      73 -71.6422      74 -72.3189      75 -72.3393
      76 -72.5067      77 -72.7155      78 -72.4828      79 -72.3811      80 -72.5741
      81 -72.4891      82 -72.1276      83 -72.3287      84 -72.0951      85 -72.0189
      86 -72.6190      87 -72.0860      88 -71.9265      89 -72.0570      90 -72.3092
      91 -72.5737      92 -72.7662      93 -72.7083      94 -72.6073      95 -71.8939
      96 -72.2670      97 -72.7040      98 -72.0229      99 -72.0016     100 -72.4203
     101 -72.5615     102 -72.5049     103 -71.9193     104 -72.3259     105 -72.5217
     106 -72.5266     107 -71.9134     108 -72.6833     109 -72.8496     110 -72.3426
     111 -71.9411     112 -71.8955     113 -72.1127     114 -71.9252     115 -71.5387
     116 -72.4604     117 -72.0368     118 -71.8959     119 -71.9728     120 -72.2678

 k-point     2 :       0.5000    0.0000    0.0000
  band No.  band energies     occupation 
    464      -1.9071      2.00000
    465      -1.8280      2.00000
    466      -1.6673      2.00000
    467      -0.3729      0.00000
    468      -0.2409      0.00000
    469      -0.0527      0.00000

 k-point     1 :       0.0000    0.0000    0.0000
  band No.  band energies     occupation 
    464      -1.8732      2.00000
    465      -1.8321      2.00000
    466      -1.6742      2.00000
    467      -0.4073      0.00000
    468      -0.2493      0.00000
    469      -0.0842      0.00000
```

The potential at each atom's core, in eV, is compared with that at the same site of the crystal. The atoms marked as inner give the shift between the two zeros, and the others show how far the face's influence reaches.

| Atom | Height (Å) | In the slab | In the crystal | Shift | Inner |
| --- | --- | --- | --- | --- | --- |
| Br 61 | −5.24 | −71.890 | −68.729 | −3.161 |  |
| Br 62 | −4.96 | −72.181 | −68.874 | −3.307 |  |
| Br 63 | −4.46 | −71.927 | −68.785 | −3.142 |  |
| Br 65 | −4.16 | −71.758 | −68.293 | −3.466 |  |
| Br 64 | −4.13 | −72.073 | −68.956 | −3.117 |  |
| Ga 47 | −4.05 | −123.087 | −119.094 | −3.993 |  |
| Br 67 | −4.05 | −72.375 | −68.615 | −3.759 |  |
| Br 66 | −4.04 | −71.863 | −68.414 | −3.449 |  |
| Na 15 | −3.93 | −56.025 | −52.203 | −3.822 |  |
| Br 68 | −3.92 | −71.584 | −68.127 | −3.457 |  |
| Br 69 | −3.92 | −71.559 | −68.103 | −3.456 |  |
| Na 18 | −3.89 | −56.223 | −52.282 | −3.942 |  |
| Na 19 | −3.86 | −55.685 | −51.870 | −3.815 |  |
| Br 73 | −3.86 | −71.642 | −68.172 | −3.470 |  |
| Na 20 | −3.80 | −56.308 | −52.324 | −3.984 |  |
| Li 1 | −3.80 | −48.404 | −44.533 | −3.870 |  |
| Na 16 | −3.78 | −55.828 | −51.831 | −3.996 |  |
| Br 71 | −3.78 | −72.246 | −68.541 | −3.705 |  |
| Cu 32 | −3.78 | −66.370 | −62.648 | −3.722 |  |
| Cu 31 | −3.76 | −66.178 | −62.207 | −3.971 |  |
| Ga 48 | −3.76 | −123.208 | −119.488 | −3.719 |  |
| Na 17 | −3.72 | −55.969 | −52.059 | −3.910 |  |
| Br 72 | −3.69 | −72.285 | −68.654 | −3.631 |  |
| Br 70 | −3.67 | −72.243 | −68.557 | −3.687 |  |
| Cu 34 | −3.58 | −64.889 | −61.427 | −3.462 |  |
| Br 74 | −3.56 | −72.319 | −68.372 | −3.947 |  |
| Cu 33 | −3.56 | −65.733 | −61.911 | −3.822 |  |
| Li 3 | −3.50 | −48.261 | −44.604 | −3.657 |  |
| Li 2 | −3.36 | −48.033 | −44.507 | −3.526 |  |
| Br 75 | −3.06 | −72.339 | −68.680 | −3.660 |  |
| Ga 49 | −3.05 | −122.965 | −119.249 | −3.717 |  |
| Br 76 | −2.31 | −72.507 | −68.785 | −3.721 | yes |
| Cu 35 | −1.67 | −64.955 | −61.283 | −3.672 | yes |
| Cu 36 | −1.59 | −64.957 | −61.108 | −3.848 | yes |
| Ga 50 | −1.52 | −122.990 | −119.112 | −3.879 | yes |
| Ga 51 | −1.36 | −122.863 | −119.093 | −3.770 | yes |
| Br 77 | −1.31 | −72.716 | −68.794 | −3.921 | yes |
| Br 78 | −1.23 | −72.483 | −68.723 | −3.759 | yes |
| Br 79 | −1.21 | −72.381 | −68.839 | −3.542 | yes |
| Ga 52 | −1.16 | −122.790 | −119.032 | −3.757 | yes |
| Br 80 | −1.14 | −72.574 | −68.706 | −3.868 | yes |
| Br 81 | −1.11 | −72.489 | −68.703 | −3.787 | yes |
| Cu 37 | −1.11 | −65.559 | −61.773 | −3.786 | yes |
| Br 82 | −1.06 | −72.128 | −68.407 | −3.721 | yes |
| Br 83 | −1.02 | −72.329 | −68.565 | −3.764 | yes |
| Br 84 | −1.02 | −72.095 | −68.244 | −3.851 | yes |
| Li 4 | −1.01 | −48.273 | −44.351 | −3.922 | yes |
| Br 85 | −1.01 | −72.019 | −68.130 | −3.888 | yes |
| Br 86 | −1.00 | −72.619 | −68.538 | −4.081 | yes |
| Br 87 | −1.00 | −72.086 | −68.365 | −3.721 | yes |
| Na 21 | −0.99 | −55.762 | −52.011 | −3.751 | yes |
| Li 5 | −0.97 | −48.129 | −44.276 | −3.853 | yes |
| Ga 53 | −0.96 | −122.555 | −118.816 | −3.740 | yes |
| Br 88 | −0.94 | −71.927 | −68.157 | −3.770 | yes |
| Cu 38 | −0.89 | −65.119 | −61.413 | −3.706 | yes |
| Li 6 | −0.89 | −48.242 | −44.356 | −3.886 | yes |
| Br 89 | −0.85 | −72.057 | −68.225 | −3.832 | yes |
| Li 7 | −0.79 | −48.102 | −44.309 | −3.793 | yes |
| Na 22 | −0.73 | −55.763 | −51.995 | −3.767 | yes |
| Br 90 | −0.55 | −72.309 | −68.538 | −3.771 | yes |
| Br 91 | 0.55 | −72.574 | −68.729 | −3.845 | yes |
| Br 92 | 1.03 | −72.766 | −68.874 | −3.892 | yes |
| Br 93 | 1.23 | −72.708 | −68.785 | −3.923 | yes |
| Cu 39 | 1.28 | −66.307 | −62.207 | −4.100 | yes |
| Ga 54 | 1.37 | −123.201 | −119.094 | −4.107 | yes |
| Br 94 | 1.50 | −72.607 | −68.956 | −3.651 | yes |
| Br 95 | 1.56 | −71.894 | −68.293 | −3.601 | yes |
| Br 96 | 1.69 | −72.267 | −68.414 | −3.853 | yes |
| Li 8 | 1.70 | −48.353 | −44.533 | −3.820 | yes |
| Na 23 | 1.71 | −56.150 | −52.203 | −3.947 | yes |
| Br 97 | 1.71 | −72.704 | −68.615 | −4.089 | yes |
| Br 98 | 1.79 | −72.023 | −68.127 | −3.896 | yes |
| Na 24 | 1.85 | −55.688 | −51.831 | −3.857 | yes |
| Br 99 | 1.86 | −72.002 | −68.103 | −3.899 | yes |
| Na 25 | 1.87 | −55.966 | −52.059 | −3.907 | yes |
| Na 26 | 1.88 | −56.076 | −52.282 | −3.794 | yes |
| Na 27 | 1.88 | −55.733 | −51.870 | −3.864 | yes |
| Na 28 | 1.89 | −56.025 | −52.324 | −3.701 | yes |
| Cu 40 | 1.94 | −66.628 | −62.648 | −3.980 | yes |
| Br 100 | 1.97 | −72.420 | −68.557 | −3.864 | yes |
| Cu 41 | 1.98 | −65.525 | −61.911 | −3.615 | yes |
| Li 9 | 1.99 | −48.211 | −44.507 | −3.704 | yes |
| Br 101 | 2.04 | −72.561 | −68.541 | −4.020 | yes |
| Ga 55 | 2.08 | −123.391 | −119.488 | −3.902 | yes |
| Br 102 | 2.08 | −72.505 | −68.654 | −3.851 | yes |
| Br 103 | 2.10 | −71.919 | −68.172 | −3.747 | yes |
| Li 10 | 2.12 | −48.503 | −44.604 | −3.899 | yes |
| Cu 42 | 2.18 | −65.432 | −61.427 | −4.005 | yes |
| Br 104 | 2.23 | −72.326 | −68.372 | −3.954 | yes |
| Br 105 | 2.61 | −72.522 | −68.680 | −3.842 |  |
| Ga 56 | 2.78 | −123.160 | −119.249 | −3.911 |  |
| Br 106 | 3.48 | −72.527 | −68.785 | −3.741 |  |
| Ga 57 | 3.91 | −123.106 | −119.112 | −3.994 |  |
| Cu 43 | 4.08 | −65.007 | −61.283 | −3.724 |  |
| Cu 44 | 4.17 | −64.568 | −61.108 | −3.460 |  |
| Ga 58 | 4.20 | −122.757 | −119.093 | −3.663 |  |
| Cu 46 | 4.28 | −65.374 | −61.413 | −3.960 |  |
| Li 13 | 4.35 | −48.021 | −44.356 | −3.665 |  |
| Cu 45 | 4.40 | −65.516 | −61.773 | −3.743 |  |
| Br 107 | 4.45 | −71.913 | −68.794 | −3.119 |  |
| Br 108 | 4.45 | −72.683 | −68.723 | −3.960 |  |
| Br 110 | 4.51 | −72.343 | −68.706 | −3.636 |  |
| Br 109 | 4.53 | −72.850 | −68.839 | −4.010 |  |
| Li 14 | 4.55 | −48.160 | −44.309 | −3.851 |  |
| Ga 59 | 4.56 | −122.836 | −119.032 | −3.803 |  |
| Li 11 | 4.59 | −48.271 | −44.351 | −3.920 |  |
| Br 112 | 4.65 | −71.895 | −68.407 | −3.489 |  |
| Na 29 | 4.69 | −56.049 | −52.011 | −4.037 |  |
| Br 115 | 4.70 | −71.539 | −68.130 | −3.408 |  |
| Li 12 | 4.71 | −48.078 | −44.276 | −3.803 |  |
| Ga 60 | 4.72 | −122.582 | −118.816 | −3.766 |  |
| Br 114 | 4.72 | −71.925 | −68.244 | −3.681 |  |
| Br 117 | 4.79 | −72.037 | −68.365 | −3.672 |  |
| Br 119 | 4.84 | −71.973 | −68.225 | −3.748 |  |
| Br 111 | 4.84 | −71.941 | −68.703 | −3.239 |  |
| Br 118 | 4.87 | −71.896 | −68.157 | −3.739 |  |
| Na 30 | 4.98 | −56.254 | −51.995 | −4.258 |  |
| Br 113 | 5.03 | −72.113 | −68.565 | −3.548 |  |
| Br 120 | 5.15 | −72.268 | −68.538 | −3.729 |  |
| Br 116 | 5.15 | −72.460 | −68.538 | −3.923 |  |

The 58 inner atoms' mean shift is −3.835 eV, with a scatter of 0.115 about a slope that, if it went on, would drop 0.13 eV from the middle to a side.

So the crystal's valence top lies at 1.940 + (−3.835) = −1.895 eV on the slab's zero. The ionisation energy is 3.149 − (−1.895) = 5.044 eV, as the mean of 5.05 below and 5.04 above. The electron affinity is that less the gap, 5.044 − 1.608 = 3.436 eV.

At each point of the relaxation the driver returned the mean vacuum level and the held cores' mean potential, in eV.

| Point | Vacuum | Cores | Difference |
| --- | --- | --- | --- |
| 1 | 3.149 | −71.466 | 74.615 |
| 2 | 3.149 | −71.470 | 74.619 |

For both energies the error in eV is 0.115 for the inner cores' scatter, 0.127 for the field inside, 0.004 for the last step of the relaxation and 0.007 for the mesh, which combine as √(0.115² + 0.127² + 0.004² + 0.007²) = 0.172, with the mesh's taken from (0 1 −1). The slab's highest filled level lies 0.23 eV above the crystal's valence top. Within the atoms' spheres it is 81% Cu d and 14% Br p, with 96% on the 51% of the atoms that lie within 2.5 Å of the outermost. The slab's lowest empty level lies 0.12 eV below the crystal's conduction bottom. Within the atoms' spheres it is 34% Ga s, 23% Br p and 13% Ga p, with 24% on the 51% of the atoms that lie within 2.5 Å of the outermost.

These are the states per eV and atom near the edges, by slices of height in Å. Energies are in eV from the crystal's valence top.

| Energy | −5.2 to −3.1 | −3.1 to −1.0 | −1.0 to 1.0 | 1.0 to 3.1 | 3.1 to 5.2 |
| --- | --- | --- | --- | --- | --- |
| −2.37 | 1.163 | 0.655 | 0.595 | 0.647 | 0.576 |
| −2.17 | 0.811 | 0.426 | 0.401 | 0.450 | 0.343 |
| −1.97 | 0.496 | 0.230 | 0.350 | 0.507 | 0.201 |
| −1.77 | 0.591 | 0.244 | 0.192 | 0.256 | 0.106 |
| −1.57 | 0.498 | 0.355 | 0.268 | 0.259 | 0.313 |
| −1.37 | 0.349 | 0.512 | 0.492 | 0.792 | 0.987 |
| −1.17 | 0.344 | 0.489 | 0.423 | 0.944 | 0.851 |
| −0.97 | 0.369 | 0.903 | 0.764 | 0.769 | 0.619 |
| −0.77 | 0.487 | 1.375 | 0.830 | 0.548 | 0.691 |
| −0.57 | 0.691 | 1.288 | 0.660 | 0.302 | 0.715 |
| −0.37 | 0.341 | 0.994 | 0.618 | 0.219 | 0.832 |
| −0.17 | 0.301 | 0.591 | 0.284 | 0.152 | 0.757 |
| 0.03 | 0.118 | 0.348 | 0.149 | 0.043 | 0.457 |
| 0.23 | 0.009 | 0.058 | 0.028 | 0.014 | 0.248 |
| 0.43 | 0.000 | 0.000 | 0.001 | 0.001 | 0.029 |
| 0.63 | 0.000 | 0.000 | 0.000 | 0.000 | 0.000 |
| 0.83 | 0.000 | 0.000 | 0.000 | 0.000 | 0.000 |
| 1.03 | 0.000 | 0.000 | 0.000 | 0.000 | 0.000 |
| 1.23 | 0.000 | 0.000 | 0.001 | 0.003 | 0.001 |
| 1.43 | 0.010 | 0.011 | 0.035 | 0.082 | 0.025 |
| 1.63 | 0.111 | 0.063 | 0.045 | 0.074 | 0.030 |
| 1.83 | 0.029 | 0.021 | 0.026 | 0.107 | 0.060 |
| 2.03 | 0.069 | 0.075 | 0.033 | 0.028 | 0.016 |
| 2.23 | 0.068 | 0.089 | 0.060 | 0.061 | 0.069 |
| 2.43 | 0.110 | 0.091 | 0.072 | 0.081 | 0.079 |
| 2.63 | 0.100 | 0.112 | 0.101 | 0.103 | 0.082 |
| 2.83 | 0.067 | 0.092 | 0.084 | 0.075 | 0.067 |
| 3.03 | 0.077 | 0.122 | 0.132 | 0.157 | 0.147 |
| 3.23 | 0.079 | 0.126 | 0.130 | 0.135 | 0.160 |
| 3.43 | 0.139 | 0.139 | 0.121 | 0.089 | 0.124 |
| 3.63 | 0.114 | 0.141 | 0.125 | 0.091 | 0.142 |
| 3.83 | 0.094 | 0.123 | 0.115 | 0.100 | 0.126 |
| 4.03 | 0.106 | 0.135 | 0.121 | 0.118 | 0.111 |

### The (001) face

The slab has 60 atoms in 1 repeat of the crystal, and as cut is 11.6 Å thick. No thicker one was run in DFT.

This is VASP's electrostatic energy of an electron, averaged over planes, on the slab's own zero. Each pair is a height above the slab's middle in Å and the energy in eV.

```
−12.72 2.662; −12.22 2.662; −11.72 2.663; −11.22 2.663; −10.72 2.663; −10.22 2.663; −9.72 2.663; −9.22 2.663; −8.72 2.663; −8.22 2.657; −7.72 2.630; −7.22 2.512; −6.72 2.007; −6.22 0.306; −5.72 −1.381; −5.22 −1.906; −4.72 −3.121; −4.22 −4.164; −3.72 −4.317; −3.22 −3.680; −2.72 −2.868; −2.22 −2.616; −1.72 −3.668; −1.22 −4.105; −0.72 −3.995; −0.22 −3.703; 0.28 −3.019; 0.78 −3.669; 1.28 −5.276; 1.78 −4.677; 2.28 −3.685; 2.78 −3.655; 3.28 −4.607; 3.78 −3.910; 4.28 −3.322; 4.78 −2.701; 5.28 −2.662; 5.78 −0.879; 6.28 1.580; 6.78 3.005; 7.28 3.301; 7.78 3.364; 8.28 3.377; 8.78 3.380; 9.28 3.381; 9.78 3.381; 10.28 3.381; 10.78 3.381; 11.28 3.381; 11.78 3.381; 12.28 3.381; 12.78 3.381
```

The vacuum level, read 1.5 Å from the cell's edge, is 2.663 eV below the slab and 3.381 above it. It changes by 0.000 eV over the next 0.7 Å inward.

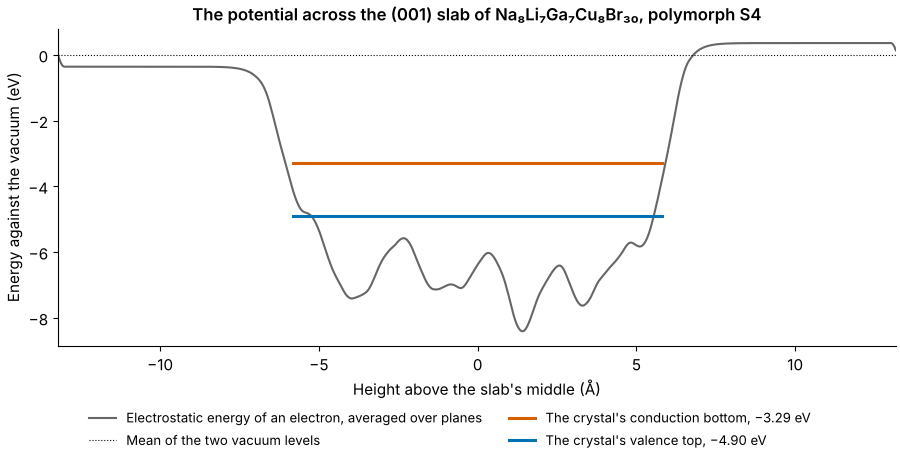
The potential across the (001) slab in r²SCAN+rVV10, with the crystal's band edges placed on it. The step at the cell's edge is the dipole correction.

VASP printed the potential at each atom's core, and the levels at the k-points of the slab's highest filled one and its lowest empty one:

```
 average (electrostatic) potential at core
       1 -48.2057       2 -48.2785       3 -48.4978       4 -48.2020       5 -48.5437
       6 -48.3089       7 -48.0450       8 -56.7763       9 -55.9275      10 -55.8750
      11 -55.8575      12 -55.9694      13 -55.9512      14 -55.9736      15 -55.7154
      16 -65.0046      17 -65.1385      18 -65.9106      19 -65.2529      20 -65.0451
      21 -65.6028      22 -66.3746      23 -65.1264      24-122.7353      25-123.0000
      26-122.8097      27-122.9259      28-122.9658      29-122.8927      30-122.7037
      31 -71.8030      32 -71.7288      33 -72.2247      34 -72.1807      35 -71.7630
      36 -71.8891      37 -71.9387      38 -72.3068      39 -72.4816      40 -72.0541
      41 -72.4210      42 -72.2311      43 -72.4755      44 -72.4331      45 -72.2403
      46 -72.5982      47 -71.9782      48 -72.5034      49 -72.7746      50 -72.6935
      51 -72.3162      52 -72.6680      53 -72.4771      54 -72.4624      55 -72.2362
      56 -71.5621      57 -72.0754      58 -72.2829      59 -71.5876      60 -71.7906

 k-point     3 :       0.0000    0.5000    0.0000
  band No.  band energies     occupation 
    231      -2.0632      2.00000
    232      -2.0058      2.00000
    233      -1.8230      2.00000
    234      -0.0160      0.00000
    235       0.0216      0.00000
    236       0.5429      0.00000

 k-point     1 :       0.0000    0.0000    0.0000
  band No.  band energies     occupation 
    231      -2.0920      2.00000
    232      -2.0641      2.00000
    233      -1.8782      2.00000
    234      -0.1656      0.00000
    235      -0.0202      0.00000
    236       0.7185      0.00000
```

The potential at each atom's core, in eV, is compared with that at the same site of the crystal. The atoms marked as inner give the shift between the two zeros, and the others show how far the face's influence reaches.

| Atom | Height (Å) | In the slab | In the crystal | Shift | Inner |
| --- | --- | --- | --- | --- | --- |
| Br 31 | −5.89 | −71.803 | −68.365 | −3.438 |  |
| Ga 24 | −5.80 | −122.735 | −119.032 | −3.703 |  |
| Br 32 | −5.21 | −71.729 | −68.103 | −3.626 |  |
| Na 8 | −5.17 | −56.776 | −52.059 | −4.718 |  |
| Na 9 | −4.88 | −55.928 | −51.870 | −4.058 |  |
| Br 33 | −4.52 | −72.225 | −68.414 | −3.811 |  |
| Br 34 | −4.43 | −72.181 | −68.130 | −4.050 |  |
| Li 1 | −4.13 | −48.206 | −44.309 | −3.896 |  |
| Br 36 | −4.05 | −71.889 | −68.244 | −3.645 |  |
| Li 2 | −3.95 | −48.279 | −44.507 | −3.772 |  |
| Br 35 | −3.95 | −71.763 | −68.557 | −3.206 |  |
| Li 3 | −3.53 | −48.498 | −44.351 | −4.147 |  |
| Br 37 | −3.50 | −71.939 | −68.225 | −3.714 |  |
| Li 4 | −3.33 | −48.202 | −44.604 | −3.598 |  |
| Na 10 | −3.26 | −55.875 | −52.011 | −3.864 |  |
| Br 38 | −3.07 | −72.307 | −68.706 | −3.600 |  |
| Br 39 | −2.91 | −72.482 | −68.541 | −3.941 |  |
| Na 11 | −2.57 | −55.858 | −51.831 | −4.026 |  |
| Cu 16 | −2.31 | −65.005 | −61.108 | −3.896 |  |
| Br 40 | −2.09 | −72.054 | −68.127 | −3.927 | yes |
| Li 5 | −1.90 | −48.544 | −44.533 | −4.010 | yes |
| Br 41 | −1.57 | −72.421 | −68.407 | −4.014 | yes |
| Br 42 | −1.52 | −72.231 | −68.293 | −3.939 | yes |
| Li 6 | −1.51 | −48.309 | −44.356 | −3.953 | yes |
| Na 12 | −1.23 | −55.969 | −52.324 | −3.645 | yes |
| Br 43 | −1.11 | −72.475 | −68.538 | −3.938 | yes |
| Br 44 | −0.91 | −72.433 | −68.615 | −3.818 | yes |
| Li 7 | −0.90 | −48.045 | −44.276 | −3.770 | yes |
| Br 45 | −0.40 | −72.240 | −68.565 | −3.675 | yes |
| Ga 25 | −0.23 | −123.000 | −119.094 | −3.906 | yes |
| Br 46 | −0.16 | −72.598 | −68.794 | −3.804 | yes |
| Br 47 | 0.08 | −71.978 | −68.372 | −3.606 | yes |
| Cu 17 | 0.56 | −65.138 | −61.283 | −3.856 | yes |
| Na 13 | 0.79 | −55.951 | −52.203 | −3.748 | yes |
| Br 48 | 0.98 | −72.503 | −68.785 | −3.718 | yes |
| Ga 26 | 1.08 | −122.810 | −119.093 | −3.717 | yes |
| Br 49 | 1.15 | −72.775 | −68.723 | −4.051 | yes |
| Ga 27 | 1.54 | −122.926 | −119.112 | −3.814 | yes |
| Cu 18 | 1.58 | −65.911 | −62.207 | −3.704 | yes |
| Br 50 | 1.72 | −72.694 | −68.956 | −3.737 | yes |
| Cu 19 | 1.76 | −65.253 | −61.427 | −3.826 | yes |
| Cu 20 | 1.84 | −65.045 | −61.413 | −3.632 | yes |
| Br 51 | 2.22 | −72.316 | −68.839 | −3.477 |  |
| Br 52 | 2.53 | −72.668 | −68.703 | −3.966 |  |
| Br 53 | 2.82 | −72.477 | −68.729 | −3.748 |  |
| Cu 21 | 2.88 | −65.603 | −61.911 | −3.692 |  |
| Cu 22 | 3.00 | −66.375 | −62.648 | −3.726 |  |
| Ga 28 | 3.38 | −122.966 | −119.488 | −3.477 |  |
| Br 54 | 3.47 | −72.462 | −68.785 | −3.677 |  |
| Cu 23 | 3.59 | −65.126 | −61.773 | −3.353 |  |
| Br 55 | 3.62 | −72.236 | −68.874 | −3.362 |  |
| Br 56 | 3.90 | −71.562 | −68.172 | −3.390 |  |
| Na 14 | 4.24 | −55.974 | −52.282 | −3.692 |  |
| Ga 29 | 4.50 | −122.893 | −119.249 | −3.644 |  |
| Br 57 | 4.66 | −72.075 | −68.538 | −3.537 |  |
| Na 15 | 4.74 | −55.715 | −51.995 | −3.720 |  |
| Br 58 | 5.00 | −72.283 | −68.680 | −3.603 |  |
| Ga 30 | 5.47 | −122.704 | −118.816 | −3.888 |  |
| Br 60 | 5.66 | −71.791 | −68.654 | −3.136 |  |
| Br 59 | 5.66 | −71.588 | −68.157 | −3.431 |  |

The 23 inner atoms' mean shift is −3.818 eV, with a scatter of 0.113 about a slope that, if it went on, would drop 0.27 eV from the middle to a side.

So the crystal's valence top lies at 1.940 + (−3.818) = −1.878 eV on the slab's zero. The ionisation energy is 3.022 − (−1.878) = 4.900 eV, as the mean of 4.54 below and 5.26 above. The electron affinity is that less the gap, 4.900 − 1.608 = 3.292 eV.

At each point of the relaxation the driver returned the mean vacuum level and the held cores' mean potential, in eV.

| Point | Vacuum | Cores | Difference |
| --- | --- | --- | --- |
| 1 | 3.012 | −73.166 | 76.178 |
| 2 | 3.022 | −73.187 | 76.209 |

For both energies the error in eV is 0.113 for the inner cores' scatter, 0.268 for the field inside, 0.031 for the last step of the relaxation and 0.007 for the mesh, which combine as √(0.113² + 0.268² + 0.031² + 0.007²) = 0.293, with the mesh's taken from (0 1 −1). The slab's highest filled level lies 0.06 eV above the crystal's valence top. Within the atoms' spheres it is 68% Cu d, 22% Br p and 7% Ga s, with 17% on the 43% of the atoms that lie within 2.5 Å of the outermost. The slab's lowest empty level lies 0.10 eV above the crystal's conduction bottom. Within the atoms' spheres it is 30% Ga s, 20% Br p and 15% Ga p, with 32% on the 43% of the atoms that lie within 2.5 Å of the outermost.

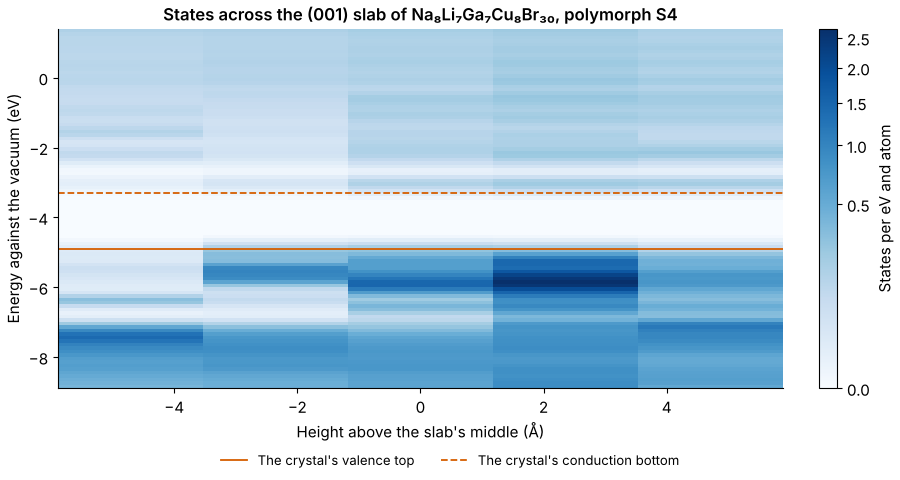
The density of states in slices across the (001) slab in r²SCAN+rVV10, counting only what lies within the atoms' spheres, with each atom shared between its two nearest slices. It comes from a 2×2×1 mesh with each level broadened by a Gaussian of 0.1 eV, so edges are blurred and a wide band can show false dips. The colour scale is stretched at its low end, so that faint states show.

These are the states per eV and atom near the edges, by slices of height in Å. Energies are in eV from the crystal's valence top.

| Energy | −5.9 to −3.5 | −3.5 to −1.2 | −1.2 to 1.2 | 1.2 to 3.5 | 3.5 to 5.9 |
| --- | --- | --- | --- | --- | --- |
| −2.34 | 0.937 | 0.482 | 0.354 | 0.766 | 1.057 |
| −2.14 | 0.229 | 0.142 | 0.197 | 0.707 | 1.018 |
| −1.94 | 0.009 | 0.011 | 0.094 | 0.370 | 0.324 |
| −1.74 | 0.015 | 0.014 | 0.319 | 0.790 | 0.430 |
| −1.54 | 0.256 | 0.073 | 0.299 | 0.849 | 0.400 |
| −1.34 | 0.148 | 0.065 | 0.355 | 1.122 | 0.371 |
| −1.14 | 0.013 | 0.100 | 1.143 | 1.989 | 0.557 |
| −0.94 | 0.020 | 0.588 | 1.473 | 2.669 | 0.769 |
| −0.74 | 0.038 | 0.961 | 1.014 | 2.200 | 0.762 |
| −0.54 | 0.060 | 0.963 | 0.649 | 1.383 | 0.474 |
| −0.34 | 0.019 | 0.332 | 0.655 | 1.452 | 0.445 |
| −0.14 | 0.020 | 0.327 | 0.363 | 0.620 | 0.269 |
| 0.06 | 0.010 | 0.149 | 0.185 | 0.167 | 0.071 |
| 0.26 | 0.000 | 0.007 | 0.011 | 0.009 | 0.004 |
| 0.46 | 0.000 | 0.000 | 0.000 | 0.000 | 0.000 |
| 0.66 | 0.000 | 0.000 | 0.000 | 0.000 | 0.000 |
| 0.86 | 0.000 | 0.000 | 0.000 | 0.000 | 0.000 |
| 1.06 | 0.000 | 0.000 | 0.000 | 0.000 | 0.000 |
| 1.26 | 0.000 | 0.000 | 0.000 | 0.000 | 0.000 |
| 1.46 | 0.000 | 0.000 | 0.001 | 0.002 | 0.001 |
| 1.66 | 0.002 | 0.007 | 0.039 | 0.071 | 0.048 |
| 1.86 | 0.008 | 0.034 | 0.151 | 0.222 | 0.197 |
| 2.06 | 0.002 | 0.010 | 0.044 | 0.062 | 0.056 |
| 2.26 | 0.001 | 0.001 | 0.006 | 0.010 | 0.007 |
| 2.46 | 0.013 | 0.011 | 0.054 | 0.091 | 0.058 |
| 2.66 | 0.089 | 0.037 | 0.140 | 0.233 | 0.207 |
| 2.86 | 0.064 | 0.041 | 0.161 | 0.197 | 0.207 |
| 3.06 | 0.031 | 0.033 | 0.133 | 0.165 | 0.123 |
| 3.26 | 0.116 | 0.052 | 0.132 | 0.171 | 0.100 |
| 3.46 | 0.111 | 0.052 | 0.108 | 0.120 | 0.109 |
| 3.66 | 0.067 | 0.049 | 0.132 | 0.188 | 0.169 |
| 3.86 | 0.097 | 0.070 | 0.177 | 0.198 | 0.170 |
| 4.05 | 0.097 | 0.077 | 0.158 | 0.190 | 0.180 |

### The (0 1 −1) face

The slab has 60 atoms in 1 repeat of the crystal, and as cut is 10.4 Å thick. No thicker one was run in DFT.

This is VASP's electrostatic energy of an electron, averaged over planes, on the slab's own zero. Each pair is a height above the slab's middle in Å and the energy in eV.

```
−12.10 2.473; −11.60 2.473; −11.10 2.473; −10.60 2.473; −10.10 2.473; −9.60 2.473; −9.10 2.473; −8.60 2.472; −8.10 2.472; −7.60 2.469; −7.10 2.454; −6.60 2.380; −6.10 2.008; −5.60 0.095; −5.10 −3.047; −4.60 −3.686; −4.10 −2.763; −3.60 −4.994; −3.10 −6.653; −2.60 −5.935; −2.10 −6.768; −1.60 −5.401; −1.10 −2.773; −0.60 −2.819; −0.10 −4.262; 0.40 −3.648; 0.90 −3.896; 1.40 −5.840; 1.90 −5.053; 2.40 −2.222; 2.90 −1.850; 3.40 −1.970; 3.90 −1.918; 4.40 −3.532; 4.90 −3.177; 5.40 −0.134; 5.90 2.687; 6.40 3.442; 6.90 3.600; 7.40 3.632; 7.90 3.639; 8.40 3.641; 8.90 3.642; 9.40 3.642; 9.90 3.642; 10.40 3.643; 10.90 3.643; 11.40 3.643; 11.90 3.643
```

The vacuum level, read 1.5 Å from the cell's edge, is 2.473 eV below the slab and 3.643 above it. It changes by 0.000 eV over the next 0.7 Å inward.

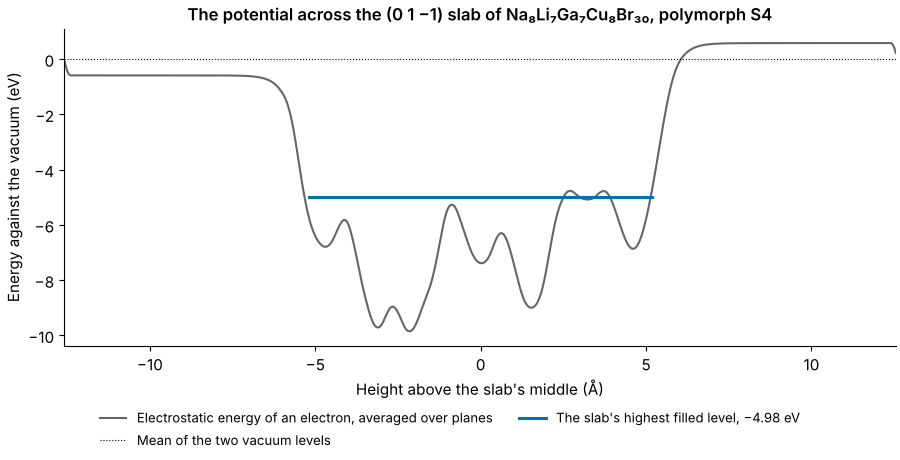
The potential across the (0 1 −1) slab in r²SCAN+rVV10, with the slab's own highest filled level. The step at the cell's edge is the dipole correction.

VASP printed the potential at each atom's core, and the levels at the k-points of the slab's highest filled one and its lowest empty one:

```
 average (electrostatic) potential at core
       1 -48.8901       2 -48.5111       3 -49.0406       4 -48.8652       5 -48.7305
       6 -47.7274       7 -48.0114       8 -57.0837       9 -57.0944      10 -56.3971
      11 -56.1956      12 -56.5464      13 -55.3857      14 -56.0643      15 -56.9366
      16 -67.3641      17 -67.3608      18 -66.7837      19 -65.6128      20 -65.6058
      21 -65.8670      22 -64.8905      23 -65.3617      24-124.0279      25-124.1953
      26-124.2151      27-123.7979      28-123.1203      29-123.4422      30-123.2728
      31 -73.2440      32 -73.1903      33 -72.1217      34 -72.9469      35 -73.2398
      36 -73.4157      37 -72.9575      38 -73.3830      39 -72.6739      40 -72.9746
      41 -73.3201      42 -73.2909      43 -73.3458      44 -73.4556      45 -72.8198
      46 -72.6443      47 -72.8846      48 -72.2971      49 -72.1016      50 -72.1290
      51 -71.8694      52 -72.6451      53 -72.5502      54 -72.8826      55 -72.5414
      56 -71.9576      57 -71.6990      58 -70.8830      59 -71.0358      60 -72.4177

 k-point     2 :       0.5000    0.0000    0.0000
  band No.  band energies     occupation 
    231      -2.2877      2.00000
    232      -2.1413      2.00000
    233      -1.9192      2.00000
    234      -1.4142      0.00000
    235      -0.8319      0.00000
    236      -0.4801      0.00000

 k-point     3 :       0.0000    0.5000    0.0000
  band No.  band energies     occupation 
    231      -2.2881      2.00000
    232      -2.1477      2.00000
    233      -1.9362      2.00000
    234      -1.5092      0.00000
    235      -0.8798      0.00000
    236      -0.4176      0.00000
```

The potential at each atom's core, in eV, is compared with that at the same site of the crystal. The atoms marked as inner give the shift between the two zeros, and the others show how far the face's influence reaches.

| Atom | Height (Å) | In the slab | In the crystal | Shift | Inner |
| --- | --- | --- | --- | --- | --- |
| Br 31 | −4.98 | −73.244 | −68.557 | −4.687 |  |
| Br 32 | −4.95 | −73.190 | −68.706 | −4.484 |  |
| Br 33 | −4.95 | −72.122 | −68.293 | −3.829 |  |
| Br 34 | −4.80 | −72.947 | −68.785 | −4.162 |  |
| Br 35 | −4.73 | −73.240 | −68.874 | −4.366 |  |
| Li 3 | −3.68 | −49.041 | −44.533 | −4.507 |  |
| Li 1 | −3.64 | −48.890 | −44.507 | −4.383 |  |
| Na 8 | −3.63 | −57.084 | −52.203 | −4.881 |  |
| Ga 25 | −3.54 | −124.195 | −119.249 | −4.947 |  |
| Na 9 | −3.52 | −57.094 | −52.011 | −5.083 |  |
| Ga 24 | −3.31 | −124.028 | −119.488 | −4.540 |  |
| Ga 26 | −3.22 | −124.215 | −119.032 | −5.183 |  |
| Li 2 | −3.21 | −48.511 | −44.276 | −4.236 |  |
| Cu 16 | −3.21 | −67.364 | −61.773 | −5.591 |  |
| Ga 27 | −2.95 | −123.798 | −119.112 | −4.686 |  |
| Br 36 | −2.61 | −73.416 | −68.680 | −4.736 |  |
| Br 37 | −2.57 | −72.957 | −68.372 | −4.585 |  |
| Cu 17 | −2.47 | −67.361 | −62.648 | −4.712 |  |
| Br 38 | −1.96 | −73.383 | −68.365 | −5.018 | yes |
| Br 39 | −1.95 | −72.674 | −68.127 | −4.547 | yes |
| Br 40 | −1.92 | −72.975 | −68.225 | −4.750 | yes |
| Br 41 | −1.78 | −73.320 | −68.414 | −4.906 | yes |
| Br 42 | −1.76 | −73.291 | −68.538 | −4.753 | yes |
| Br 43 | −1.59 | −73.346 | −68.723 | −4.622 | yes |
| Cu 18 | −1.58 | −66.784 | −62.207 | −4.577 | yes |
| Br 44 | −0.79 | −73.456 | −68.703 | −4.753 | yes |
| Na 10 | −0.27 | −56.397 | −51.831 | −4.566 | yes |
| Li 4 | −0.25 | −48.865 | −44.351 | −4.514 | yes |
| Li 5 | −0.18 | −48.730 | −44.356 | −4.375 | yes |
| Br 45 | −0.16 | −72.820 | −68.729 | −4.091 | yes |
| Na 11 | −0.11 | −56.196 | −51.870 | −4.326 | yes |
| Cu 19 | 0.07 | −65.613 | −61.427 | −4.186 | yes |
| Na 12 | 0.07 | −56.546 | −52.282 | −4.265 | yes |
| Ga 28 | 0.10 | −123.120 | −118.816 | −4.305 | yes |
| Ga 29 | 0.36 | −123.442 | −119.094 | −4.348 | yes |
| Cu 20 | 0.88 | −65.606 | −61.283 | −4.323 | yes |
| Br 46 | 1.35 | −72.644 | −68.407 | −4.237 | yes |
| Br 47 | 1.37 | −72.885 | −68.541 | −4.344 | yes |
| Br 48 | 1.37 | −72.297 | −68.103 | −4.195 | yes |
| Br 49 | 1.41 | −72.102 | −68.157 | −3.945 | yes |
| Br 50 | 1.60 | −72.129 | −68.244 | −3.885 | yes |
| Br 51 | 1.67 | −71.869 | −68.172 | −3.698 | yes |
| Br 52 | 1.79 | −72.645 | −68.956 | −3.689 | yes |
| Br 53 | 1.89 | −72.550 | −68.615 | −3.935 | yes |
| Br 54 | 2.42 | −72.883 | −68.794 | −4.088 |  |
| Li 6 | 2.93 | −47.727 | −44.604 | −3.123 |  |
| Br 55 | 2.96 | −72.541 | −68.785 | −3.756 |  |
| Cu 23 | 3.21 | −65.362 | −61.108 | −4.253 |  |
| Li 7 | 3.29 | −48.011 | −44.309 | −3.702 |  |
| Cu 21 | 3.34 | −65.867 | −61.911 | −3.956 |  |
| Na 15 | 3.56 | −56.937 | −52.324 | −4.612 |  |
| Na 14 | 3.63 | −56.064 | −52.059 | −4.006 |  |
| Na 13 | 3.70 | −55.386 | −51.995 | −3.390 |  |
| Ga 30 | 4.37 | −123.273 | −119.093 | −4.180 |  |
| Cu 22 | 4.52 | −64.891 | −61.413 | −3.477 |  |
| Br 56 | 4.54 | −71.958 | −68.130 | −3.827 |  |
| Br 58 | 4.70 | −70.883 | −68.654 | −2.229 |  |
| Br 57 | 4.83 | −71.699 | −68.538 | −3.161 |  |
| Br 59 | 4.96 | −71.036 | −68.839 | −2.196 |  |
| Br 60 | 5.11 | −72.418 | −68.565 | −3.853 |  |

The 26 inner atoms' mean shift is −4.352 eV, with a scatter of 0.165 about a slope that, if it went on, would drop 1.19 eV from the middle to a side.

No band edges are taken from this face, since its two sides differ, and its middle holds a field of about 0.2 V/Å, in a slab 10 Å thick. Its own highest filled level lies 4.39 and 5.56 eV under the vacuum below and above.

### The alignment

| Face | Ionisation energy, r²SCAN+rVV10 (eV) | Electron affinity (eV) |
| --- | --- | --- |
| (1 −2 0) | 5.04 | 3.44 |
| (001) | 4.90 | 3.29 |

In r²SCAN+rVV10 the (1 −2 0) slab has a filled level 0.23 eV above the valence top, with 96% of it on the outer 51% of the atoms.

By the Schottky–Mott rule a metal of work function Φ has a barrier of Φ less the affinity for electrons, and of the ionisation energy less Φ for holes. A negative barrier means that carriers spill in. Real interfaces have states of their own, which draw the barriers toward a common value. The metals' work functions come from (111) slabs, calculated in r²SCAN+rVV10 by the same method. For each, the Fermi level and the planar average were:

```
Al, 9 layers, 20×20×1 mesh

 E-fermi :   4.0038     XC(G=0):  -7.6679     alpha+bet : -9.9940

−14.64 8.146; −13.14 8.146; −11.64 8.032; −10.14 3.371; −8.64 −3.695; −7.14 −11.490; −5.64 3.044; −4.14 −6.661; −2.64 −9.401; −1.14 3.188; 0.36 −9.142; 1.86 −6.858; 3.36 3.047; 4.86 −11.383; 6.36 −4.547; 7.86 2.814; 9.36 −13.411; 10.86 7.278; 12.36 8.130; 13.86 8.147; 15.36 8.145
```

So Al has 8.146 − (4.004) = 4.14 eV.

```
Ag, 9 layers, 20×20×1 mesh

 E-fermi :   3.0705     XC(G=0):  -8.9833     alpha+bet : -6.3007

−15.12 7.538; −13.62 7.537; −12.12 7.489; −10.62 5.384; −9.12 −10.134; −7.62 −4.396; −6.12 2.654; −4.62 −13.264; −3.12 0.235; −1.62 −0.237; −0.12 −13.071; 1.38 2.918; 2.88 −5.026; 4.38 −9.917; 5.88 3.656; 7.38 −9.875; 8.88 −4.741; 10.38 3.585; 11.88 7.450; 13.38 7.536; 14.88 7.538
```

So Ag has 7.538 − (3.070) = 4.47 eV.

```
Cu, 10 layers, 22×22×1 mesh

 E-fermi :   1.7365     XC(G=0):  -9.4817     alpha+bet : -7.3724

−14.81 6.679; −13.31 6.674; −11.81 6.627; −10.31 4.255; −8.81 −5.879; −7.31 −8.695; −5.81 −1.137; −4.31 0.255; −2.81 −7.567; −1.31 −7.301; 0.19 0.661; 1.69 −1.623; 3.19 −9.003; 4.69 −5.147; 6.19 1.355; 7.69 −3.765; 9.19 −9.046; 10.69 5.743; 12.19 6.656; 13.69 6.675; 15.19 6.680
```

So Cu has 6.679 − (1.736) = 4.94 eV.

```
Pt, 9 layers, 20×20×1 mesh

 E-fermi :   4.3449     XC(G=0): -10.1580     alpha+bet : -9.2344

−14.69 10.172; −13.19 10.170; −11.69 10.127; −10.19 6.765; −8.69 −10.223; −7.19 −10.721; −5.69 3.965; −4.19 −12.144; −2.69 −10.215; −1.19 3.995; 0.31 −12.902; 1.81 −9.117; 3.31 3.831; 4.81 −13.684; 6.31 −8.427; 7.81 4.113; 9.31 −14.334; 10.81 9.616; 12.31 10.164; 13.81 10.171; 15.31 10.172
```

So Pt has 10.172 − (4.345) = 5.83 eV.

The barriers are those on (1 −2 0), as the mean of its two sides, in r²SCAN+rVV10, whose ionisation energy is 5.04 eV and affinity 3.44 eV. Another face's differ as its edges do.

| Metal | Φ on (111) (eV) | Barrier for electrons (eV) | Barrier for holes (eV) |
| --- | --- | --- | --- |
| Al | 4.14 | 0.71 | 0.90 |
| Ag | 4.47 | 1.03 | 0.58 |
| Cu | 4.94 | 1.51 | 0.10 |
| Pt | 5.83 | 2.39 | −0.78 |

### Wall times

VASP, r²SCAN+rVV10: the crystal of 60 atoms on a 3×2×2 mesh took 78 minutes on a machine with 16 CPU cores.

### Result

On (1 −2 0), the lowest of the faces that give band edges in DFT, the ionisation energy is 5.04 ± 0.17 eV and the electron affinity 3.44 ± 0.17 eV in r²SCAN+rVV10, with a gap of 1.61 eV. These are the means of its two unlike sides. The error in eV is 0.115 for the inner cores' scatter, 0.127 for the field inside, 0.004 for the last step of the relaxation and 0.007 for the mesh, which combine as √(0.115² + 0.127² + 0.004² + 0.007²) = 0.172, and leaves out the functional's own. In r²SCAN+rVV10 they are 4.90 and 3.29 eV on (001).

By the Schottky–Mott rule, which ignores the interface's own states, the barrier for electrons from Al is 0.71 eV, and that for holes from Pt is none. Water's redox levels weren't simulated, so nothing is claimed about splitting it.

### Limits

The faces are clean and in vacuum. Water, adsorbates or another termination add dipoles, which would move these levels. Spin–orbit coupling is left out, and would move an edge that lies on a heavy element. (0 1 −1) gives no band edges, since its two sides differ, and its middle holds a field of about 0.2 V/Å, in a slab 10 Å thick. There is no hybrid correction, since its run on the slab didn't finish, so the gap is probably too narrow and the ionisation energy too small.

## Adsorption of small molecules on Na₈Li₇Ga₇Cu₈Br₃₀, polymorph S4

### Set-up

The slabs are cut from polymorph S4, as DFT relaxed it. Its indices are those of the surface energies.

The adsorption energy is E = E_both − E_slab − E_molecule, which is negative where the molecule binds. It bears on how the crystal takes to air, and on its use as a sensor or a catalyst.

The face is (0 1 −1), on its best cut. It is the upper side of the (0 1 −1) slab, whose other side differs and isn't searched. It is in a slab of 60 atoms whose surface cell is 10.61 by 14.04 Å at 110.4°, with one molecule in it. The sites are searched in PET-MAD, an open machine-learned potential trained on r²SCAN, with the D3 dispersion correction added. In each try the molecule is turned at random, lowered at a random place until it touches, and relaxed together with 24 of the slab's atoms. Those over 4 Å under the top are held. Water is also started split, as OH and H. A molecule counts as split if its own bonds have changed. After each try the molecule is taken away and the face relaxed again. If that lies over 0.05 eV under the clean face, the molecule has also set off a change of the face, and E_slab is the changed face's energy. A try doesn't count if it gains over 6 eV, if it only swaps an H with the slab, or if the molecule or a piece of it ends over 4.5 Å from the slab.

### The search

PET-MAD returned −203.9017 eV for the clean slab, and the following for the molecules alone.

| Molecule | Energy (eV) | Bonds (Å) |
| --- | --- | --- |
| H₂O | −15.3019 | O–H 0.96, O–H 0.96 |
| CO₂ | −24.7570 | C–O 1.16, C–O 1.16 |
| CO | −16.0395 | O–C 1.13 |
| NH₃ | −20.7768 | N–H 1.01, N–H 1.01, N–H 1.01 |

#### H₂O

The contacts are the shortest distance from each of the molecule's elements to the slab, and name the molecule's atom first. The height is its mean above the face's outermost atom.

| Started | Ended | Energy (eV) | E_slab (eV) | Adsorption energy (eV) | Its bonds (Å) | Closest contacts (Å) | Height (Å) | Face's largest move (Å) | Counts |
| --- | --- | --- | --- | --- | --- | --- | --- | --- | --- |
| whole | whole | −220.3989 | −203.9017 | −1.195 | O–H 0.96, O–H 0.98 | O–Li 2.06, H–Br 2.38 | −0.35 | 1.24 | yes, though still falling |
| split | whole | −220.3110 | −203.9017 | −1.107 | O–H 0.98, O–H 0.98 | O–Li 2.02, H–Li 2.32 | −1.29 | 1.01 | yes |
| whole | whole | −220.3077 | −203.9017 | −1.104 | O–H 0.96, O–H 0.98 | O–Li 2.07, H–Li 2.40 | −0.25 | 0.60 | yes |
| whole | whole | −220.3064 | −203.9017 | −1.103 | O–H 0.97, O–H 0.98 | O–Li 2.08, H–Li 2.39 | −0.24 | 0.55 | yes |
| whole | whole | −220.1601 | −203.9017 | −0.956 | O–H 0.96, O–H 0.98 | O–Na 2.26, H–Br 2.43 | −0.08 | 0.36 | yes |
| whole | whole | −220.1592 | −203.9017 | −0.956 | O–H 0.96, O–H 0.98 | O–Na 2.28, H–Br 2.41 | −0.06 | 0.43 | yes |
| whole | whole | −220.1304 | −203.9017 | −0.927 | O–H 0.97, O–H 0.97 | O–Li 2.15, H–Li 2.43 | −0.11 | 0.51 | yes |
| whole | whole | −220.0433 | −203.9017 | −0.840 | O–H 0.96, O–H 0.98 | H–Br 2.41, O–Na 2.44 | −0.29 | 1.95 | yes |
| whole | whole | −220.1220 | −204.0547 | −0.765 | O–H 0.96, O–H 0.97 | O–Na 2.23, H–Br 2.45 | 0.31 | 1.48 | yes |
| whole | whole | −219.9294 | −203.9017 | −0.726 | O–H 0.96, O–H 0.98 | O–Ga 2.23, H–Br 2.42 | 0.28 | 0.29 | yes |
| whole | whole | −219.9145 | −203.9017 | −0.711 | O–H 0.97, O–H 0.98 | O–Ga 2.21, H–Br 2.53 | 0.40 | 0.62 | yes |
| split | whole | −219.8500 | −203.9017 | −0.646 | O–H 0.97, O–H 0.98 | O–Li 2.09, H–Br 2.33 | −1.55 | 1.54 | yes |
| split | whole | −219.8179 | −203.9017 | −0.614 | O–H 0.98, O–H 0.99 | O–Cu 1.91, H–Br 2.35 | −0.95 | 1.84 | yes |
| whole | whole | −219.7710 | −203.9017 | −0.567 | O–H 0.97, O–H 0.97 | O–Ga 2.18, H–Ga 2.66 | 0.50 | 0.52 | yes |
| split | whole | −219.7172 | −203.9017 | −0.514 | O–H 0.97, O–H 0.97 | O–Na 2.21, H–Br 2.37 | −0.29 | 1.77 | yes |
| split | whole | −219.6273 | −203.9017 | −0.424 | O–H 0.96, O–H 0.97 | O–Ga 2.35, H–Br 2.70 | 0.23 | 0.57 | yes, though still falling |
| whole | whole | −219.5735 | −203.9017 | −0.370 | O–H 0.96, O–H 0.97 | O–Na 2.36, H–Br 2.52 | 1.68 | 1.02 | yes |
| split | whole | −219.6794 | −204.0611 | −0.316 | O–H 0.96, O–H 0.99 | O–Cu 1.90, H–Br 2.18 | 1.21 | 2.36 | yes, though still falling |
| whole | whole | −219.4894 | −203.9017 | −0.286 | O–H 0.96, O–H 0.97 | O–Cu 2.29, H–Cu 2.51 | 2.14 | 0.27 | yes |
| whole | whole | −219.4057 | −203.9017 | −0.202 | O–H 0.96, O–H 0.96 | H–Br 2.90, O–Br 3.65 | 1.87 | 0.14 | yes |
| split | split | −219.3002 | −203.9537 | −0.045 | O–H 0.96 | H–Br 1.45, O–Ga 1.84 | −0.33 | 2.52 | yes |
| split | split | −219.0961 | −203.9979 | 0.204 | O–H 0.96 | H–Br 1.67, O–Li 1.85 | −0.48 | 1.14 | yes, though still falling |
| split | split | −218.7976 | −203.9017 | 0.406 | O–H 0.96 | H–Br 1.47, O–Li 1.82 | −0.97 | 1.49 | yes |
| split | split | −218.6413 | −203.9017 | 0.562 | O–H 0.96 | H–Br 1.46, O–Ga 1.84 | −0.50 | 3.59 | yes, though still falling |
| split | split | −218.0833 | −203.9017 | 1.120 | O–H 0.96 | H–Cu 1.46, O–Cu 1.80 | −0.39 | 1.58 | yes |
| split | split | −217.3629 | −203.9017 | 1.841 | O–H 0.96 | H–Cu 1.52, O–Cu 1.85 | −0.05 | 1.71 | yes |
| split | split | −217.1262 | −204.0535 | 2.229 | O–H 0.96 | H–Br 1.47, O–Li 1.79 | −1.51 | 2.00 | yes, though still falling |
| split | split | −215.9752 | −203.9017 | 3.228 | O–H 1.01 | H–Cu 1.53, O–Br 1.85 | −0.41 | 1.56 | yes |

#### CO₂

| Started | Ended | Energy (eV) | E_slab (eV) | Adsorption energy (eV) | Its bonds (Å) | Closest contacts (Å) | Height (Å) | Face's largest move (Å) | Counts |
| --- | --- | --- | --- | --- | --- | --- | --- | --- | --- |
| whole | whole | −229.3717 | −203.9017 | −0.713 | C–O 1.15, C–O 1.16 | O–Na 2.32, C–Na 3.45 | 0.32 | 0.15 | yes |
| whole | whole | −229.2963 | −203.9017 | −0.638 | C–O 1.15, C–O 1.16 | O–Na 2.39, C–Br 3.41 | −0.32 | 1.24 | yes |
| whole | whole | −229.2803 | −203.9017 | −0.622 | C–O 1.15, C–O 1.17 | O–Na 2.41, C–Na 3.35 | 0.76 | 0.14 | yes |
| whole | whole | −229.1513 | −203.9017 | −0.493 | C–O 1.15, C–O 1.16 | O–Na 2.31, C–Li 3.21 | 0.10 | 0.29 | yes |
| whole | whole | −229.2751 | −204.0548 | −0.463 | C–O 1.15, C–O 1.16 | O–Na 2.32, C–Na 3.26 | 1.98 | 1.40 | yes |
| whole | whole | −228.9980 | −203.9017 | −0.339 | C–O 1.16, C–O 1.17 | O–Ga 2.83, C–Br 3.55 | 1.77 | 0.17 | yes |
| whole | whole | −228.9653 | −203.9017 | −0.307 | C–O 1.16, C–O 1.16 | O–Na 3.44, C–Br 3.47 | 2.45 | 0.11 | yes |
| whole | whole | −228.9467 | −203.9017 | −0.288 | C–O 1.16, C–O 1.16 | C–Br 3.56, O–Br 3.66 | 2.51 | 0.12 | yes |
| whole | whole | −228.9444 | −203.9017 | −0.286 | C–O 1.16, C–O 1.16 | O–Na 3.52, C–Br 3.56 | 2.61 | 0.16 | yes |
| whole | whole | −228.9431 | −203.9017 | −0.284 | C–O 1.16, C–O 1.16 | O–Cu 3.41, C–Cu 3.49 | 2.93 | 0.15 | yes |
| whole | whole | −228.9346 | −203.9017 | −0.276 | C–O 1.16, C–O 1.16 | O–Ga 3.19, C–Br 3.43 | 3.01 | 0.13 | yes |
| whole | whole | −228.9316 | −203.9017 | −0.273 | C–O 1.16, C–O 1.16 | O–Cu 3.20, C–Cu 3.38 | 2.82 | 0.23 | yes |
| whole | whole | −228.9138 | −203.9017 | −0.255 | C–O 1.16, C–O 1.16 | C–Br 3.61, O–Br 3.70 | 2.76 | 0.13 | yes |
| whole | whole | −228.9006 | −203.9017 | −0.242 | C–O 1.16, C–O 1.16 | C–Br 3.60, O–Br 3.70 | 2.90 | 0.12 | yes |

#### CO

| Started | Ended | Energy (eV) | E_slab (eV) | Adsorption energy (eV) | Its bonds (Å) | Closest contacts (Å) | Height (Å) | Face's largest move (Å) | Counts |
| --- | --- | --- | --- | --- | --- | --- | --- | --- | --- |
| whole | whole | −221.1347 | −203.9017 | −1.193 | O–C 1.13 | C–Cu 1.81, O–Cu 2.93 | 0.32 | 2.24 | yes |
| whole | whole | −220.7444 | −203.9017 | −0.803 | O–C 1.13 | C–Cu 1.82, O–Cu 2.95 | 1.13 | 1.38 | yes |
| whole | whole | −220.3881 | −203.9017 | −0.447 | O–C 1.12 | C–Na 2.66, O–Cu 3.57 | 0.43 | 0.09 | yes |
| whole | whole | −220.3353 | −203.9017 | −0.394 | O–C 1.12 | C–Na 2.62, O–Na 3.73 | 0.64 | 0.12 | yes |
| whole | whole | −220.2939 | −203.9017 | −0.353 | O–C 1.13 | O–Na 2.50, C–Br 3.32 | −0.03 | 0.36 | yes |
| whole | whole | −220.2663 | −203.9017 | −0.325 | O–C 1.13 | O–Na 2.51, C–Li 3.43 | 0.27 | 0.14 | yes |
| whole | whole | −220.2337 | −203.9017 | −0.293 | O–C 1.12 | C–Ga 2.74, O–Ga 3.86 | 1.92 | 0.22 | yes |
| whole | whole | −220.0966 | −203.9017 | −0.155 | O–C 1.13 | C–Br 3.61, O–Br 3.92 | 2.70 | 0.07 | yes |
| whole | whole | −220.0849 | −203.9017 | −0.144 | O–C 1.13 | O–Na 3.61, C–Br 3.62 | 2.33 | 0.14 | yes |
| whole | whole | −220.0796 | −203.9017 | −0.138 | O–C 1.13 | C–Br 3.62, O–Br 3.71 | 2.59 | 0.11 | yes |
| whole | whole | −220.0679 | −203.9017 | −0.127 | O–C 1.13 | C–Cu 3.28, O–Cu 3.76 | 3.00 | 0.20 | yes |
| whole | whole | −220.0656 | −203.9017 | −0.124 | O–C 1.13 | C–Br 3.64, O–Br 3.87 | 2.72 | 0.11 | yes |
| whole | whole | −220.0622 | −203.9017 | −0.121 | O–C 1.13 | C–Br 3.59, O–Br 3.75 | 2.57 | 0.10 | yes |
| whole | whole | −220.0610 | −203.9017 | −0.120 | O–C 1.13 | C–Br 3.50, O–Br 3.74 | 2.76 | 0.12 | yes |

#### NH₃

| Started | Ended | Energy (eV) | E_slab (eV) | Adsorption energy (eV) | Its bonds (Å) | Closest contacts (Å) | Height (Å) | Face's largest move (Å) | Counts |
| --- | --- | --- | --- | --- | --- | --- | --- | --- | --- |
| whole | whole | −226.1607 | −204.1576 | −1.226 | N–H 1.01, N–H 1.01, N–H 1.02 | N–Ga 2.11, H–Br 2.60 | 0.27 | 2.35 | yes |
| whole | whole | −225.8788 | −203.9017 | −1.200 | N–H 1.01, N–H 1.01, N–H 1.02 | N–Ga 2.14, H–Br 2.64 | 0.31 | 2.07 | yes |
| whole | whole | −225.6466 | −203.9017 | −0.968 | N–H 1.01, N–H 1.01, N–H 1.01 | N–Na 2.37, H–Na 2.86 | 0.22 | 0.19 | yes |
| whole | whole | −225.6346 | −203.9017 | −0.956 | N–H 1.01, N–H 1.02, N–H 1.02 | N–Na 2.42, H–Br 2.83 | 0.34 | 0.23 | yes |
| whole | whole | −225.5910 | −203.9017 | −0.913 | N–H 1.01, N–H 1.02, N–H 1.02 | N–Li 2.08, H–Li 2.40 | −0.04 | 1.08 | yes |
| whole | whole | −225.6183 | −204.0555 | −0.786 | N–H 1.01, N–H 1.01, N–H 1.01 | N–Na 2.38, H–Br 2.77 | 0.93 | 1.49 | yes |
| whole | whole | −224.8731 | −203.9017 | −0.195 | N–H 1.01, N–H 1.01, N–H 1.01 | H–Br 3.15, N–Br 3.59 | 2.54 | 0.13 | yes |
| whole | whole | −224.8712 | −203.9017 | −0.193 | N–H 1.01, N–H 1.01, N–H 1.01 | H–Br 3.08, N–Br 3.82 | 2.57 | 0.12 | yes |
| whole | whole | −224.8391 | −203.9017 | −0.161 | N–H 1.01, N–H 1.01, N–H 1.01 | H–Br 3.09, N–Br 4.09 | 2.96 | 0.08 | yes |
| whole | whole | −224.8366 | −203.9017 | −0.158 | N–H 1.01, N–H 1.01, N–H 1.01 | H–Br 3.17, N–Br 4.14 | 3.41 | 0.17 | yes |
| whole | whole | −224.8254 | −203.9017 | −0.147 | N–H 1.01, N–H 1.01, N–H 1.01 | H–Br 3.18, N–Br 3.55 | 2.76 | 0.19 | yes |
| whole | whole | −224.8247 | −203.9017 | −0.146 | N–H 1.01, N–H 1.01, N–H 1.01 | H–Br 3.10, N–Cu 3.91 | 3.26 | 0.17 | yes |
| whole | whole | −224.8103 | −203.9017 | −0.132 | N–H 1.01, N–H 1.01, N–H 1.01 | H–Br 3.20, N–Br 3.87 | 2.76 | 0.14 | yes |
| whole | whole | −224.7690 | −203.9017 | −0.091 | N–H 1.01, N–H 1.01, N–H 1.01 | H–Br 3.16, N–Br 4.08 | 3.58 | 0.13 | yes |

For the most strongly bound try, NH₃, E = −226.1607 − (−204.1576) − (−20.7768) = −1.226 eV. The whole search took 10 minutes on a machine with 60 CPU cores.

### The check in DFT

These lowest tries are run as they are in r²SCAN+rVV10, with a dipole correction, a 600 eV cutoff and a 2×1×1 mesh. Forces remain, since DFT relaxes nothing here and the held atoms never moved. For the clean slab VASP printed:

```
       N       E                     dE             d eps       ncg     rms          rms(c)
DAV:   1    -0.667230600687E+03   -0.66723E+03   -0.76239E-02  1560   0.197E+00    0.910E-01
DAV:   2    -0.667223518985E+03    0.70817E-02   -0.97819E-02  1368   0.256E+00    0.657E-01
DAV:   3    -0.667221778025E+03    0.17410E-02   -0.18565E-02  1384   0.986E-01    0.210E-01
DAV:   4    -0.667221849263E+03   -0.71237E-04   -0.35739E-03  1648   0.184E-01    0.356E-01
DAV:   5    -0.667222226445E+03   -0.37718E-03   -0.11433E-03  1304   0.172E-01    0.544E-01
DAV:   6    -0.667221756552E+03    0.46989E-03   -0.68311E-04  1184   0.199E-01    0.316E-01
DAV:   7    -0.667221712333E+03    0.44219E-04   -0.61933E-04  1600   0.645E-02    0.222E-01
DAV:   8    -0.667221717438E+03   -0.51054E-05   -0.59650E-05   888   0.303E-02
   1 F= -.66722172E+03 E0= -.66722172E+03  d E =-.645240E-11

  FREE ENERGIE OF THE ION-ELECTRON SYSTEM (eV)
  ---------------------------------------------------
  free  energy   TOTEN  =      -667.22171744 eV

  energy  without entropy=     -667.22171744  energy(sigma->0) =     -667.22171744

 dipolmoment           0.000000      0.000000      0.949880 electrons x Angstroem
```

With NH₃:

```
       N       E                     dE             d eps       ncg     rms          rms(c)
DAV:   1    -0.688877677014E+03   -0.68888E+03   -0.94002E-03  1416   0.754E-01    0.329E-01
DAV:   2    -0.688876695827E+03    0.98119E-03   -0.12103E-02  1336   0.942E-01    0.241E-01
DAV:   3    -0.688876443553E+03    0.25227E-03   -0.21366E-03  1208   0.326E-01    0.786E-02
DAV:   4    -0.688876447314E+03   -0.37615E-05   -0.44376E-04  1216   0.636E-02    0.130E-01
DAV:   5    -0.688876525538E+03   -0.78224E-04   -0.15502E-04  1032   0.716E-02    0.203E-01
DAV:   6    -0.688876411384E+03    0.11415E-03   -0.10586E-04   960   0.740E-02    0.109E-01
DAV:   7    -0.688876377059E+03    0.34325E-04   -0.55247E-05   896   0.328E-02    0.632E-02
DAV:   8    -0.688876383603E+03   -0.65442E-05   -0.34887E-05   832   0.200E-02
   1 F= -.68887638E+03 E0= -.68887638E+03  d E =-.510433E-14

  FREE ENERGIE OF THE ION-ELECTRON SYSTEM (eV)
  ---------------------------------------------------
  free  energy   TOTEN  =      -688.87638360 eV

  energy  without entropy=     -688.87638360  energy(sigma->0) =     -688.87638360

 dipolmoment           0.000000      0.000000      0.707777 electrons x Angstroem

 POSITION                                       TOTAL-FORCE (eV/Angst)
 -----------------------------------------------------------------------------------
     -1.34029     12.89680     18.16251        -0.033115      0.105565     -0.018855
     -2.21938     11.47995     18.06090        -0.095604      0.005856      0.007855
     -1.23001     11.76056     19.34328        -0.020888      0.002322      0.161510
      5.77074      7.05747      9.21963         0.017029     -0.010618     -0.030339
      5.51536      3.69257      9.62199        -0.036707      0.002446      0.014764
      8.72591      4.51463      9.16112         0.014537     -0.006448      0.027292
      6.50720      5.10883     12.58273        -0.016246      0.007648      0.240849
     -0.84680      2.61301     12.65550        -0.005882      0.020707      0.139668
      7.34307      3.34453     15.71908         0.024532     -0.016617      0.052601
      0.77770      4.77447     16.06347        -0.024983      0.036425      0.077761
     -1.33345     11.89830     18.34509         0.076594     -0.100126     -0.054624
      1.26605      1.50713      9.18958         0.018146      0.009935      0.027875
      2.02121      6.08377      9.31420        -0.018406     -0.015439     -0.012625
      2.89246      3.66860     12.56434         0.002751     -0.077928     -0.229172
     -0.15807      6.44160     12.72369         0.053361     -0.116469      0.198007
     -3.12301      9.11035     12.90277        -0.132611     -0.027414      0.187798
     -2.34464      6.83232     16.34051         0.049305      0.050568      0.079149
      4.26521      5.51964     16.36927        -0.031900      0.022796      0.057726
      3.65169     11.74211     16.02834        -0.081065     -0.023245      0.101844
     -2.42818     10.25200      9.57669        -0.202255      0.077056     -0.017541
      1.96551     11.76573     10.36917         0.161250     -0.131193     -0.049413
      0.07275     13.01362     11.24978        -0.121273      0.318798      0.145823
      4.66632     11.98054     12.90220        -0.090258     -0.119147      0.041314
     -2.76387     12.92049     13.71248         0.027950     -0.152065      0.215488
      0.25967      8.75610     16.49890         0.016802      0.205889      0.135150
      5.35227      8.98727     16.50186        -0.038193      0.033993      0.034049
      3.09399      1.66225     15.82181         0.080001     -0.002762      0.041492
     -0.25929     11.28142      9.53215         0.045550      0.209531      0.071060
      3.25351     10.04583      9.31575         0.080373     -0.083520     -0.089350
     -1.09388      8.35528      9.55739         0.087268     -0.168780      0.084430
      8.08720      0.55857      9.83455         0.091115      0.106064      0.076362
      3.59012      7.97228     12.93252         0.098583      0.066478      0.497262
      5.89167      0.91236     13.19291        -0.019241     -0.233399      0.022687
      0.20702     10.89121     17.30643         0.035763     -0.241641      0.045998
      3.63688      8.06285      7.82357        -0.038341      0.086991      0.121372
     -0.50861      6.68540      7.87516        -0.016802      0.099869      0.096602
      6.56625      5.05645      7.87095         0.006289     -0.007566      0.066190
      9.21218      1.83324      7.99679        -0.006986     -0.002303      0.068553
     -2.39257     12.17934      8.10482         0.141080     -0.129605      0.090884
      5.91454      9.60908     10.26762        -0.019344     -0.027264     -0.052568
      3.86668      1.87802     10.29550        -0.019976      0.041360     -0.124739
      1.06944      8.26825     10.87404        -0.223299     -0.138344     -0.117044
      0.48051      4.16314     10.88509         0.097386     -0.030696     -0.311176
      4.44752      5.65960     10.90761        -0.060231     -0.116895      0.015741
      8.08884      6.69549     11.05144         0.228804      0.183308     -0.201233
      7.51023      2.96709     11.07344         0.045904     -0.042581     -0.000987
     10.34010      0.34866     11.24153        -0.279409     -0.018832     -0.124473
     -1.77275     11.51272     12.03729         0.114862      0.136005     -0.362986
      2.50976     11.03248     12.67055         0.018613      0.081602     -0.215376
      1.28035      1.92276     14.05741        -0.024449      0.052175     -0.097671
      5.26676      3.29335     14.10339        -0.026084      0.045290     -0.048243
      2.23595      5.81249     14.19704         0.057969      0.098276     -0.107669
      6.02876      7.01950     14.24003        -0.054595      0.006163     -0.097447
     -1.45061      4.54204     14.40088         0.000444     -0.003441     -0.056902
     -0.76443      8.63885     14.33231        -0.114867     -0.097800     -0.227752
      6.16752     11.26562     14.57401         0.053391      0.021171     -0.100064
      8.07867      1.03072     14.51610         0.032679     -0.003973      0.007508
     -0.54057     12.92058     15.27699        -0.124629      0.101915     -0.130070
      3.17819      8.94345     15.87398         0.022575     -0.078692     -0.184222
      2.52320      3.31667     17.31963        -0.014492      0.050700     -0.044413
      0.29673      6.68740     17.60710        -0.020084     -0.163102     -0.052778
      6.68669      4.77261     17.52307         0.012060     -0.039381     -0.077717
     -3.37069      9.17362     17.69414         0.062426     -0.017762     -0.009127
      1.93214     12.36137     18.20974         0.136823      0.158143     -0.006089
 -----------------------------------------------------------------------------------
    total drift:                                0.070762     -0.012211     -0.084903
```

For NH₃ alone:

```
  FREE ENERGIE OF THE ION-ELECTRON SYSTEM (eV)
  ---------------------------------------------------
  free  energy   TOTEN  =       -20.19720939 eV

  energy  without entropy=      -20.19720939  energy(sigma->0) =      -20.19720939
```

So E = −688.8764 − (−667.2217) − (−20.1972) = −1.457 eV, against PET-MAD's −1.482. Both include the face's own change, which gains 0.256 eV in PET-MAD. Without that, DFT's value is −1.202 eV. The largest force on the molecule's atoms is 0.16 eV/Å.

With H₂O:

```
       N       E                     dE             d eps       ncg     rms          rms(c)
DAV:   1    -0.683497935026E+03   -0.68350E+03   -0.14831E-01  1952   0.297E+00    0.116E+00
DAV:   2    -0.683488186755E+03    0.97483E-02   -0.12224E-01  1536   0.400E+00    0.912E-01
DAV:   3    -0.683482332783E+03    0.58540E-02   -0.29411E-02  1608   0.158E+00    0.214E-01
DAV:   4    -0.683481986278E+03    0.34651E-03   -0.10459E-02  1928   0.278E-01    0.204E-01
DAV:   5    -0.683481810439E+03    0.17584E-03   -0.19041E-03  1816   0.156E-01    0.158E-01
DAV:   6    -0.683481781669E+03    0.28770E-04   -0.19142E-04  1200   0.997E-02    0.956E-02
DAV:   7    -0.683481551974E+03    0.22969E-03   -0.38240E-04  1328   0.135E-01    0.464E-02
DAV:   8    -0.683481591312E+03   -0.39338E-04   -0.41902E-04  1368   0.478E-02
   1 F= -.68348159E+03 E0= -.68348159E+03  d E =-.589017E-18

  FREE ENERGIE OF THE ION-ELECTRON SYSTEM (eV)
  ---------------------------------------------------
  free  energy   TOTEN  =      -683.48159131 eV

  energy  without entropy=     -683.48159131  energy(sigma->0) =     -683.48159131

 dipolmoment           0.000000      0.000000      0.766841 electrons x Angstroem

 POSITION                                       TOTAL-FORCE (eV/Angst)
 -----------------------------------------------------------------------------------
      0.05421      3.06951     18.09947         0.052881     -0.024704      0.138993
      9.32226      3.37772     17.40341        -0.008117     -0.003347      0.042991
      5.77074      7.05747      9.21963         0.010160     -0.004656     -0.039102
      5.51536      3.69257      9.62199        -0.025159     -0.004622      0.018815
      8.72591      4.51463      9.16112         0.004065     -0.024796      0.025557
      6.50720      5.10883     12.58273         0.030121      0.030962      0.195929
     -0.84680      2.61301     12.65550         0.020963     -0.028625      0.127234
      7.34853      3.27883     15.44590        -0.011006     -0.011001      0.011567
      0.72472      4.36798     16.19261         0.009592     -0.011364      0.050467
     -0.39203      2.99156     17.24842        -0.025311      0.028040     -0.158711
      1.26605      1.50713      9.18958         0.011088      0.004475      0.021055
      2.02121      6.08377      9.31420        -0.012900     -0.020371     -0.023002
      2.89246      3.66860     12.56434        -0.089426     -0.064582     -0.239385
     -0.15807      6.44160     12.72369         0.037247     -0.020121      0.083549
     -3.12301      9.11035     12.90277        -0.156370     -0.011225      0.204207
     -2.31879      6.82743     16.33424         0.010421      0.037513      0.062629
      4.80399      6.04223     16.87066        -0.025316     -0.012356      0.054330
     10.34482      0.66736     16.35012        -0.001410     -0.022677      0.063743
     -2.42818     10.25200      9.57669        -0.207931      0.074952     -0.024158
      1.96551     11.76573     10.36917         0.171753     -0.153351     -0.008280
      0.07275     13.01362     11.24978        -0.078075      0.323649      0.125969
      4.66632     11.98054     12.90220        -0.116217     -0.139130      0.152102
     -2.76387     12.92049     13.71248         0.024847     -0.095534      0.249749
      1.16425      7.67588     15.73505         0.035858      0.014197      0.031967
      5.07558     10.15498     17.63051         0.037985      0.015464      0.033485
      3.68923      2.01280     16.01147        -0.014059     -0.069173      0.040156
     -0.25929     11.28142      9.53215         0.075970      0.220859      0.056295
      3.25351     10.04583      9.31575         0.075339     -0.038477     -0.085703
     -1.09388      8.35528      9.55739         0.057493     -0.152204      0.040232
      8.08720      0.55857      9.83455         0.063156      0.112410      0.082135
      3.59012      7.97228     12.93252         0.155119      0.098069      0.373343
      5.89167      0.91236     13.19291        -0.132884     -0.360399     -0.049979
      0.97594     10.11841     16.75790        -0.027443      0.036045      0.077732
      3.63688      8.06285      7.82357        -0.039702      0.061406      0.111321
     -0.50861      6.68540      7.87516        -0.013002      0.095451      0.096699
      6.56625      5.05645      7.87095         0.003857      0.001091      0.066339
      9.21218      1.83324      7.99679         0.005769      0.009771      0.050795
     -2.39257     12.17934      8.10482         0.134097     -0.133867      0.091007
      5.91454      9.60908     10.26762        -0.013240     -0.033130     -0.045806
      3.86668      1.87802     10.29550        -0.051540      0.047600     -0.120514
      1.06944      8.26825     10.87404        -0.248758     -0.157078     -0.044064
      0.48051      4.16314     10.88509         0.146567     -0.039908     -0.297332
      4.44752      5.65960     10.90761        -0.093797     -0.128237      0.010525
      8.08884      6.69549     11.05144         0.257214      0.229737     -0.186396
      7.51023      2.96709     11.07344         0.031236     -0.035728     -0.069702
     10.34010      0.34866     11.24153        -0.197558      0.021346     -0.072874
     -1.77275     11.51272     12.03729         0.140302      0.114263     -0.338470
      2.50976     11.03248     12.67055         0.008597      0.080893     -0.306805
      1.30221      1.96087     14.18225        -0.013942      0.032100     -0.070914
      5.23736      3.32981     14.06296         0.030664      0.070617     -0.041818
      2.17888      5.83006     14.23001         0.025627      0.026714     -0.051006
      6.02996      6.98636     14.21836        -0.033971      0.045527     -0.060276
     -1.50331      4.57716     14.26398        -0.007670      0.030674     -0.034594
     -0.73528      8.67029     14.50002        -0.023579     -0.005938     -0.071634
      6.19033     11.30120     14.57476         0.027116     -0.014458     -0.030014
      8.08879      1.02599     14.47407         0.047133     -0.001158      0.024448
     -0.53662     13.09295     15.25349        -0.057939     -0.012453     -0.025854
      3.19135      8.99859     15.73204         0.009482     -0.069189     -0.136406
      2.96630      3.66099     17.38831        -0.022111      0.083237     -0.003095
      0.27239      6.50303     17.58775         0.003856      0.009338     -0.043800
      7.17199      4.37611     17.55370         0.010514     -0.005088     -0.053928
      6.34128      8.32003     17.93256         0.062496     -0.146470     -0.043038
      3.94131     12.07086     17.93589        -0.080152      0.099016     -0.038703
 -----------------------------------------------------------------------------------
    total drift:                                0.122617      0.002642     -0.079318
```

For H₂O alone:

```
  FREE ENERGIE OF THE ION-ELECTRON SYSTEM (eV)
  ---------------------------------------------------
  free  energy   TOTEN  =       -15.06444121 eV

  energy  without entropy=      -15.06444121  energy(sigma->0) =      -15.06444121
```

So E = −683.4816 − (−667.2217) − (−15.0644) = −1.195 eV, against PET-MAD's −1.195. The largest force on the molecule's atoms is 0.16 eV/Å.

With CO₂:

```
       N       E                     dE             d eps       ncg     rms          rms(c)
DAV:   1    -0.693036032584E+03   -0.69304E+03   -0.60758E-02  1816   0.151E+00    0.160E+00
DAV:   2    -0.693032149106E+03    0.38835E-02   -0.69458E-02  1568   0.185E+00    0.119E+00
DAV:   3    -0.693030611450E+03    0.15377E-02   -0.19127E-02  1432   0.105E+00    0.899E-01
DAV:   4    -0.693032032229E+03   -0.14208E-02   -0.17200E-02  1952   0.550E-01    0.115E+00
DAV:   5    -0.693032130412E+03   -0.98183E-04   -0.25527E-03  1696   0.129E-01    0.108E+00
DAV:   6    -0.693030491416E+03    0.16390E-02   -0.49860E-03  1384   0.533E-01    0.440E-01
DAV:   7    -0.693030865392E+03   -0.37398E-03   -0.27166E-03  1344   0.406E-01    0.614E-01
DAV:   8    -0.693030775918E+03    0.89475E-04   -0.16599E-03  1880   0.114E-01    0.270E-01
DAV:   9    -0.693030530832E+03    0.24509E-03   -0.30265E-04  1264   0.156E-01    0.155E-01
DAV:  10    -0.693030505047E+03    0.25785E-04   -0.20892E-04  1240   0.476E-02
   1 F= -.69303051E+03 E0= -.69303051E+03  d E =-.716882E-12

  FREE ENERGIE OF THE ION-ELECTRON SYSTEM (eV)
  ---------------------------------------------------
  free  energy   TOTEN  =      -693.03050505 eV

  energy  without entropy=     -693.03050505  energy(sigma->0) =     -693.03050505

 dipolmoment           0.000000      0.000000      0.833203 electrons x Angstroem

 POSITION                                       TOTAL-FORCE (eV/Angst)
 -----------------------------------------------------------------------------------
      5.77074      7.05747      9.21963         0.007981     -0.004712     -0.033156
      5.51536      3.69257      9.62199        -0.033341      0.007436      0.015858
      8.72591      4.51463      9.16112         0.003852     -0.013857      0.021726
      6.50720      5.10883     12.58273        -0.015748      0.019065      0.177193
     -0.84680      2.61301     12.65550        -0.010808      0.011939      0.156769
      7.35909      3.43269     15.65838         0.003301     -0.011216      0.021024
      0.73307      4.90561     16.08322         0.012758     -0.007334      0.070364
     -2.42665     12.68613     18.14483         0.008712     -0.140726      0.041533
     -1.44688     12.32469     18.63316         0.202810     -0.036409      0.095958
     -3.41363     13.06600     17.66124        -0.273640      0.146387     -0.146909
      1.26605      1.50713      9.18958         0.011009      0.003405      0.019416
      2.02121      6.08377      9.31420        -0.010692     -0.011487     -0.018420
      2.89246      3.66860     12.56434        -0.069243     -0.115054     -0.207979
     -0.15807      6.44160     12.72369         0.021081     -0.033350      0.172277
     -3.12301      9.11035     12.90277        -0.097300     -0.044278      0.145911
     -2.49132      7.13245     16.47808         0.041373      0.031631      0.068745
      4.36916      5.77482     16.41653        -0.057359      0.018923      0.025849
     10.27301      0.18155     16.23669         0.000332     -0.053512      0.088819
     -2.42818     10.25200      9.57669        -0.219681      0.070995     -0.029017
      1.96551     11.76573     10.36917         0.166679     -0.151702     -0.018040
      0.07275     13.01362     11.24978        -0.093352      0.314742      0.131648
      4.66632     11.98054     12.90220        -0.185392     -0.124635      0.030024
     -2.76387     12.92049     13.71248         0.033708     -0.212035      0.145688
      0.98906      8.37716     16.05362         0.031681      0.106447      0.086482
      4.83217     10.13864     17.30151        -0.032287      0.096175      0.033116
      3.37449      1.97137     15.86500         0.037795     -0.031359      0.039543
     -0.25929     11.28142      9.53215         0.066984      0.213847      0.057842
      3.25351     10.04583      9.31575         0.080333     -0.060640     -0.082849
     -1.09388      8.35528      9.55739         0.082688     -0.158936      0.069933
      8.08720      0.55857      9.83455         0.076963      0.102065      0.075375
      3.59012      7.97228     12.93252         0.180242      0.097610      0.407784
      5.89167      0.91236     13.19291        -0.076427     -0.290232     -0.025671
      1.07108     10.67148     17.00396         0.092258     -0.023059      0.033635
      3.63688      8.06285      7.82357        -0.040833      0.072917      0.113352
     -0.50861      6.68540      7.87516        -0.015785      0.097576      0.093433
      6.56625      5.05645      7.87095         0.005711     -0.004561      0.064096
      9.21218      1.83324      7.99679         0.001194      0.007893      0.056894
     -2.39257     12.17934      8.10482         0.135565     -0.129020      0.093068
      5.91454      9.60908     10.26762        -0.008154     -0.028198     -0.060141
      3.86668      1.87802     10.29550        -0.045282      0.042697     -0.115489
      1.06944      8.26825     10.87404        -0.249896     -0.147733     -0.095867
      0.48051      4.16314     10.88509         0.121352     -0.055258     -0.277289
      4.44752      5.65960     10.90761        -0.080030     -0.135580     -0.011631
      8.08884      6.69549     11.05144         0.272908      0.201284     -0.197547
      7.51023      2.96709     11.07344         0.046416     -0.002669     -0.023114
     10.34010      0.34866     11.24153        -0.221093      0.030142     -0.098782
     -1.77275     11.51272     12.03729         0.157819      0.159132     -0.348807
      2.50976     11.03248     12.67055        -0.000686      0.101874     -0.222578
      1.26577      1.90130     14.18486        -0.004851      0.047424     -0.084633
      5.25660      3.31669     14.08603        -0.009921      0.082321     -0.005419
      2.22198      5.82817     14.18231         0.044187      0.000324     -0.098098
      6.05639      7.00270     14.17760        -0.014816      0.040351     -0.038128
     -1.39583      4.56217     14.40738        -0.008472      0.032817     -0.043360
     -0.71780      8.70541     14.40741        -0.063473      0.012142     -0.091030
      6.19361     11.21810     14.50392         0.047592     -0.001889     -0.007975
      8.09757      1.07760     14.46854         0.056782      0.004030      0.068937
     -0.50880     13.09118     15.27439        -0.100738      0.023629      0.015730
      3.33045      8.78741     15.84249        -0.039380     -0.098485     -0.176300
      2.57009      3.56563     17.30603         0.002734      0.022769     -0.017446
      0.20468      6.79513     17.62892         0.005078     -0.045590     -0.024040
      6.75858      4.81244     17.50404         0.003828     -0.013609     -0.041049
      6.92042      9.40862     17.78150         0.121020     -0.033748     -0.010739
      3.36542     11.90760     17.82651        -0.106045      0.000886     -0.086517
 -----------------------------------------------------------------------------------
    total drift:                                0.157725     -0.035919     -0.030995
```

For CO₂ alone:

```
  FREE ENERGIE OF THE ION-ELECTRON SYSTEM (eV)
  ---------------------------------------------------
  free  energy   TOTEN  =       -25.19075556 eV

  energy  without entropy=      -25.19075556  energy(sigma->0) =      -25.19075556
```

So E = −693.0305 − (−667.2217) − (−25.1908) = −0.618 eV, against PET-MAD's −0.713. The largest force on the molecule's atoms is 0.34 eV/Å.

With H₂O, split:

```
       N       E                     dE             d eps       ncg     rms          rms(c)
DAV:   1    -0.682245465744E+03   -0.68225E+03   -0.78165E-02  2040   0.162E+00    0.238E+00
DAV:   2    -0.682241663676E+03    0.38021E-02   -0.41113E-02  1696   0.204E+00    0.164E+00
DAV:   3    -0.682242835075E+03   -0.11714E-02   -0.35221E-02  1688   0.218E+00    0.117E+00
DAV:   4    -0.682239199021E+03    0.36361E-02   -0.17928E-02  1736   0.122E+00    0.484E-01
DAV:   5    -0.682239740878E+03   -0.54186E-03   -0.11497E-02  1984   0.288E-01    0.902E-01
DAV:   6    -0.682240700538E+03   -0.95966E-03   -0.21197E-03  1760   0.225E-01    0.174E+00
DAV:   7    -0.682240157486E+03    0.54305E-03   -0.17253E-03  1744   0.194E-01    0.158E+00
DAV:   8    -0.682239185465E+03    0.97202E-03   -0.28490E-03  1976   0.200E-01    0.388E-01
DAV:   9    -0.682239158187E+03    0.27278E-04   -0.60692E-04  1584   0.970E-02
   1 F= -.68223916E+03 E0= -.68223916E+03  d E =-.212295E-14

  FREE ENERGIE OF THE ION-ELECTRON SYSTEM (eV)
  ---------------------------------------------------
  free  energy   TOTEN  =      -682.23915819 eV

  energy  without entropy=     -682.23915819  energy(sigma->0) =     -682.23915819

 dipolmoment           0.000000      0.000000      0.667559 electrons x Angstroem

 POSITION                                       TOTAL-FORCE (eV/Angst)
 -----------------------------------------------------------------------------------
     -1.07384     12.36363     17.87211        -0.010493      0.068361      0.049283
      9.03132      0.57687     16.55170         0.044256      0.012233      0.037671
      5.77074      7.05747      9.21963         0.013455     -0.001830     -0.054692
      5.51536      3.69257      9.62199        -0.020122     -0.027607      0.014092
      8.72591      4.51463      9.16112         0.008192     -0.037560      0.026007
      6.50720      5.10883     12.58273        -0.002589     -0.000568      0.203981
     -0.84680      2.61301     12.65550        -0.036513     -0.030940      0.105749
      7.39807      3.27574     15.62706        -0.022881     -0.010008      0.047745
      0.84986      4.57245     16.03734        -0.003567     -0.005376      0.075024
     -1.67307     11.61049     17.92709        -0.288435      0.336975      0.030738
      1.26605      1.50713      9.18958         0.017309      0.005584      0.027079
      2.02121      6.08377      9.31420        -0.021738     -0.018365     -0.029058
      2.89246      3.66860     12.56434         0.003724     -0.068359     -0.230624
     -0.15807      6.44160     12.72369         0.118612     -0.070743      0.229709
     -3.12301      9.11035     12.90277        -0.029417     -0.055401      0.199832
     -2.19286      6.64911     16.35756         0.047398      0.089468      0.078300
      4.32564      5.28069     16.43465        -0.019015      0.024575      0.028284
     -3.82813     11.80893     17.34223         0.057310     -0.023250      0.079302
     -2.42818     10.25200      9.57669        -0.212304      0.078174     -0.023959
      1.96551     11.76573     10.36917         0.187514     -0.156226      0.022942
      0.07275     13.01362     11.24978        -0.072215      0.341505      0.123367
      4.66632     11.98054     12.90220        -0.182593     -0.069811      0.121802
     -2.76387     12.92049     13.71248         0.061944     -0.126126      0.234836
      0.64790      8.49119     16.51251        -0.082473      0.219757      0.149085
      5.24383      8.72621     16.15887         0.036663      0.076030      0.060858
      3.14693      1.58398     15.74688         0.061120     -0.039480      0.053827
     -0.25929     11.28142      9.53215         0.097955      0.252290      0.058988
      3.25351     10.04583      9.31575         0.057406     -0.012634     -0.094771
     -1.09388      8.35528      9.55739         0.075878     -0.132299      0.034464
      8.08720      0.55857      9.83455         0.064133      0.093370      0.082033
      3.59012      7.97228     12.93252        -0.012198      0.132245      0.554120
      5.89167      0.91236     13.19291        -0.035422     -0.362459     -0.009631
     -0.79092     10.05981     17.49730         0.353709     -0.317672     -0.065078
      3.63688      8.06285      7.82357        -0.029984      0.041798      0.107791
     -0.50861      6.68540      7.87516        -0.017138      0.097507      0.104072
      6.56625      5.05645      7.87095         0.001107      0.006244      0.066580
      9.21218      1.83324      7.99679         0.016934      0.020022      0.045378
     -2.39257     12.17934      8.10482         0.133384     -0.144074      0.091385
      5.91454      9.60908     10.26762        -0.014792     -0.040847     -0.035255
      3.86668      1.87802     10.29550        -0.062842      0.072656     -0.159140
      1.06944      8.26825     10.87404        -0.193332     -0.160699     -0.052552
      0.48051      4.16314     10.88509         0.122358     -0.010391     -0.297869
      4.44752      5.65960     10.90761        -0.044821     -0.060291      0.071930
      8.08884      6.69549     11.05144         0.171063      0.159627     -0.101761
      7.51023      2.96709     11.07344         0.067733      0.016825     -0.066553
     10.34010      0.34866     11.24153        -0.228708     -0.028005     -0.124749
     -1.77275     11.51272     12.03729         0.142458      0.113143     -0.331101
      2.50976     11.03248     12.67055         0.027921      0.027713     -0.338518
      1.28072      1.92302     14.06353        -0.037484      0.044647     -0.097352
      5.29230      3.34609     14.07198        -0.015784      0.030720     -0.030263
      2.27760      5.80481     14.24735         0.055113      0.146284     -0.129084
      6.05541      7.05339     14.39068        -0.107159     -0.017032     -0.181493
     -1.43466      4.53582     14.36035         0.021263      0.009475     -0.051726
     -0.75754      8.60033     14.43683        -0.088872     -0.091988     -0.239327
      6.19793     11.22243     14.54354         0.012647      0.003638     -0.062152
      8.12442      1.00865     14.43821         0.019399     -0.005409      0.012168
     -0.35806     12.96654     15.22005        -0.074463     -0.005737     -0.047048
      2.98684      9.22464     15.92575         0.025057     -0.092138     -0.165308
      2.58023      3.15953     17.32964        -0.032967      0.042569     -0.014172
      0.39595      6.40745     17.63133         0.001622     -0.232512     -0.053395
      6.80240      4.60429     17.52894         0.011685     -0.028334     -0.067469
      7.09159      8.95016     17.61614        -0.131264     -0.041945     -0.034222
      9.75032      0.84548     17.77983        -0.004737     -0.037323     -0.040104
 -----------------------------------------------------------------------------------
    total drift:                                0.008395     -0.033278     -0.005512
```

So E = −682.2392 − (−667.2217) − (−15.0644) = 0.047 eV, against PET-MAD's −0.097. Both include the face's own change, which gains 0.052 eV in PET-MAD. Without that, DFT's value is 0.099 eV. The largest force on the molecule's atoms is 0.44 eV/Å.

### Result

| Molecule | PET-MAD (eV) | DFT at that geometry, where checked (eV) | Closest contacts (Å) |
| --- | --- | --- | --- |
| NH₃ | −1.23 | −1.20 | N–Ga 2.11, H–Br 2.60 |
| H₂O | −1.20 or lower | −1.20 | O–Li 2.06, H–Br 2.38 |
| CO | −1.19 |  | C–Cu 1.81, O–Cu 2.93 |
| CO₂ | −0.71 | −0.62 | O–Na 2.32, C–Na 3.45 |
| H₂O, split | −0.04 | 0.10 | H–Br 1.45, O–Ga 1.84 |

DFT differs from PET-MAD by +0.02, 0.00, +0.09 and +0.14 eV. The largest in size, 0.14 eV, is taken as PET-MAD's error bar for the molecules that were checked.

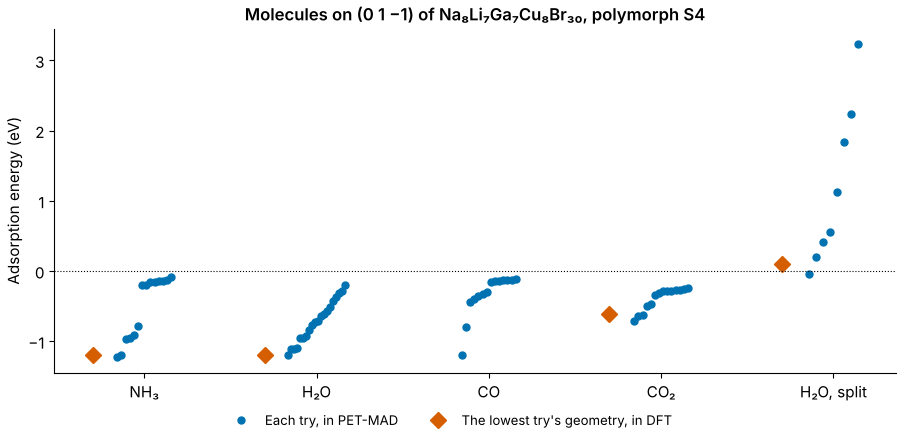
The adsorption energy at the end of each try that counts. Below zero the molecule is bound.

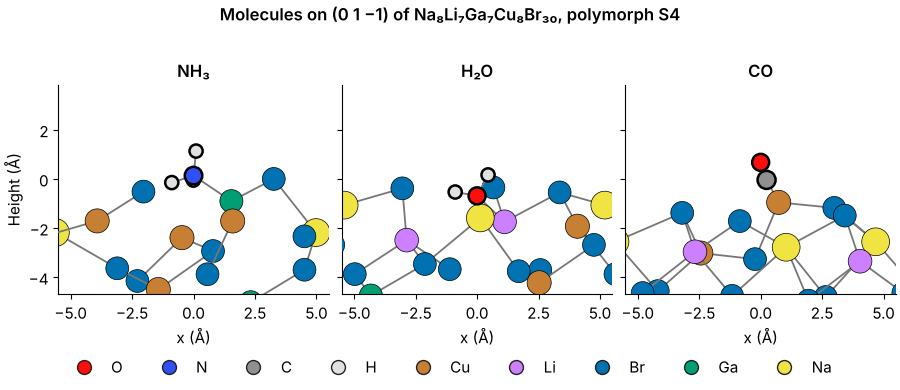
The geometries of the most strongly bound molecules in PET-MAD, seen along y, with a slice of the slab 7.2 Å deep. The molecule's atoms have heavy outlines and are drawn in front, and heights are from the face's outermost atom, which can lie outside the slice.

### Limits

These are static energies at 0 K for one molecule in each cell, with no zero-point energy or entropy. No barrier to splitting was calculated, and a search from random starts can miss the lowest site. Molecules with a spin, such as O₂, were left out, as PET-MAD has none. CO₂ was only started straight, and its lowest try stayed nearly so. Bent and bonded to the face, it might bind far more strongly. The lowest try of H₂O hadn't finished relaxing, so its energy is an upper bound in PET-MAD. Under NH₃ an atom of the face moves 2.4 Å. Under H₂O an atom of the face moves 1.2 Å. Under CO an atom of the face moves 2.2 Å. Under H₂O, split, an atom of the face moves 2.5 Å.
